# Simulated properties of Sn4B6Pb5O18, polymorph F2 (part 4 of 4)

The nominal charges in Sn4B6Pb5O18 are Sn +2, B +3, Pb +2 and O -2. A structure search gave the polymorphs and their orderings their names. “The learned potential” is the interatomic potential of that search. PET-MAD and PET-OMat are open learned potentials, and are named wherever they're used. These logs supplement a report on the compound, whose other calculations supply the inputs that aren't derived here.

F2-6, an ordering of polymorph F2, as relaxed in r²SCAN+rVV10 with no U, in fractional coordinates:
P1; a 5.057, b 8.444, c 13.315, α 77.3, β 79.5, γ 73.4
Sn 0.536 0.350 0.722
Sn 0.617 0.653 0.235
Sn 0.265 0.636 0.914
Sn 0.940 0.653 0.577
B 0.430 0.786 0.453
B 0.684 0.208 0.522
B 0.102 0.797 0.123
B 0.364 0.185 0.190
B 0.761 0.785 0.789
B 0.058 0.192 0.853
Pb 0.579 0.001 0.980
Pb 0.199 0.354 0.386
Pb 0.233 0.997 0.654
Pb 0.851 0.351 0.054
Pb 0.909 0.002 0.323
O 0.391 0.752 0.362
O 0.771 0.197 0.617
O 0.894 0.802 0.206
O 0.351 0.824 0.134
O 0.790 0.216 0.835
O 0.275 0.188 0.774
O 0.052 0.767 0.032
O 0.444 0.158 0.288
O 0.014 0.795 0.808
O 0.551 0.778 0.871
O 0.416 0.202 0.521
O 0.859 0.222 0.432
O 0.715 0.792 0.690
O 0.109 0.163 0.955
O 0.680 0.803 0.469
O 0.203 0.813 0.529
O 0.086 0.211 0.185
O 0.556 0.185 0.103
Sn has 3 O at 2.06–2.10 Å; B has 3 O at 1.36–1.39 Å; Pb has 3 or 6 O at 2.21–2.77 Å.
By those neighbours, no two Sn share an anion; no two B share an anion; the Pb polyhedra share corners with one another and form chains. All the bonds between cations and anions together form sheets.

A calculation below may use another cell or other axes, or relax the structure again.

## Adsorption of small molecules on Sn₄B₆Pb₅O₁₈, polymorph F2

### Set-up

The slabs are cut from F2-6, the ordering of polymorph F2 that stands for the most weight at 300 K, 44%. Its indices are those of the surface energies.

The adsorption energy is E = E_both − E_slab − E_molecule, which is negative where the molecule binds. It bears on how the crystal takes to air, and on its use as a sensor or a catalyst.

The face is (001), on its best cut. It is the upper side of the (001) slab, whose other side differs and isn't searched. It is in a slab of 66 atoms whose surface cell is 8.44 by 10.11 Å at 106.6°, with one molecule in it. The sites are searched in PET-MAD, an open machine-learned potential trained on r²SCAN, with the D3 dispersion correction added. In each try the molecule is turned at random, lowered at a random place until it touches, and relaxed together with 21 of the slab's atoms. Those over 4 Å under the top are held. Water is also started split, as OH and H. A molecule counts as split if its own bonds have changed. After each try the molecule is taken away and the face relaxed again. If that lies over 0.05 eV under the clean face, the molecule has also set off a change of the face, and E_slab is the changed face's energy. A try doesn't count if it gains over 6 eV, if it only swaps an H with the slab, or if the molecule or a piece of it ends over 4.5 Å from the slab.

### The search

PET-MAD returned −485.0203 eV for the clean slab, and the following for the molecules alone.

| Molecule | Energy (eV) | Bonds (Å) |
| --- | --- | --- |
| H₂O | −15.3019 | O–H 0.96, O–H 0.96 |
| CO₂ | −24.7570 | C–O 1.16, C–O 1.16 |
| CO | −16.0395 | O–C 1.13 |
| NH₃ | −20.7768 | N–H 1.01, N–H 1.01, N–H 1.01 |

#### H₂O

The contacts are the shortest distance from each of the molecule's elements to the slab, and name the molecule's atom first. The height is its mean above the face's outermost atom.

| Started | Ended | Energy (eV) | E_slab (eV) | Adsorption energy (eV) | Its bonds (Å) | Closest contacts (Å) | Height (Å) | Face's largest move (Å) | Counts |
| --- | --- | --- | --- | --- | --- | --- | --- | --- | --- |
| split | split | −501.2819 | −485.0203 | −0.960 | O–H 0.96 | H–O 0.96, O–Sn 2.07 | −0.94 | 1.16 | yes |
| whole | whole | −501.1656 | −485.0203 | −0.843 | O–H 0.96, O–H 0.99 | H–O 1.78, O–O 2.76 | −1.02 | 1.10 | yes |
| whole | whole | −501.0352 | −485.0203 | −0.713 | O–H 0.96, O–H 1.00 | H–O 1.65, O–O 2.64 | −0.61 | 0.16 | yes |
| whole | whole | −500.9703 | −485.0203 | −0.648 | O–H 0.96, O–H 0.99 | H–O 1.66, O–Sn 2.55 | 0.64 | 0.33 | yes |
| whole | whole | −500.9669 | −485.0203 | −0.645 | O–H 0.96, O–H 0.99 | H–O 1.65, O–Sn 2.53 | 0.64 | 0.39 | yes |
| whole | whole | −500.9664 | −485.0203 | −0.644 | O–H 0.96, O–H 1.00 | H–O 1.64, O–Sn 2.52 | 0.67 | 0.39 | yes |
| whole | whole | −500.9543 | −485.0203 | −0.632 | O–H 0.96, O–H 0.99 | H–O 1.66, O–O 2.65 | 0.08 | 0.15 | yes |
| split | whole | −500.9287 | −485.0203 | −0.606 | O–H 0.97, O–H 0.98 | H–O 1.79, O–O 2.69 | −0.59 | 0.34 | yes |
| whole | whole | −500.9268 | −485.0203 | −0.605 | O–H 0.97, O–H 0.98 | H–O 1.82, O–O 2.72 | −0.57 | 0.35 | yes |
| whole | whole | −500.9191 | −485.0203 | −0.597 | O–H 0.96, O–H 0.98 | H–O 1.87, O–Pb 2.73 | −0.06 | 0.22 | yes |
| split | split | −500.8544 | −485.0203 | −0.532 | O–H 0.96 | H–O 0.97, O–B 1.46 | −0.43 | 0.51 | yes |
| whole | whole | −500.7819 | −485.0203 | −0.460 | O–H 0.96, O–H 0.97 | H–O 1.87, O–O 2.82 | −0.57 | 0.42 | yes |
| split | whole | −500.7253 | −485.0203 | −0.403 | O–H 0.96, O–H 0.97 | H–O 1.93, O–O 2.83 | −0.74 | 0.14 | yes |
| whole | whole | −500.6930 | −485.0203 | −0.371 | O–H 0.96, O–H 0.97 | H–O 2.24, O–Pb 2.87 | 0.67 | 0.31 | yes |
| split | split | −500.6871 | −485.0203 | −0.365 | O–H 0.96 | H–O 0.97, O–Sn 2.21 | 0.13 | 1.98 | yes |
| whole | whole | −500.5621 | −485.0203 | −0.240 | O–H 0.96, O–H 0.97 | H–Sn 2.84, O–Pb 3.18 | 1.70 | 0.31 | yes |
| split | whole | −500.7956 | −485.2917 | −0.202 | O–H 0.97, O–H 1.05 | H–O 1.43, O–Sn 2.23 | 0.26 | 2.00 | yes, though still falling |
| whole | whole | −500.5071 | −485.0203 | −0.185 | O–H 0.96, O–H 0.96 | O–Pb 2.98, H–Pb 3.50 | 2.64 | 0.28 | yes |
| whole | whole | −500.5047 | −485.0203 | −0.182 | O–H 0.96, O–H 0.96 | H–Sn 2.82, O–Pb 3.32 | 2.45 | 0.23 | yes |
| split | split | −500.4575 | −485.0203 | −0.135 | O–H 0.97 | H–O 0.96, O–Sn 2.20 | −0.61 | 1.64 | yes |
| whole | whole | −500.3521 | −485.0203 | −0.030 | O–H 0.96, O–H 0.96 | H–Pb 2.92, O–Pb 3.70 | 3.44 | 0.18 | yes |
| split | split | −500.2031 | −485.0203 | 0.119 | O–H 0.97 | H–O 0.96, O–Sn 2.20 | −1.44 | 0.79 | yes |
| split | split | −500.1983 | −485.0203 | 0.124 | O–H 0.96 | H–O 1.00, O–Sn 2.20 | 0.24 | 0.70 | yes |
| split | split | −500.0387 | −485.0203 | 0.283 | O–H 0.96 | H–Sn 1.72, O–Sn 2.07 | −0.18 | 0.21 | yes |
| split | split | −499.4556 | −485.0203 | 0.867 | O–H 0.99 | H–O 1.67, O–Sn 2.20 | −0.21 | 1.23 | yes |
| split | split | −498.1158 | −485.0203 | 2.206 | O–H 0.96 | H–Sn 1.67, O–Pb 2.13 | −2.00 | 0.50 | yes |
| split | split | −497.8529 | −485.0203 | 2.469 | O–H 0.96 | H–Pb 1.73, O–Pb 2.08 | 1.05 | 0.50 | yes |
| split | split | −497.1267 | −485.0203 | 3.196 | O–H 0.95 | O–B 1.48, H–Pb 1.75 | −2.25 | 0.47 | yes, though still falling |

#### CO₂

| Started | Ended | Energy (eV) | E_slab (eV) | Adsorption energy (eV) | Its bonds (Å) | Closest contacts (Å) | Height (Å) | Face's largest move (Å) | Counts |
| --- | --- | --- | --- | --- | --- | --- | --- | --- | --- |
| whole | whole | −510.3529 | −485.0203 | −0.576 | C–O 1.16, C–O 1.16 | C–O 2.80, O–O 3.01 | 0.68 | 0.15 | yes |
| whole | whole | −510.3519 | −485.0203 | −0.575 | C–O 1.16, C–O 1.16 | C–O 2.78, O–O 2.99 | 0.68 | 0.19 | yes |
| whole | whole | −510.2420 | −485.0203 | −0.465 | C–O 1.16, C–O 1.16 | C–O 2.67, O–O 2.89 | 1.20 | 0.17 | yes |
| whole | whole | −510.2403 | −485.0203 | −0.463 | C–O 1.16, C–O 1.16 | C–O 2.86, O–O 2.97 | −0.40 | 0.31 | yes |
| whole | whole | −510.2330 | −485.0203 | −0.456 | C–O 1.16, C–O 1.16 | C–O 2.69, O–O 2.95 | 0.84 | 0.16 | yes |
| whole | whole | −510.1887 | −485.0203 | −0.411 | C–O 1.16, C–O 1.16 | C–O 2.72, O–O 2.97 | 1.99 | 0.08 | yes |
| whole | whole | −510.1794 | −485.0203 | −0.402 | C–O 1.16, C–O 1.16 | O–O 3.00, C–O 3.18 | 0.60 | 0.13 | yes |
| whole | whole | −510.1779 | −485.0203 | −0.401 | C–O 1.16, C–O 1.16 | C–O 2.82, O–O 3.05 | 2.17 | 0.07 | yes |
| whole | whole | −510.0742 | −485.0203 | −0.297 | C–O 1.16, C–O 1.16 | O–Pb 3.40, C–Pb 4.08 | 2.40 | 0.15 | yes |
| whole | whole | −510.0530 | −485.0203 | −0.276 | C–O 1.16, C–O 1.16 | C–Sn 3.83, O–Sn 3.84 | 2.24 | 0.08 | yes |
| whole | whole | −510.0369 | −485.0203 | −0.260 | C–O 1.16, C–O 1.16 | O–Pb 3.75, C–Sn 3.98 | 3.02 | 0.14 | yes |
| whole | whole | −510.0229 | −485.0203 | −0.246 | C–O 1.16, C–O 1.16 | C–Pb 3.79, O–Pb 3.88 | 3.30 | 0.06 | yes |
| whole | whole | −510.0144 | −485.0203 | −0.237 | C–O 1.16, C–O 1.16 | O–Pb 3.86, C–Pb 4.19 | 3.07 | 0.05 | yes |
| whole | whole | −510.0114 | −485.0203 | −0.234 | C–O 1.16, C–O 1.16 | O–Pb 3.77, C–Pb 3.78 | 3.53 | 0.09 | yes |

#### CO

| Started | Ended | Energy (eV) | E_slab (eV) | Adsorption energy (eV) | Its bonds (Å) | Closest contacts (Å) | Height (Å) | Face's largest move (Å) | Counts |
| --- | --- | --- | --- | --- | --- | --- | --- | --- | --- |
| whole | whole | −501.2985 | −485.0203 | −0.239 | O–C 1.13 | C–O 2.98, O–O 3.29 | 0.85 | 0.22 | yes |
| whole | whole | −501.2955 | −485.0203 | −0.236 | O–C 1.13 | C–O 3.02, O–O 3.34 | 0.78 | 0.10 | yes |
| whole | whole | −501.2599 | −485.0203 | −0.200 | O–C 1.13 | C–O 3.02, O–O 3.42 | 0.08 | 0.05 | yes |
| whole | whole | −501.2562 | −485.0203 | −0.196 | O–C 1.13 | C–O 3.04, O–O 3.44 | 0.08 | 0.06 | yes |
| whole | whole | −501.2430 | −485.0203 | −0.183 | O–C 1.13 | C–O 2.74, O–O 3.12 | 1.00 | 0.10 | yes |
| whole | whole | −501.2420 | −485.0203 | −0.182 | O–C 1.13 | C–O 2.80, O–O 3.08 | 1.11 | 0.13 | yes |
| whole | whole | −501.2049 | −485.0203 | −0.145 | O–C 1.13 | C–O 2.94, O–O 3.23 | 1.29 | 0.08 | yes |
| whole | whole | −501.2018 | −485.0203 | −0.142 | O–C 1.13 | O–O 3.15, C–O 3.44 | 0.58 | 0.08 | yes |
| whole | whole | −501.1930 | −485.0203 | −0.133 | O–C 1.13 | C–O 3.06, O–O 3.32 | 2.52 | 0.06 | yes |
| whole | whole | −501.1878 | −485.0203 | −0.128 | O–C 1.13 | C–O 3.20, O–O 3.49 | 2.53 | 0.09 | yes |
| whole | whole | −501.1597 | −485.0203 | −0.100 | O–C 1.13 | C–Sn 4.05, O–Sn 4.30 | 3.08 | 0.07 | yes |
| whole | whole | −501.1420 | −485.0203 | −0.082 | O–C 1.13 | C–Pb 4.07, O–Pb 4.09 | 3.38 | 0.06 | yes |
| whole | whole | −501.1343 | −485.0203 | −0.075 | O–C 1.13 | O–Pb 4.03, C–Sn 4.31 | 2.77 | 0.05 | yes |
| whole | whole | −501.1237 | −485.0203 | −0.064 | O–C 1.13 | C–Pb 4.02, O–Pb 4.06 | 3.73 | 0.13 | yes |

#### NH₃

| Started | Ended | Energy (eV) | E_slab (eV) | Adsorption energy (eV) | Its bonds (Å) | Closest contacts (Å) | Height (Å) | Face's largest move (Å) | Counts |
| --- | --- | --- | --- | --- | --- | --- | --- | --- | --- |
| whole | whole | −506.6231 | −485.0203 | −0.826 | N–H 1.01, N–H 1.01, N–H 1.02 | H–O 2.14, N–Pb 2.73 | −0.87 | 1.38 | yes |
| whole | whole | −506.6099 | −485.0203 | −0.813 | N–H 1.01, N–H 1.01, N–H 1.02 | H–O 2.17, N–Pb 2.70 | 0.00 | 0.32 | yes |
| whole | whole | −506.6071 | −485.0203 | −0.810 | N–H 1.01, N–H 1.01, N–H 1.02 | H–O 2.22, N–Pb 2.68 | −0.04 | 0.32 | yes |
| whole | whole | −506.4280 | −485.0203 | −0.631 | N–H 1.01, N–H 1.01, N–H 1.02 | H–O 1.88, N–Sn 2.54 | 0.93 | 0.38 | yes |
| whole | whole | −506.4276 | −485.0203 | −0.631 | N–H 1.01, N–H 1.01, N–H 1.02 | H–O 1.90, N–Sn 2.54 | 0.93 | 0.32 | yes |
| whole | whole | −506.3750 | −485.0203 | −0.578 | N–H 1.01, N–H 1.01, N–H 1.01 | H–O 2.22, N–Pb 2.66 | 0.66 | 0.41 | yes |
| whole | whole | −506.3745 | −485.0203 | −0.577 | N–H 1.01, N–H 1.01, N–H 1.01 | H–O 2.27, N–Pb 2.68 | 0.71 | 0.41 | yes |
| whole | whole | −506.2067 | −485.0203 | −0.410 | N–H 1.01, N–H 1.01, N–H 1.01 | H–O 2.23, N–O 3.09 | −0.28 | 0.16 | yes |
| whole | whole | −506.0802 | −485.0203 | −0.283 | N–H 1.01, N–H 1.01, N–H 1.02 | H–O 2.16, N–O 3.14 | 1.22 | 0.12 | yes |
| whole | whole | −506.0656 | −485.0203 | −0.269 | N–H 1.01, N–H 1.01, N–H 1.01 | N–Pb 3.22, H–O 3.36 | 1.65 | 0.25 | yes |
| whole | whole | −506.0587 | −485.0203 | −0.262 | N–H 1.01, N–H 1.01, N–H 1.02 | H–O 2.08, N–O 3.07 | 1.15 | 0.20 | yes |
| whole | whole | −506.0046 | −485.0203 | −0.207 | N–H 1.01, N–H 1.01, N–H 1.01 | H–Sn 3.00, N–Pb 3.24 | 2.51 | 0.21 | yes |
| whole | whole | −505.9961 | −485.0203 | −0.199 | N–H 1.01, N–H 1.01, N–H 1.01 | H–O 2.17, N–O 3.14 | 2.14 | 0.07 | yes |
| whole | whole | −505.9192 | −485.0203 | −0.122 | N–H 1.01, N–H 1.01, N–H 1.01 | N–Pb 3.39, H–Pb 3.62 | 3.45 | 0.21 | yes |

For the most strongly bound try, H₂O, split, E = −501.2819 − (−485.0203) − (−15.3019) = −0.960 eV. The whole search took 10 minutes on a machine with 60 CPU cores.

### The check in DFT

These lowest tries are run as they are in r²SCAN+rVV10, with a dipole correction, a 600 eV cutoff and a 2×2×1 mesh. Forces remain, since DFT relaxes nothing here and the held atoms never moved. For the clean slab VASP printed:

```
       N       E                     dE             d eps       ncg     rms          rms(c)
DAV:   1    -0.116728884874E+04   -0.11673E+04   -0.12308E+01  4272   0.291E+01    0.306E+00
DAV:   2    -0.116736590364E+04   -0.77055E-01   -0.18242E+00  5184   0.965E+00    0.160E+00
DAV:   3    -0.116738518445E+04   -0.19281E-01   -0.38428E-01  5184   0.533E+00    0.735E-01
DAV:   4    -0.116739890424E+04   -0.13720E-01   -0.91274E-02  5152   0.201E+00    0.554E-01
DAV:   5    -0.116740226030E+04   -0.33561E-02   -0.18751E-02  5176   0.800E-01    0.319E-01
DAV:   6    -0.116740161721E+04    0.64309E-03   -0.10650E-02  4920   0.891E-01    0.794E-02
DAV:   7    -0.116740181224E+04   -0.19503E-03   -0.21644E-03  4384   0.419E-01    0.430E-02
DAV:   8    -0.116740168789E+04    0.12436E-03   -0.35176E-04  2592   0.169E-01    0.211E-02
DAV:   9    -0.116740169651E+04   -0.86193E-05   -0.15906E-04  2424   0.118E-01
   1 F= -.11674017E+04 E0= -.11674017E+04  d E =-.191710E-41

  FREE ENERGIE OF THE ION-ELECTRON SYSTEM (eV)
  ---------------------------------------------------
  free  energy   TOTEN  =     -1167.40169651 eV

  energy  without entropy=    -1167.40169651  energy(sigma->0) =    -1167.40169651

 dipolmoment           0.000000      0.000000      0.326651 electrons x Angstroem
```

With H₂O, split:

```
       N       E                     dE             d eps       ncg     rms          rms(c)
DAV:   1    -0.118325639740E+04   -0.11833E+04   -0.12350E+01  4408   0.291E+01    0.311E+00
DAV:   2    -0.118332831917E+04   -0.71922E-01   -0.18088E+00  5312   0.958E+00    0.160E+00
DAV:   3    -0.118334805405E+04   -0.19735E-01   -0.37936E-01  5312   0.524E+00    0.737E-01
DAV:   4    -0.118336159337E+04   -0.13539E-01   -0.90130E-02  5296   0.191E+00    0.558E-01
DAV:   5    -0.118336505942E+04   -0.34661E-02   -0.19016E-02  5312   0.804E-01    0.316E-01
DAV:   6    -0.118336446772E+04    0.59171E-03   -0.97914E-03  5008   0.849E-01    0.779E-02
DAV:   7    -0.118336464391E+04   -0.17619E-03   -0.21220E-03  4472   0.394E-01    0.385E-02
DAV:   8    -0.118336452490E+04    0.11901E-03   -0.42074E-04  2848   0.159E-01    0.210E-02
DAV:   9    -0.118336451542E+04    0.94806E-05   -0.15059E-04  2408   0.121E-01
   1 F= -.11833645E+04 E0= -.11833645E+04  d E =-.197906E-31

  FREE ENERGIE OF THE ION-ELECTRON SYSTEM (eV)
  ---------------------------------------------------
  free  energy   TOTEN  =     -1183.36451542 eV

  energy  without entropy=    -1183.36451542  energy(sigma->0) =    -1183.36451542

 dipolmoment           0.000000      0.000000      0.311091 electrons x Angstroem

 POSITION                                       TOTAL-FORCE (eV/Angst)
 -----------------------------------------------------------------------------------
     -1.85743      6.17827     19.56550         0.035628     -0.036972      0.076060
     -6.85565      3.65367     19.42907        -0.041483     -0.052758      0.097212
     -4.87300      7.73622      8.99442        -0.111988      0.007663     -0.121195
      0.44443      6.74425      9.46529         0.068466      0.059729      0.025280
     -5.05978      3.24191      9.88595        -0.037089      0.016509      0.030213
      0.05934      2.75475      9.88274         0.030210     -0.032024     -0.108406
     -4.86231      0.09472     13.33922         0.149039     -0.005013      0.273143
     -9.91948      0.09472     13.33922        -0.027421      0.280048      0.473561
     -7.27696      3.53982     14.16032         0.013228      0.044514     -0.087767
     -2.21979      3.53982     14.16032         0.101999      0.049376      0.874246
     -7.20294      0.76531     17.59300         0.019223      0.031051      0.023991
     -2.17567      0.88459     17.62397        -0.053543      0.045762      0.066835
     -4.99215      4.04849     18.62745         0.117376      0.003970      0.154470
     -0.09651      3.69264     18.56503        -0.035143     -0.092660      0.036522
     -5.53963      7.81168      7.81328         0.037039      0.001964      0.089233
      0.40194      5.42332      9.18852        -0.030099     -0.073673     -0.025397
     -4.42472      3.67224      8.77246         0.053805      0.004137     -0.040503
     -9.25194      2.44373      8.77918        -0.007468      0.055834      0.141371
     -3.50982      7.73804      9.09163         0.079201     -0.072691      0.068429
      1.69945      7.43384      9.32730        -0.084735     -0.093734      0.084774
     -6.44322      3.11187      9.92279        -0.012730     -0.053693     -0.019687
     -1.30869      2.73209      9.73202        -0.016900      0.009016      0.055405
     -5.60244      7.70602     10.20338        -0.001387     -0.020530     -0.055208
     -0.58740      7.50617      9.98664        -0.044535     -0.000945     -0.071362
     -4.36823      2.99786     11.08366         0.072108      0.049872      0.050205
      0.66536      2.96006     11.09214         0.017038      0.085064      0.060019
     -2.90953      8.01290     12.05542        -0.009210     -0.176449     -0.456062
      2.14764      8.01290     12.05542         0.106987     -0.123542      0.000892
     -6.38268      3.32014     13.13668        -0.038383      0.141174      0.270811
     -1.32550      3.32014     13.13668         0.023235     -0.137026     -0.439199
     -8.57028      0.22376     13.57611        -0.116865      0.026137     -0.325119
     -3.51311      0.22376     13.57611        -0.028000      0.070654     -0.108839
     -3.56483      3.69031     13.92596        -0.170820     -0.024399     -0.274244
     -8.62200      3.69031     13.92596         0.017053     -0.061678     -0.058243
     -5.73909      0.23393     14.39073         0.236059      0.147594     -0.274698
     -0.68191      0.23393     14.39073         0.181738      0.096572     -0.184271
     -6.84197      3.54139     15.46694        -0.239221      0.171489      0.220849
     -1.78480      3.54139     15.46694        -0.071759     -0.209092     -0.265733
     -7.84571      0.57891     16.39611        -0.030127     -0.028959     -0.076373
     -2.80865      0.51742     16.47029        -0.027303     -0.004935     -0.093303
     -4.50460      4.33034     17.39284         0.016087     -0.078675     -0.057047
      0.70631      4.06119     17.50993        -0.020231     -0.018622     -0.092844
     -5.81619      0.90553     17.60757         0.011373      0.059837     -0.103330
     -0.79842      0.92431     17.70499         0.066424      0.059763     -0.035367
     -6.44099      4.00713     18.63542        -0.024488      0.043548     -0.176376
     -1.43611      4.09155     18.56156         0.025740      0.019866     -0.137910
     -2.96216      1.28206     18.71304         0.043980     -0.045281     -0.121442
     -7.85638      0.82468     18.77875        -0.111281      0.007451      0.024618
     -4.37522      3.79092     19.77299        -0.050627      0.045561     -0.099295
      0.29937      2.88610     19.59640         0.007739     -0.077085     -0.102337
     -2.24991      6.75435     18.90417        -0.035358      0.018618     -0.121601
     -7.16128      6.54710     10.83387        -0.141272      0.070088     -0.122027
     -2.44472      6.72110     10.49727         0.051107      0.057800     -0.039085
     -4.79864      4.51446     12.46994         0.165689     -0.259513      0.173249
      0.25854      4.51446     12.46994        -0.115905     -0.086937     -0.236556
     -5.01075      7.27503     14.94287        -0.050716     -0.039695      0.193827
      0.04643      7.27503     14.94287         0.025003      0.005992      0.355379
     -4.94846      0.62993     19.47664         0.012184     -0.035840      0.089875
     -9.76466      0.78415     19.51894         0.080009      0.205203     -0.042623
     -9.91498      0.56762      7.61044         0.013190     -0.019763      0.028779
     -7.76020      4.14472      8.42938        -0.053346      0.015918      0.076132
     -2.34892      4.29539      8.48887         0.012358      0.008042      0.054879
     -7.35301      1.49669     11.58780         0.189751      0.479768      0.176437
     -2.29583      1.49669     11.58780        -0.279009     -0.032341     -0.027443
     -4.79427      2.28764     15.79430         0.221915     -0.236513      0.096961
      0.26290      2.28764     15.79430        -0.194740     -0.303770     -0.141317
     -2.47221      5.32880     16.90014         0.011616      0.049692      0.122235
     -7.53925      5.13840     16.90073         0.009289     -0.039797      0.027877
     -2.40574      2.92583     20.24062        -0.009704      0.029328      0.148444
 -----------------------------------------------------------------------------------
    total drift:                               -0.013420      0.032016     -0.011788
```

For H₂O alone:

```
  FREE ENERGIE OF THE ION-ELECTRON SYSTEM (eV)
  ---------------------------------------------------
  free  energy   TOTEN  =       -15.06444121 eV

  energy  without entropy=      -15.06444121  energy(sigma->0) =      -15.06444121
```

So E = −1183.3645 − (−1167.4017) − (−15.0644) = −0.898 eV, against PET-MAD's −0.960. The largest force on the molecule's atoms is 0.13 eV/Å.

With H₂O:

```
       N       E                     dE             d eps       ncg     rms          rms(c)
DAV:   1    -0.118314529395E+04   -0.11831E+04   -0.12341E+01  4360   0.294E+01    0.309E+00
DAV:   2    -0.118323154891E+04   -0.86255E-01   -0.19416E+00  5312   0.986E+00    0.162E+00
DAV:   3    -0.118325102175E+04   -0.19473E-01   -0.38733E-01  5312   0.538E+00    0.748E-01
DAV:   4    -0.118326510512E+04   -0.14083E-01   -0.94224E-02  5312   0.203E+00    0.555E-01
DAV:   5    -0.118326864085E+04   -0.35357E-02   -0.19338E-02  5280   0.808E-01    0.317E-01
DAV:   6    -0.118326801216E+04    0.62869E-03   -0.10351E-02  5168   0.883E-01    0.800E-02
DAV:   7    -0.118326817629E+04   -0.16413E-03   -0.20884E-03  4368   0.398E-01    0.407E-02
DAV:   8    -0.118326805465E+04    0.12164E-03   -0.30576E-04  2544   0.165E-01    0.195E-02
DAV:   9    -0.118326804490E+04    0.97454E-05   -0.16229E-04  2424   0.117E-01
   1 F= -.11832680E+04 E0= -.11832680E+04  d E =-.257009E-44

  FREE ENERGIE OF THE ION-ELECTRON SYSTEM (eV)
  ---------------------------------------------------
  free  energy   TOTEN  =     -1183.26804490 eV

  energy  without entropy=    -1183.26804490  energy(sigma->0) =    -1183.26804490

 dipolmoment           0.000000      0.000000      0.205179 electrons x Angstroem

 POSITION                                       TOTAL-FORCE (eV/Angst)
 -----------------------------------------------------------------------------------
     -1.58765      6.43762     19.61341         0.052553     -0.033804      0.043745
     -1.53605      7.83366     18.94217         0.047449      0.025574     -0.000480
     -4.87300      7.73622      8.99442        -0.116600      0.008690     -0.119489
      0.44443      6.74425      9.46529         0.072238      0.056577      0.024960
     -5.05978      3.24191      9.88595        -0.041629      0.016664      0.029165
      0.05934      2.75475      9.88274         0.037873     -0.031964     -0.101176
     -4.86231      0.09472     13.33922         0.269697      0.014756      0.177983
     -9.91948      0.09472     13.33922        -0.049462      0.278556      0.491573
     -7.27696      3.53982     14.16032        -0.042128      0.131192      0.061738
     -2.21979      3.53982     14.16032         0.022203      0.076122      0.666593
     -7.23396      0.96516     17.53970        -0.016814      0.039052      0.031176
     -2.08123      0.74587     17.60613        -0.088283      0.002720      0.035438
     -5.07443      4.05568     18.43413         0.070230     -0.158186      0.025597
     -0.25790      3.59991     18.63059        -0.048179     -0.092123      0.102666
     -5.53963      7.81168      7.81328         0.038228      0.002127      0.088931
      0.40194      5.42332      9.18852        -0.031683     -0.070762     -0.028430
     -4.42472      3.67224      8.77246         0.055102      0.004518     -0.040257
     -9.25194      2.44373      8.77918        -0.007790      0.056539      0.138062
     -3.50982      7.73804      9.09163         0.082977     -0.071939      0.069536
      1.69945      7.43384      9.32730        -0.086499     -0.093256      0.084611
     -6.44322      3.11187      9.92279        -0.009879     -0.053405     -0.019588
     -1.30869      2.73209      9.73202        -0.023287      0.009032      0.056445
     -5.60244      7.70602     10.20338         0.001214     -0.019374     -0.057172
     -0.58740      7.50617      9.98664        -0.049305      0.006549     -0.068137
     -4.36823      2.99786     11.08366         0.076302      0.044182      0.053585
      0.66536      2.96006     11.09214         0.013436      0.071904      0.050005
     -2.90953      8.01290     12.05542        -0.021924     -0.175687     -0.398843
      2.14764      8.01290     12.05542         0.108258     -0.129436     -0.018305
     -6.38268      3.32014     13.13668         0.024517      0.125848      0.236713
     -1.32550      3.32014     13.13668        -0.035448     -0.142887     -0.324785
     -8.57028      0.22376     13.57611        -0.121639      0.055073     -0.318509
     -3.51311      0.22376     13.57611        -0.101812      0.125714     -0.137379
     -3.56483      3.69031     13.92596        -0.122290     -0.061424     -0.223222
     -8.62200      3.69031     13.92596         0.013935     -0.043118     -0.147617
     -5.73909      0.23393     14.39073         0.354370      0.316597     -0.161839
     -0.68191      0.23393     14.39073         0.171622      0.139793     -0.209418
     -6.84197      3.54139     15.46694        -0.187448      0.045614      0.230140
     -1.78480      3.54139     15.46694        -0.153364      0.031652      0.071939
     -7.77838      0.59297     16.36407         0.000669      0.013960     -0.037414
     -2.83272      0.50364     16.48259        -0.025016     -0.007932     -0.078104
     -4.56154      4.65393     17.34019        -0.041593     -0.040641     -0.016089
      0.61067      3.93241     17.63562         0.017347      0.004007     -0.080113
     -5.91978      1.29008     17.77069         0.103669      0.033630     -0.057576
     -0.69036      0.73133     17.50717         0.035443      0.084841     -0.095421
     -6.46580      3.94554     18.62219        -0.079173      0.028024      0.021928
     -1.54118      4.15059     18.68340        -0.054524     -0.033975     -0.129713
     -2.66487      0.97137     18.82460         0.011981     -0.045288     -0.122941
     -8.03159      1.17063     18.64952        -0.012740     -0.015957     -0.033979
     -4.39731      3.33059     19.37135        -0.121352      0.059268     -0.059775
     -0.04168      2.65638     19.62240         0.050061      0.006814     -0.072388
     -2.12192      7.05556     19.10558        -0.095133     -0.029094     -0.090548
     -7.16128      6.54710     10.83387        -0.145691      0.071707     -0.114625
     -2.44472      6.72110     10.49727         0.054146      0.047216     -0.049351
     -4.79864      4.51446     12.46994         0.125325     -0.244831      0.149398
      0.25854      4.51446     12.46994        -0.052451     -0.067086     -0.215205
     -5.01075      7.27503     14.94287        -0.079042     -0.418016     -0.034946
      0.04643      7.27503     14.94287         0.073300     -0.061538      0.301452
     -6.24522      2.05848     19.76856         0.087065      0.079862     -0.061253
     -9.87892      0.59190     19.37619         0.004098      0.092899      0.074620
     -9.91498      0.56762      7.61044         0.013315     -0.019509      0.028410
     -7.76020      4.14472      8.42938        -0.055213      0.016396      0.077183
     -2.34892      4.29539      8.48887         0.012335      0.007362      0.053752
     -7.35301      1.49669     11.58780         0.172892      0.496510      0.173042
     -2.29583      1.49669     11.58780        -0.273768     -0.048243     -0.040086
     -4.79427      2.28764     15.79430         0.131931     -0.276931      0.093517
      0.26290      2.28764     15.79430        -0.113683     -0.325219     -0.277575
     -2.41125      5.33940     16.93316         0.037894      0.008936      0.108352
     -7.57409      5.04513     17.02555        -0.012021      0.021365     -0.020283
     -2.45065      2.67659     20.24362         0.073190      0.053782      0.209773
 -----------------------------------------------------------------------------------
    total drift:                                0.010749     -0.003095     -0.026726
```

So E = −1183.2680 − (−1167.4017) − (−15.0644) = −0.802 eV, against PET-MAD's −0.843. The largest force on the molecule's atoms is 0.13 eV/Å.

With NH₃:

```
       N       E                     dE             d eps       ncg     rms          rms(c)
DAV:   1    -0.118822717144E+04   -0.11882E+04   -0.12463E+01  4392   0.288E+01    0.309E+00
DAV:   2    -0.118830243987E+04   -0.75268E-01   -0.18208E+00  5304   0.981E+00    0.160E+00
DAV:   3    -0.118832198338E+04   -0.19544E-01   -0.38273E-01  5312   0.514E+00    0.739E-01
DAV:   4    -0.118833558695E+04   -0.13604E-01   -0.89627E-02  5280   0.196E+00    0.550E-01
DAV:   5    -0.118833904056E+04   -0.34536E-02   -0.18839E-02  5312   0.800E-01    0.307E-01
DAV:   6    -0.118833848794E+04    0.55262E-03   -0.98075E-03  4984   0.836E-01    0.769E-02
DAV:   7    -0.118833867796E+04   -0.19002E-03   -0.21509E-03  4640   0.394E-01    0.410E-02
DAV:   8    -0.118833855997E+04    0.11799E-03   -0.27826E-04  2480   0.163E-01    0.196E-02
DAV:   9    -0.118833854880E+04    0.11167E-04   -0.12916E-04  2320   0.112E-01
   1 F= -.11883385E+04 E0= -.11883385E+04  d E =-.670274E-33

  FREE ENERGIE OF THE ION-ELECTRON SYSTEM (eV)
  ---------------------------------------------------
  free  energy   TOTEN  =     -1188.33854880 eV

  energy  without entropy=    -1188.33854880  energy(sigma->0) =    -1188.33854880

 dipolmoment           0.000000      0.000000      0.174312 electrons x Angstroem

 POSITION                                       TOTAL-FORCE (eV/Angst)
 -----------------------------------------------------------------------------------
     -3.57354      7.38055     19.19886        -0.085706      0.009396      0.053570
     -2.34730      6.55156     19.92205         0.019008     -0.027373      0.100020
     -2.00713      7.84183     18.95305         0.050728      0.038742     -0.009297
     -4.87300      7.73622      8.99442        -0.115384      0.008599     -0.119789
      0.44443      6.74425      9.46529         0.070713      0.056592      0.025897
     -5.05978      3.24191      9.88595        -0.043518      0.017251      0.024720
      0.05934      2.75475      9.88274         0.037977     -0.032601     -0.097726
     -4.86231      0.09472     13.33922         0.280337     -0.002090      0.188302
     -9.91948      0.09472     13.33922        -0.083215      0.283582      0.507332
     -7.27696      3.53982     14.16032         0.101912      0.049850      0.084005
     -2.21979      3.53982     14.16032         0.129906      0.058463      0.836064
     -7.31446      0.89344     17.64000        -0.035907     -0.061708      0.016977
     -2.13590      0.76816     17.60458        -0.064687      0.020060      0.038095
     -5.01792      4.24037     18.42306         0.062835     -0.072803      0.049860
     -0.11093      3.55655     18.59696        -0.047834     -0.064170      0.057278
     -2.62542      7.03739     19.08002         0.011981     -0.029020     -0.151611
     -5.53963      7.81168      7.81328         0.038304      0.001857      0.088898
      0.40194      5.42332      9.18852        -0.030573     -0.071015     -0.029074
     -4.42472      3.67224      8.77246         0.054485      0.003833     -0.038865
     -9.25194      2.44373      8.77918        -0.006082      0.056447      0.135346
     -3.50982      7.73804      9.09163         0.083022     -0.072319      0.069700
      1.69945      7.43384      9.32730        -0.084802     -0.094692      0.086369
     -6.44322      3.11187      9.92279        -0.008664     -0.054127     -0.018070
     -1.30869      2.73209      9.73202        -0.022861      0.010881      0.052874
     -5.60244      7.70602     10.20338         0.001980     -0.019860     -0.056409
     -0.58740      7.50617      9.98664        -0.049888      0.003190     -0.069811
     -4.36823      2.99786     11.08366         0.074786      0.053589      0.059504
      0.66536      2.96006     11.09214         0.018201      0.062669      0.047237
     -2.90953      8.01290     12.05542        -0.027851     -0.174596     -0.416795
      2.14764      8.01290     12.05542         0.114785     -0.131106     -0.022244
     -6.38268      3.32014     13.13668         0.009567      0.121640      0.199931
     -1.32550      3.32014     13.13668        -0.022872     -0.129936     -0.392190
     -8.57028      0.22376     13.57611        -0.103224      0.057126     -0.304235
     -3.51311      0.22376     13.57611        -0.121630      0.137330     -0.159865
     -3.56483      3.69031     13.92596        -0.245301     -0.152333     -0.167268
     -8.62200      3.69031     13.92596        -0.044040     -0.086496     -0.055767
     -5.73909      0.23393     14.39073         0.347652      0.233306     -0.205212
     -0.68191      0.23393     14.39073         0.205461      0.162487     -0.220815
     -6.84197      3.54139     15.46694        -0.125501      0.217934      0.048999
     -1.78480      3.54139     15.46694        -0.064825     -0.155892     -0.128957
     -7.71221      0.63378     16.36553         0.025641     -0.012881     -0.100692
     -2.86839      0.47917     16.47209        -0.024430      0.019808     -0.095930
     -4.38195      4.61979     17.30613        -0.026364     -0.112673     -0.030379
      0.75449      3.92417     17.59804        -0.016937     -0.023043     -0.039145
     -6.18747      1.66039     17.89543         0.069890      0.041552     -0.099673
     -0.74477      0.68413     17.55225         0.033392      0.084585     -0.090682
     -6.41356      4.37757     18.56737        -0.049669      0.023359      0.002812
     -1.41191      4.07087     18.61818         0.010435     -0.011496     -0.116211
     -2.78544      1.11553     18.75207         0.017913     -0.042777     -0.103532
     -8.00092      0.47079     18.75093        -0.045023      0.017699     -0.064071
     -4.49894      3.52077     19.48491        -0.110340      0.052813     -0.103527
      0.18089      2.62011     19.55944        -0.003242     -0.019877     -0.080268
     -7.16128      6.54710     10.83387        -0.148858      0.074123     -0.117134
     -2.44472      6.72110     10.49727         0.056041      0.048093     -0.045520
     -4.79864      4.51446     12.46994         0.121689     -0.250811      0.148988
      0.25854      4.51446     12.46994        -0.100122     -0.040019     -0.240697
     -5.01075      7.27503     14.94287        -0.142504     -0.144383      0.252624
      0.04643      7.27503     14.94287         0.097622     -0.135046      0.158290
     -6.50811      2.56386     19.76369         0.082260      0.037838      0.060766
     -9.93846      0.50263     19.44226         0.065258      0.072092      0.030501
     -9.91498      0.56762      7.61044         0.013228     -0.018754      0.028801
     -7.76020      4.14472      8.42938        -0.056279      0.016589      0.076320
     -2.34892      4.29539      8.48887         0.014828      0.006644      0.054709
     -7.35301      1.49669     11.58780         0.177157      0.492201      0.170428
     -2.29583      1.49669     11.58780        -0.271594     -0.051057     -0.028527
     -4.79427      2.28764     15.79430        -0.050236     -0.037805      0.287483
      0.26290      2.28764     15.79430        -0.134210     -0.392519     -0.323841
     -2.28387      5.37636     16.94372         0.013659      0.026021      0.141504
     -7.60197      5.18156     16.84943         0.024558      0.029533      0.007837
     -2.45753      2.74485     20.15896         0.076967      0.017508      0.151788
 -----------------------------------------------------------------------------------
    total drift:                               -0.005126     -0.000835     -0.038967
```

For NH₃ alone:

```
  FREE ENERGIE OF THE ION-ELECTRON SYSTEM (eV)
  ---------------------------------------------------
  free  energy   TOTEN  =       -20.19720939 eV

  energy  without entropy=      -20.19720939  energy(sigma->0) =      -20.19720939
```

So E = −1188.3385 − (−1167.4017) − (−20.1972) = −0.740 eV, against PET-MAD's −0.826. The largest force on the molecule's atoms is 0.15 eV/Å.

With CO₂:

```
       N       E                     dE             d eps       ncg     rms          rms(c)
DAV:   1    -0.119295098844E+04   -0.11930E+04   -0.12651E+01  4416   0.287E+01    0.313E+00
DAV:   2    -0.119301986068E+04   -0.68872E-01   -0.18828E+00  5360   0.966E+00    0.163E+00
DAV:   3    -0.119303955838E+04   -0.19698E-01   -0.40850E-01  5376   0.520E+00    0.758E-01
DAV:   4    -0.119305284958E+04   -0.13291E-01   -0.92258E-02  5320   0.203E+00    0.570E-01
DAV:   5    -0.119305637007E+04   -0.35205E-02   -0.19103E-02  5376   0.808E-01    0.326E-01
DAV:   6    -0.119305567338E+04    0.69669E-03   -0.10713E-02  4944   0.854E-01    0.776E-02
DAV:   7    -0.119305585549E+04   -0.18211E-03   -0.22293E-03  4408   0.414E-01    0.410E-02
DAV:   8    -0.119305571787E+04    0.13761E-03   -0.38405E-04  2768   0.161E-01    0.195E-02
DAV:   9    -0.119305571771E+04    0.15878E-06   -0.17129E-04  2512   0.122E-01
   1 F= -.11930557E+04 E0= -.11930557E+04  d E =-.298349E-26

  FREE ENERGIE OF THE ION-ELECTRON SYSTEM (eV)
  ---------------------------------------------------
  free  energy   TOTEN  =     -1193.05571771 eV

  energy  without entropy=    -1193.05571771  energy(sigma->0) =    -1193.05571771

 dipolmoment           0.000000      0.000000      0.302322 electrons x Angstroem

 POSITION                                       TOTAL-FORCE (eV/Angst)
 -----------------------------------------------------------------------------------
     -4.87300      7.73622      8.99442        -0.113719      0.007623     -0.118323
      0.44443      6.74425      9.46529         0.071695      0.059139      0.025472
     -5.05978      3.24191      9.88595        -0.038684      0.014398      0.033385
      0.05934      2.75475      9.88274         0.035015     -0.032653     -0.107316
     -4.86231      0.09472     13.33922         0.153196      0.025715      0.249029
     -9.91948      0.09472     13.33922        -0.031802      0.278116      0.522109
     -7.27696      3.53982     14.16032        -0.123885      0.229077      0.046312
     -2.21979      3.53982     14.16032        -0.068017      0.066896      0.371037
     -7.31632      0.66966     17.53167         0.001534     -0.003169     -0.067305
     -2.26924      1.11107     17.59947        -0.076053      0.047586     -0.006346
     -4.71337      4.09634     18.42061         0.047779      0.110341      0.002848
     -0.00378      3.76689     18.58513        -0.056651     -0.002187     -0.034042
     -7.55125      4.22564     20.83816        -0.065801      0.059083     -0.177390
     -5.53963      7.81168      7.81328         0.035938      0.002594      0.088783
      0.40194      5.42332      9.18852        -0.031321     -0.071948     -0.025246
     -4.42472      3.67224      8.77246         0.055228      0.004890     -0.040295
     -9.25194      2.44373      8.77918        -0.008530      0.057209      0.141156
     -3.50982      7.73804      9.09163         0.079390     -0.073547      0.069251
      1.69945      7.43384      9.32730        -0.085243     -0.094610      0.085983
     -6.44322      3.11187      9.92279        -0.010640     -0.049534     -0.022330
     -1.30869      2.73209      9.73202        -0.020673      0.008235      0.058946
     -5.60244      7.70602     10.20338        -0.003268     -0.022546     -0.056077
     -0.58740      7.50617      9.98664        -0.042164      0.008375     -0.066760
     -4.36823      2.99786     11.08366         0.081937      0.028002      0.049428
      0.66536      2.96006     11.09214         0.005871      0.082851      0.056879
     -2.90953      8.01290     12.05542        -0.011971     -0.183894     -0.456330
      2.14764      8.01290     12.05542         0.104304     -0.126389     -0.018977
     -6.38268      3.32014     13.13668         0.014799      0.138655      0.275185
     -1.32550      3.32014     13.13668        -0.098399     -0.142314     -0.209675
     -8.57028      0.22376     13.57611        -0.107862      0.061107     -0.359695
     -3.51311      0.22376     13.57611        -0.078165      0.105483     -0.146572
     -3.56483      3.69031     13.92596        -0.053243     -0.176012     -0.107558
     -8.62200      3.69031     13.92596         0.005053     -0.116363     -0.157355
     -5.73909      0.23393     14.39073         0.159165      0.319485     -0.176859
     -0.68191      0.23393     14.39073         0.158455      0.082166     -0.214902
     -6.84197      3.54139     15.46694        -0.155479     -0.119213      0.029938
     -1.78480      3.54139     15.46694        -0.115662      0.264144      0.101689
     -8.08981      0.42453     16.44665        -0.006806      0.035358      0.012585
     -2.79412      0.56070     16.45440         0.019399      0.004406     -0.084140
     -4.32483      4.46941     17.15697        -0.014798     -0.064091      0.036350
      0.82597      3.98472     17.51316        -0.037865     -0.036386     -0.021133
     -5.93698      0.61073     17.48216         0.050725      0.016745     -0.021892
     -0.88702      1.13527     17.79215         0.060515      0.088609      0.012545
     -5.92265      3.34639     18.42757        -0.058796     -0.057315      0.020336
     -1.30364      4.25831     18.55529         0.046834      0.014550     -0.055595
     -3.14248      1.71183     18.50048        -0.006974     -0.043946     -0.029725
     -7.84153      1.04317     18.74948        -0.068417      0.039004      0.007392
     -4.08661      4.40026     19.56579        -0.056855     -0.081872     -0.060665
      0.32624      3.01290     19.68025         0.060148     -0.086949     -0.014609
     -7.32397      3.29421     21.48698         0.066197     -0.142330      0.117825
     -7.76299      5.18025     20.20800         0.007252      0.075600     -0.009242
     -7.16128      6.54710     10.83387        -0.140971      0.073904     -0.109201
     -2.44472      6.72110     10.49727         0.045929      0.055530     -0.034639
     -4.79864      4.51446     12.46994         0.092651     -0.206877      0.124864
      0.25854      4.51446     12.46994        -0.000974     -0.070921     -0.218146
     -5.01075      7.27503     14.94287        -0.103145     -0.597814     -0.136745
      0.04643      7.27503     14.94287         0.147734      0.174922      0.529192
     -5.55810      1.44530     19.36166         0.003861      0.006577     -0.004337
     -9.80034      0.93721     19.55559         0.083925      0.075795     -0.072776
     -9.91498      0.56762      7.61044         0.013765     -0.020289      0.027851
     -7.76020      4.14472      8.42938        -0.053213      0.013568      0.076957
     -2.34892      4.29539      8.48887         0.010212      0.009597      0.053490
     -7.35301      1.49669     11.58780         0.182426      0.478304      0.183452
     -2.29583      1.49669     11.58780        -0.289396     -0.071732     -0.049693
     -4.79427      2.28764     15.79430         0.365272     -0.190517      0.074795
      0.26290      2.28764     15.79430        -0.089267     -0.299913     -0.128471
     -2.29163      5.34298     16.83166         0.029636      0.005134      0.004212
     -7.26629      4.90626     17.18749         0.032995     -0.060830      0.075135
     -2.42201      3.11991     20.16823        -0.004130      0.017390      0.055948
 -----------------------------------------------------------------------------------
    total drift:                                0.020248      0.014776     -0.078024
```

For CO₂ alone:

```
  FREE ENERGIE OF THE ION-ELECTRON SYSTEM (eV)
  ---------------------------------------------------
  free  energy   TOTEN  =       -25.19075556 eV

  energy  without entropy=      -25.19075556  energy(sigma->0) =      -25.19075556
```

So E = −1193.0557 − (−1167.4017) − (−25.1908) = −0.463 eV, against PET-MAD's −0.576. The largest force on the molecule's atoms is 0.20 eV/Å.

### Result

| Molecule | PET-MAD (eV) | DFT at that geometry, where checked (eV) | Closest contacts (Å) |
| --- | --- | --- | --- |
| H₂O, split | −0.96 | −0.90 | H–O 0.96, O–Sn 2.07 |
| H₂O | −0.84 | −0.80 | H–O 1.78, O–O 2.76 |
| NH₃ | −0.83 | −0.74 | H–O 2.14, N–Pb 2.73 |
| CO₂ | −0.58 | −0.46 | C–O 2.80, O–O 3.01 |
| CO | −0.24 |  | C–O 2.98, O–O 3.29 |

DFT differs from PET-MAD by +0.06, +0.04, +0.09 and +0.11 eV. The largest in size, 0.11 eV, is taken as PET-MAD's error bar for the molecules that were checked.

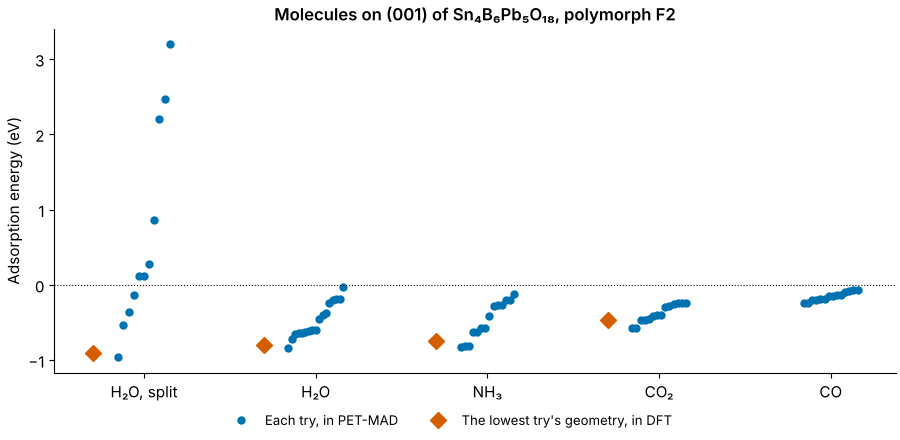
The adsorption energy at the end of each try that counts. Below zero the molecule is bound.

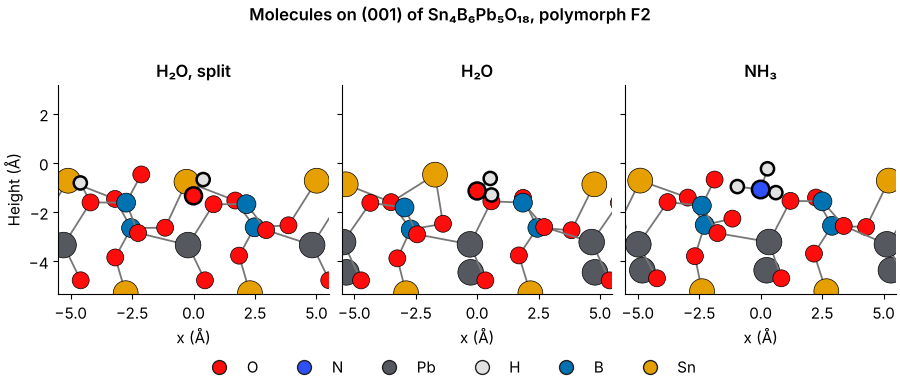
The geometries of the most strongly bound molecules in PET-MAD, seen along y, with a slice of the slab 7.2 Å deep. The molecule's atoms have heavy outlines and are drawn in front, and heights are from the face's outermost atom, which can lie outside the slice.

### Limits

These are static energies at 0 K for one molecule in each cell, with no zero-point energy or entropy. No barrier to splitting was calculated, and a search from random starts can miss the lowest site. Molecules with a spin, such as O₂, were left out, as PET-MAD has none. CO₂ was only started straight, and its lowest try stayed nearly so. Bent and bonded to the face, it might bind far more strongly. Under H₂O, split, an atom of the face moves 1.2 Å. Under H₂O an atom of the face moves 1.1 Å. Under NH₃ an atom of the face moves 1.4 Å. Spin–orbit coupling is left out, though it is strong in Pb.

## Native point defects in polymorph F2 of Sn₄B₆Pb₅O₁₈

### The set-up

The host is state F2-6, which belongs to polymorph F2. Its space group is P1, with 33 atoms in its smallest cell. Only one of the polymorph's orderings was used, and it stands for orderings with 44% of the weight at 300 K.

Each defect is put in a supercell of 99 atoms, whose edges are 11.01, 11.17 and 13.31 Å and whose angles are 90.0°, 75.4° and 93.7°. A defect lies 11.01 Å from its nearest image. The supercell's vectors are the rows (−1, −1, 0), (−2, 1, 0) and (0, 0, −1) in the small cell's. The cell is held at the perfect crystal's size and shape, as suits a dilute defect, and all the atoms move, with no symmetry imposed.

The energies are from VASP in r²SCAN+rVV10, with plane waves to 420 eV and lighter PAW datasets than the crystal's own relaxation had, as is usual for supercells. The supercell has one k-point, (0.230, −0.230, −0.208), chosen so that the waves of the shortest lattice vectors are small there, which is meant to average a defect level's dispersion. A second point, (0.272, 0.187, −0.292), is used to measure the error of that choice. VASP's output for the small cell, with these settings, ended as follows.

```
       N       E                     dE             d eps       ncg     rms          rms(c)
DAV:   1    -0.588097573248E+03   -0.58810E+03   -0.45306E+00  5810   0.990E+00    0.246E+00
DAV:   2    -0.588067500003E+03    0.30073E-01   -0.52578E-01  6730   0.308E+00    0.180E+00
DAV:   3    -0.588073541973E+03   -0.60420E-02   -0.15079E-01  6110   0.130E+00    0.952E-01
DAV:   4    -0.588074783555E+03   -0.12416E-02   -0.47554E-02  6530   0.760E-01    0.527E-01
DAV:   5    -0.588072114060E+03    0.26695E-02   -0.93806E-03  6040   0.396E-01    0.142E-01
DAV:   6    -0.588072114365E+03   -0.30456E-06   -0.35708E-03  7490   0.232E-01    0.845E-02
DAV:   7    -0.588072269382E+03   -0.15502E-03   -0.32672E-04  6020   0.656E-02    0.356E-02
DAV:   8    -0.588072262612E+03    0.67698E-05   -0.18786E-05  3210   0.273E-02
   1 F= -.58807226E+03 E0= -.58807226E+03  d E =-.301810E-29

  free  energy   TOTEN  =      -588.07226261 eV
  energy  without entropy=     -588.07226261  energy(sigma->0) =     -588.07226261
```

The perfect supercell's runs took 26 min of wall time on 16 CPU cores. VASP's last iterations for it, and its energy in eV, were these.

```
       N       E                     dE             d eps       ncg     rms          rms(c)
DAV:   1    -0.176425970729E+04   -0.17643E+04   -0.16412E-04   440   0.104E-01    0.121E-02
DAV:   2    -0.176425970709E+04    0.20576E-06   -0.12335E-04   416   0.441E-02    0.121E-02
DAV:   3    -0.176425970549E+04    0.15944E-05   -0.27136E-05   416   0.154E-02    0.102E-02
DAV:   4    -0.176425970029E+04    0.52039E-05   -0.95607E-06   416   0.317E-02
   1 F= -.17642597E+04 E0= -.17642597E+04  d E =-.852932E-12

  free  energy   TOTEN  =     -1764.25970029 eV
  energy  without entropy=    -1764.25970029  energy(sigma->0) =    -1764.25970029
```

With the second sampling of k, which measures the error of the first, it gave this.

```
   1 F= -.17641724E+04 E0= -.17641724E+04  d E =-.211669E-12
```

Its levels round the gap, in eV, were these.

```
 k-point     1 :       0.2300   -0.2300   -0.2080
  band No.  band energies     occupation
    373       2.5579      2.00000
    374       2.7004      2.00000
    375       2.8021      2.00000
    376       2.8550      2.00000
    377       2.8787      2.00000
    378       3.3098      2.00000
    379       5.5631      0.00000
    380       5.7346      0.00000
    381       6.0692      0.00000
    382       6.4826      0.00000
    383       6.5080      0.00000
    384       6.5432      0.00000
```

It printed this electrostatic potential at each atom, as an electron's energy in eV. Its atoms are B 1 to 18, O 19 to 72, Sn 73 to 84 and Pb 85 to 99.

```
       1 -30.6241       2 -30.4558       3 -30.7452       4 -30.4885       5 -30.7028
       6 -30.6210       7 -30.6419       8 -30.4858       9 -30.7708      10 -30.4413
      11 -30.7285      12 -30.6242      13 -30.6359      14 -30.4889      15 -30.7525
      16 -30.4596      17 -30.6585      18 -30.6327      19 -75.0926      20 -75.1396
      21 -75.3444      22 -75.2849      23 -75.1920      24 -75.1420      25 -75.1327
      26 -75.0621      27 -75.1303      28 -75.2361      29 -74.9728      30 -74.8997
      31 -75.1994      32 -75.0903      33 -75.0874      34 -75.2027      35 -74.9710
      36 -74.9840      37 -75.1239      38 -75.1527      39 -75.3423      40 -75.2936
      41 -75.1670      42 -75.1281      43 -75.1852      44 -75.0202      45 -75.1822
      46 -75.2440      47 -75.0248      48 -74.9238      49 -75.2274      50 -75.0551
      51 -75.1071      52 -75.2124      53 -74.9239      54 -74.9726      55 -75.1074
      56 -75.1582      57 -75.3335      58 -75.2748      59 -75.1509      60 -75.1436
      61 -75.1392      62 -75.0256      63 -75.1957      64 -75.1956      65 -75.0098
      66 -74.9311      67 -75.1594      68 -75.0702      69 -75.0914      70 -75.2233
      71 -74.9786      72 -74.9638      73-108.0278      74-108.1604      75-108.1250
      76-108.0912      77-108.0656      78-108.1398      79-108.1100      80-108.0838
      81-108.0421      82-108.1293      83-108.1012      84-108.0614      85 -98.9208
      86 -99.1230      87 -98.8635      88 -99.1328      89 -98.7417      90 -98.8987
      91 -99.1248      92 -98.8700      93 -99.0925      94 -98.7624      95 -98.9084
      96 -99.1291      97 -98.8797      98 -99.1048      99 -98.7739
```

With these settings the largest force in the small cell was 0.143 eV/Å, so its atoms were relaxed again, which left 0.017 eV/Å on a 5×3×2 mesh. All the work on the small cell took 41 min of wall time on 60 CPU cores. The perfect supercell's energy is −1764.2597 eV, or −17.8208 eV per atom, against −588.0723/33 = −17.8204 from the small cell on that mesh. Defects are compared with the perfect supercell, and the second sampling shows how much of that difference cancels.

A defect's formation energy is

E_f = E_defect − E_perfect + E_corr − Σ n_i μ_i + q (E_v + E_F),

where n_i atoms of element i are added from a reservoir at the chemical potential μ_i, q is the defect's charge, E_v is the top of the valence band, E_F is the Fermi level above it, and E_corr removes what the charge owes to the cell's finite size. The sections that follow find each term.

### The band edges and the screening

These are the small cell's levels, in eV, at the k-points that hold the valence band's top and the conduction band's bottom.

```
 k-point     4 :       0.0000    0.3333    0.0000
  band No.  band energies     occupation
    123       2.2390      2.00000
    124       2.6634      2.00000
    125       2.7548      2.00000
    126       3.4232      2.00000
    127       6.4535      0.00000
    128       6.6315      0.00000
    129       6.9378      0.00000

 k-point    15 :      -0.4000    0.3333    0.5000
  band No.  band energies     occupation
    124       2.4646      2.00000
    125       2.5415      2.00000
    126       2.7288      2.00000
    127       5.5662      0.00000
    128       6.2993      0.00000
    129       6.5889      0.00000
    130       6.9443      0.00000
```

In the small cell the valence band's top is at 3.423 eV and the conduction band's bottom at 5.566 eV, from the cell's mean electrostatic potential. That is a gap of 2.14 eV, against 2.15 eV with the fuller PAW datasets and cutoff of the crystal's own relaxation.

A semilocal gap is too narrow, and it's mostly the edges that are wrong, while a localised level stays nearly put against the mean potential. So the edges were also calculated in HSE06, at the same geometry, and both functionals were given the same 2×2×1 mesh. Together the two took 15 min of wall time on 60 CPU cores.

r²SCAN+rVV10 gave these levels at the two edges.

```
 k-point     3 :       0.0000    0.5000    0.0000
  band No.  band energies     occupation
    123       2.1193      2.00000
    124       2.6902      2.00000
    125       2.7915      2.00000
    126       3.5169      2.00000
    127       6.4571      0.00000
    128       6.6492      0.00000
    129       6.9543      0.00000

 k-point     2 :       0.5000    0.0000    0.0000
  band No.  band energies     occupation
    124       2.4999      2.00000
    125       2.5259      2.00000
    126       2.5857      2.00000
    127       5.8033      0.00000
    128       5.9202      0.00000
    129       6.4795      0.00000
    130       6.7422      0.00000
```

HSE06 gave these levels at the two edges.

```
 k-point     3 :       0.0000    0.5000    0.0000
  band No.  band energies     occupation
    123       1.6220      2.00000
    124       2.2896      2.00000
    125       2.4326      2.00000
    126       3.2178      2.00000
    127       6.7389      0.00000
    128       6.9343      0.00000
    129       7.2269      0.00000

 k-point     2 :       0.5000    0.0000    0.0000
  band No.  band energies     occupation
    124       2.1042      2.00000
    125       2.1725      2.00000
    126       2.2000      2.00000
    127       6.0994      0.00000
    128       6.2131      0.00000
    129       6.7905      0.00000
    130       7.0083      0.00000
```

| Edge on that mesh | r²SCAN+rVV10 (eV) | HSE06 (eV) | Shift (eV) |
|---|---|---|---|
| Valence top | 3.517 | 3.218 | −0.299 |
| Conduction bottom | 5.803 | 6.099 | +0.296 |

With those shifts E_v = 3.423 + (−0.299) = 3.124 eV, and the gap is 5.566 + (0.296) − (3.124) = 2.74 eV. All Fermi levels and transition levels below are measured from this E_v. The defects' own energies stay those of r²SCAN+rVV10. Spin–orbit coupling is left out.

A charged defect is screened by both the electrons and the relaxed ions, so its correction needs the static permittivity.

The tensor is the one that DFT gave for this polymorph's dielectric response, and its principal values are 10.6, 13.0 and 20.5.

| Static permittivity | x | y | z |
|---|---|---|---|
| x | 16.48 | −1.02 | −3.59 |
| y | −1.02 | 11.06 | 1.67 |
| z | −3.59 | 1.67 | 16.51 |

### The chemical potentials

The potentials must add up to the crystal's energy, and mustn't be so high that another phase would grow instead. From the competing phases that the structure search had relaxed in its learned potential, those that bound this region were picked, with the pure elements, and calculated with the supercells' settings. Each takes the form that that potential puts lowest at 0 K, or a nearly equal one, so molecular elements are solids or lone molecules with no thermal energy. A phase whose cell had already been relaxed in DFT, for the crystal's stability, keeps that cell, and only its atoms move. A large or difficult phase's cell was relaxed in the machine-learned potential that the table names, and only its atoms in DFT.

VASP's last line for each phase is this, with the cell that it's for.

```
Sn2O4           1 F= -.83340218E+02 E0= -.83340218E+02  d E =-.624533E-23
B6Pb6O15        1 F= -.52200237E+03 E0= -.52200237E+03  d E =-.502024E-42
B8O14Pb2        1 F= -.31038186E+03 E0= -.31038186E+03  d E =-.135806E-15
B8O14Sn2        1 F= -.24590751E+03 E0= -.24590751E+03  d E =-.617418E-22
Sn4Pb8O16       1 F= -.68076591E+03 E0= -.68076591E+03  d E =-.865335E-41
Pb1             1 F= -.55903210E+02 E0= -.55900029E+02  d E =-.636284E-02
B12             1 F= -.87849406E+02 E0= -.87849406E+02  d E =-.232742E-17
O36Sn12B16      1 F= -.75541649E+03 E0= -.75541649E+03  d E =-.499426E-26
O2              1 F= -.11352063E+02 E0= -.11352063E+02  d E =-.307837E-23  mag=     2.0000
Sn2             1 F= -.48676828E+02 E0= -.48676575E+02  d E =-.505333E-03
```

A phase's energy is its E0 over its atoms, and its formation energy is that less the pure elements' in the same proportions. For the crystal that is −17.8204 − (0.1212 × (−24.3383) + 0.1818 × (−7.3208) + 0.1515 × (−55.9000) + 0.5455 × (−5.6760)) = −1.974 eV per atom.

| Phase | Space group | Energy (eV/atom) | Formation energy (eV/atom) | In the learned potential | Source | Wall time |
|---|---|---|---|---|---|---|
| SnO₂ | P4_2/mnm | −13.8900 | −1.993 | −1.961 | DFT | 2 min on 16 CPU cores, with the cell's relaxation |
| B₂Pb₂O₅ | P1 | −19.3334 | −2.131 | −2.034 | DFT | 9 min on 60 CPU cores, with the cell's relaxation |
| B₄PbO₇ | Pmn2_1 | −12.9326 | −2.523 | −2.490 | DFT | 14 min on 60 CPU cores, with the cell held |
| SnB₄O₇ | Pmn2_1 | −10.2461 | −2.467 | −2.479 | DFT | 8 min on 60 CPU cores, with the cell held |
| SnPb₂O₄ | P4_2/mbc | −24.3131 | −1.621 | −1.485 | DFT | 9 min on 60 CPU cores, with the cell's relaxation |
| Pb | Fm-3m | −55.9000 | 0.000 | 0.000 | DFT | 1 min on 16 CPU cores, with the cell's relaxation |
| B | R-3m | −7.3208 | 0.000 | 0.000 | DFT | 3 min on 16 CPU cores, with the cell's relaxation |
| Sn₃B₄O₉ | P2_1/c | −11.8034 | −2.217 | −2.227 | DFT, in PET-MAD's cell | 55 min on 60 CPU cores, with the cell held |
| O | a lone molecule | −5.6760 | 0.000 | 0.000 | DFT | 9 min on 16 CPU cores, with the cell held |
| Sn | Fd-3m | −24.3383 | 0.000 | 0.000 | DFT | 2 min on 16 CPU cores, with the cell's relaxation |
| Sn₄B₆Pb₅O₁₈ | P1 | −17.8204 | −1.974 |  | DFT |  |

With these settings the crystal lies 82 meV per atom above a mixture of SnO₂, B₄PbO₇, Pb and Sn, so no chemical potentials make it stable. A choice has to be made, and the one made here is to raise every other phase by those 82 meV per atom. The crystal then just touches that mixture, and the potentials can move only as far as the mixture's own can. This describes a metastable crystal that is kept from splitting, and a potential can exceed its pure element's by that much.

Writing Δμ for a potential less the pure element's, the crystal requires 0.1212 Δμ(Sn) + 0.1818 Δμ(B) + 0.1515 Δμ(Pb) + 0.5455 Δμ(O) = −1.974 eV. The region's corners are these, in eV.

| Δμ(Sn) | Δμ(B) | Δμ(Pb) | Δμ(O) | Phases that it touches |
|---|---|---|---|---|
| 0.08 | −2.26 | 0.08 | −2.91 | SnO₂, B₄PbO₇, Pb |

So the neighbouring phases leave the potentials no room, and there is only one condition, fixed by those rival phases.

### Choosing each defect's site

The small cell has 33 distinct sites, and the widest corners of the atoms' Voronoi cells give 8 distinct voids. Its vectors are (5.057, 0.021, 0.002), (2.379, 8.102, 0.031) and (2.423, 2.289, 12.891) Å.

| Site | Fractional coordinates | In the small cell | Nearest atom (Å) |
|---|---|---|---|
| Sn1 | 0.536 0.350 0.722 | 1 |  |
| Sn2 | 0.617 0.653 0.235 | 1 |  |
| Sn3 | 0.265 0.636 0.914 | 1 |  |
| Sn4 | 0.940 0.653 0.577 | 1 |  |
| B1 | 0.430 0.786 0.453 | 1 |  |
| B2 | 0.684 0.208 0.522 | 1 |  |
| B3 | 0.102 0.797 0.123 | 1 |  |
| B4 | 0.364 0.185 0.190 | 1 |  |
| B5 | 0.761 0.785 0.789 | 1 |  |
| B6 | 0.058 0.192 0.853 | 1 |  |
| Pb1 | 0.579 0.001 0.980 | 1 |  |
| Pb2 | 0.199 0.354 0.386 | 1 |  |
| Pb3 | 0.233 0.997 0.654 | 1 |  |
| Pb4 | 0.851 0.351 0.054 | 1 |  |
| Pb5 | 0.909 0.002 0.323 | 1 |  |
| O1 | 0.391 0.752 0.362 | 1 |  |
| O2 | 0.771 0.197 0.617 | 1 |  |
| O3 | 0.894 0.802 0.206 | 1 |  |
| O4 | 0.351 0.824 0.134 | 1 |  |
| O5 | 0.790 0.216 0.835 | 1 |  |
| O6 | 0.275 0.188 0.774 | 1 |  |
| O7 | 0.052 0.767 0.032 | 1 |  |
| O8 | 0.444 0.158 0.288 | 1 |  |
| O9 | 0.014 0.795 0.808 | 1 |  |
| O10 | 0.551 0.778 0.871 | 1 |  |
| O11 | 0.416 0.202 0.521 | 1 |  |
| O12 | 0.859 0.222 0.432 | 1 |  |
| O13 | 0.715 0.792 0.690 | 1 |  |
| O14 | 0.109 0.163 0.955 | 1 |  |
| O15 | 0.680 0.803 0.469 | 1 |  |
| O16 | 0.203 0.813 0.529 | 1 |  |
| O17 | 0.086 0.211 0.185 | 1 |  |
| O18 | 0.556 0.185 0.103 | 1 |  |
| void 1 | 0.387 0.491 0.151 | 1 | 2.56 |
| void 2 | 0.149 0.491 0.200 | 1 | 2.52 |
| void 3 | 0.000 0.491 0.758 | 1 | 2.52 |
| void 4 | 0.949 0.490 0.872 | 1 | 2.48 |
| void 5 | 0.434 0.498 0.546 | 1 | 2.47 |
| void 6 | 0.736 0.498 0.487 | 1 | 2.47 |
| void 7 | 0.217 0.464 0.086 | 1 | 2.44 |
| void 8 | 0.365 0.651 0.688 | 1 | 2.4 |

Every vacancy, interstitial and antisite was first relaxed, shaken and neutral, in the potential PET-MAD, with the far atoms held, and the lowest site of each kind went on to DFT. Cations and anions were put on one another's sites only where their electronegativities are close. Such a potential knows no charge states, so a charged defect may prefer another site. The table gives the energy that it returned for each, in eV, with a star where the relaxation hadn't ended. The perfect supercell's was −728.188.

| Defect | Sites | Chosen |
|---|---|---|
| Sn vacancy | Sn1 −720.063; Sn2 −720.313*; Sn3 −720.180; Sn4 −720.282 | Sn2 |
| Sn interstitial | void 1 −729.779; void 2 −729.888; void 3 −729.781; void 4 −729.760; void 5 −729.738*; void 6 −729.830; void 7 −729.896; void 8 −729.666 | void 7 |
| Sn-on-B antisite | B1 −720.877; B2 −720.208*; B3 −720.930; B4 −720.874*; B5 −720.513*; B6 −720.907 | B3 |
| Sn-on-Pb antisite | Pb1 −727.964; Pb2 −728.772; Pb3 −727.898; Pb4 −728.813; Pb5 −727.985 | Pb4 |
| B vacancy | B1 −712.641; B2 −714.012*; B3 −712.889; B4 −712.232*; B5 −713.056*; B6 −713.022* | B2 |
| B interstitial | void 1 −731.765*; void 2 −732.424; void 3 −732.644*; void 4 −732.563*; void 5 −732.614*; void 6 −732.497*; void 7 −732.701; void 8 −731.041 | void 7 |
| B-on-Sn antisite | Sn1 −732.938; Sn2 −732.954; Sn3 −732.948; Sn4 −732.883 | Sn2 |
| B-on-Pb antisite | Pb1 −725.059*; Pb2 −731.031*; Pb3 −731.475; Pb4 −733.526; Pb5 −731.809 | Pb4 |
| Pb vacancy | Pb1 −720.278; Pb2 −720.641*; Pb3 −720.309; Pb4 −720.690; Pb5 −720.158 | Pb4 |
| Pb interstitial | void 1 −729.568; void 2 −729.562; void 3 −729.624; void 4 −729.650; void 5 −729.562; void 6 −729.588; void 7 −729.545; void 8 −729.620 | void 4 |
| Pb-on-Sn antisite | Sn1 −727.512; Sn2 −727.472; Sn3 −727.435; Sn4 −727.504 | Sn1 |
| Pb-on-B antisite | B1 −719.339; B2 −718.811; B3 −719.674; B4 −719.453; B5 −719.386*; B6 −719.757 | B6 |
| O vacancy | O1 −717.645; O2 −717.932; O3 −717.592; O4 −717.369; O5 −717.810; O6 −717.784; O7 −717.646; O8 −718.249; O9 −717.529; O10 −717.556; O11 −718.038; O12 −718.016; O13 −717.383; O14 −717.982; O15 −717.544; O16 −717.720; O17 −718.233; O18 −718.147 | O8 |
| O interstitial | void 1 −735.187; void 2 −735.188*; void 3 −734.929*; void 4 −735.126; void 5 −734.987; void 6 −735.000; void 7 −735.131; void 8 −735.022 | void 2 |

Together these 95 relaxations took 6 min of wall time on 60 CPU cores.

### How a charged supercell is read

A charged supercell has a neutralising background, and its charge meets its own images. The correction is that of Kumagai and Oba: the energy of a point charge's lattice in the permittivity above is taken away, and so is q times the constant by which the potential at the far atoms differs from that point charge's. The scatter about that constant, to which strain, shifted layers and any carrier held far from the defect also add, goes into the error bar. One thing is added to their method. A host atom whose potential misses the far atoms' median by over 1.5 V, and five times their median miss, has usually changed its charge or its bonds. So it and its nearest neighbours aren't counted among the far atoms.

Each defect's orbitals are measured from the perfect supercell's highest filled level, 3.310 eV, after aligning the two cells' mean potentials. Those well inside its gap, which ends at 2.25 eV on this scale, are listed, with the last filled and first empty ones. That highest level isn't E_v, since the supercell's one k-point misses the true band edges. In the same functional those lie at 0.11 and 2.26 eV on this scale. Atoms are numbered as in each supercell.

An orbital spans 1/Σw² atoms, where w are its shares in the atoms' spheres. The perfect supercell's highest filled and lowest empty orbitals span 39.5 and 46.4. A carrier counts as gone to a band if its orbital spans over 40% as many atoms as that band's, and lies no more than 0.35 eV into the gap from it. If the orbital closely resembles the band's own, twice that depth is allowed. An orbital that spans at most 12 atoms, and is centred within 3.2 Å of the defect, always counts as the defect's own. So does one that is mostly on a single ion, or whose band's edge is itself a level of single ions.

### The defects, one by one

Each energy's error bar adds these in quadrature, in this order: its change with the second sampling of k, the charge times the scatter of the far atoms' potentials, and the energy that the optimiser still expected to gain, or that of the last three steps where a large force was left. The sum goes up to the next 0.01 eV, unless it's within 0.003 eV of the one below, and is never under 0.01 eV. In VASP's lines F is the free energy and E0 the energy without smearing, which is the one used, and the count of steps starts again whenever the program did. Each defect's first charges were guessed from its ions' nominal charges or valence electrons, and go up to three steps towards neutral or just past it. The cheaper defects at least got a further charge where the last had a half-filled level or lost a carrier to a band, and some a second start where two charges had relaxed to different structures. Where a cation can lose or gain a lone pair, a charge two away from the nominal one was also started that way, though its carriers may have ended elsewhere, as its orbitals show. A transition level's error bar is found in the same way, from the difference of its two states' changes with k and from their other parts, over the change of charge.

The nominal charges, +2 for Sn, +3 for B, +2 for Pb and −2 for O, balance the formula and choose the charges and dopants that are tried. They needn't be the ions' real ones.

#### The Sn vacancy, on site Sn2

##### Charge 0, started with one Pb oxidised by two

VASP printed this energy after each step of the relaxation, in eV, and then these last iterations.

```
   1 F= -.17208432E+04 E0= -.17208432E+04  d E =-.279245E-11
   1 F= -.17262999E+04 E0= -.17262999E+04  d E =-.172630E+04
   2 F= -.17311539E+04 E0= -.17311514E+04  d E =-.173115E+04
   3 F= -.17327623E+04 E0= -.17327553E+04  d E =-.173276E+04
   4 F= -.17336549E+04 E0= -.17336549E+04  d E =-.173365E+04
   5 F= -.17340307E+04 E0= -.17340307E+04  d E =-.173403E+04
   6 F= -.17343446E+04 E0= -.17343446E+04  d E =-.173434E+04
   7 F= -.17348129E+04 E0= -.17348129E+04  d E =-.173481E+04
   8 F= -.17326159E+04 E0= -.17326159E+04  d E =-.173262E+04
   9 F= -.17352302E+04 E0= -.17352302E+04  d E =-.173523E+04
  10 F= -.17352959E+04 E0= -.17352959E+04  d E =-.173530E+04
  11 F= -.17354356E+04 E0= -.17354356E+04  d E =-.173544E+04
  12 F= -.17341980E+04 E0= -.17341980E+04  d E =-.173420E+04
  13 F= -.17358140E+04 E0= -.17358140E+04  d E =-.173581E+04
  14 F= -.17352133E+04 E0= -.17352133E+04  d E =-.173521E+04
  15 F= -.17361023E+04 E0= -.17361023E+04  d E =-.173610E+04
  16 F= -.17358119E+04 E0= -.17358119E+04  d E =-.173581E+04
  17 F= -.17362116E+04 E0= -.17362116E+04  d E =-.173621E+04
  18 F= -.17359353E+04 E0= -.17359353E+04  d E =-.173594E+04
  19 F= -.17363089E+04 E0= -.17363089E+04  d E =-.173631E+04
  20 F= -.17361497E+04 E0= -.17361497E+04  d E =-.173615E+04
  21 F= -.17363271E+04 E0= -.17363271E+04  d E =-.173633E+04
  22 F= -.17362423E+04 E0= -.17362423E+04  d E =-.173624E+04
  23 F= -.17364100E+04 E0= -.17364100E+04  d E =-.173641E+04
  24 F= -.17363964E+04 E0= -.17363964E+04  d E =-.173640E+04
  25 F= -.17361427E+04 E0= -.17361427E+04  d E =-.173614E+04
  26 F= -.17364508E+04 E0= -.17364508E+04  d E =-.173645E+04
  27 F= -.17361696E+04 E0= -.17361696E+04  d E =-.173617E+04
  28 F= -.17364630E+04 E0= -.17364630E+04  d E =-.173646E+04
  29 F= -.17363292E+04 E0= -.17363292E+04  d E =-.173633E+04
  30 F= -.17364971E+04 E0= -.17364971E+04  d E =-.173650E+04
  31 F= -.17363973E+04 E0= -.17363973E+04  d E =-.173640E+04
  32 F= -.17365162E+04 E0= -.17365162E+04  d E =-.173652E+04
  33 F= -.17364854E+04 E0= -.17364854E+04  d E =-.173649E+04
  34 F= -.17365280E+04 E0= -.17365280E+04  d E =-.173653E+04
  35 F= -.17365212E+04 E0= -.17365212E+04  d E =-.173652E+04
  36 F= -.17364872E+04 E0= -.17364872E+04  d E =-.173649E+04
  37 F= -.17365322E+04 E0= -.17365322E+04  d E =-.173653E+04
  38 F= -.17365155E+04 E0= -.17365155E+04  d E =-.173652E+04
  39 F= -.17364930E+04 E0= -.17364930E+04  d E =-.173649E+04
  40 F= -.17365374E+04 E0= -.17365374E+04  d E =-.173654E+04
  41 F= -.17365250E+04 E0= -.17365250E+04  d E =-.173652E+04
  42 F= -.17364872E+04 E0= -.17364872E+04  d E =-.173649E+04
  43 F= -.17365437E+04 E0= -.17365437E+04  d E =-.173654E+04
  44 F= -.17364651E+04 E0= -.17364651E+04  d E =-.173647E+04
  45 F= -.17365524E+04 E0= -.17365524E+04  d E =-.173655E+04
  46 F= -.17365366E+04 E0= -.17365366E+04  d E =-.173654E+04
  47 F= -.17365240E+04 E0= -.17365240E+04  d E =-.173652E+04
  48 F= -.17364647E+04 E0= -.17364647E+04  d E =-.173646E+04
  49 F= -.17365479E+04 E0= -.17365479E+04  d E =-.173655E+04
  50 F= -.17365261E+04 E0= -.17365261E+04  d E =-.173653E+04
  51 F= -.17365546E+04 E0= -.17365546E+04  d E =-.173655E+04
  52 F= -.17365161E+04 E0= -.17365161E+04  d E =-.173652E+04
   1 F= -.17365546E+04 E0= -.17365546E+04  d E =-.118345E-34

       N       E                     dE             d eps       ncg     rms          rms(c)
...
DAV:   7    -0.173655541375E+04    0.45442E-02   -0.27277E-02  1016   0.550E-01    0.360E-01
DAV:   8    -0.173655498127E+04    0.43247E-03   -0.36586E-02  1112   0.701E-01    0.209E-01
DAV:   9    -0.173655527111E+04   -0.28984E-03   -0.10063E-02   840   0.252E-01    0.237E-01
DAV:  10    -0.173655459962E+04    0.67149E-03   -0.53725E-03   768   0.165E-01    0.929E-02
DAV:  11    -0.173655459672E+04    0.28962E-05   -0.23911E-03   880   0.119E-01    0.428E-02
DAV:  12    -0.173655457045E+04    0.26271E-04   -0.30440E-04   464   0.850E-02
   1 F= -.17365546E+04 E0= -.17365546E+04  d E =-.118345E-34

  free  energy   TOTEN  =     -1736.55457045 eV
  energy  without entropy=    -1736.55457045  energy(sigma->0) =    -1736.55457045
```

It has 2 holes more than the nominal charges would give. It started from the atoms of charge −2, with that cation's neighbours drawn in. In 54 steps F fell by 15.71 eV, E0 ended at −1736.5546 eV, and the largest force ended at 0.257 eV/Å. Its electrons are even in number, and this run had no unpaired spins. The relaxation and the second sampling of k took 120 min of wall time on 16 CPU cores.

Its atoms are B 1 to 18, O 19 to 72, Sn 73 to 83 and Pb 84 to 98. These are the relaxed atoms nearest to the defect, and any others that moved far.

| Atom | From the defect (Å) | Offset x, y, z (Å) | Moved (Å) |
|---|---|---|---|
| O58 | 2.61 | −1.45 1.78 −1.25 | 0.67 |
| O57 | 2.68 | 1.65 1.90 −0.91 | 0.92 |
| B3 | 3.20 | 2.51 1.13 −1.62 | 0.26 |
| B15 | 3.25 | −2.64 1.20 −1.46 | 0.32 |
| O25 | 3.34 | 2.00 0.38 −2.65 | 0.10 |
| Pb97 | 3.63 | 0.06 −2.85 −2.24 | 0.13 |
| Pb95 | 3.65 | −2.41 −1.98 1.89 | 0.10 |
| O69 | 3.69 | 0.77 1.28 3.37 | 0.74 |
| Pb89 | 3.69 | 0.05 2.27 −2.92 | 0.37 |
| O39 | 3.83 | −3.58 1.31 −0.42 | 0.27 |
| Pb85 | 3.91 | 2.66 −2.14 1.90 | 0.09 |
| Pb93 | 3.91 | 2.33 2.98 1.00 | 0.24 |
| Pb88 | 3.95 | −2.37 3.02 0.94 | 0.27 |
| B13 | 3.97 | −0.50 1.15 3.76 | 1.13 |
| O55 | 4.06 | −1.21 −0.07 3.88 | 2.63 |
| B10 | 4.56 | −0.18 4.51 −0.64 | 0.32 |
| O70 | 4.90 | −1.32 2.22 4.17 | 0.56 |
| O54 | 4.91 | 0.45 4.53 −1.84 | 0.56 |
| O51 | 4.98 | −3.86 1.13 2.94 | 0.62 |
| Sn80 | 5.52 | −2.88 0.86 4.63 | 0.37 |
| O50 | 5.68 | −1.83 3.81 −3.80 | 0.43 |
| B12 | 6.78 | −2.28 3.86 −5.08 | 0.45 |
| O49 | 7.35 | −3.45 2.03 6.16 | 0.48 |
| O43 | 7.44 | 6.99 0.17 −2.54 | 0.36 |

These pairs are much closer than any of their kind in the perfect crystal: Sn–B at 2.55 Å.

VASP's levels round the last filled one were these, in eV.

```
 k-point     1 :       0.2300   -0.2300   -0.2080
  band No.  band energies     occupation
    366       2.3777      2.00000
    367       2.4049      2.00000
    368       2.5135      2.00000
    369       2.6118      2.00000
    370       2.7227      2.00000
    371       2.9761      2.00000
    372       4.2863      0.00000
    373       5.4853      0.00000
    374       5.6599      0.00000
    375       6.0183      0.00000
    376       6.1770      0.00000
    377       6.2624      0.00000
```

The mean potential at the atoms differs from the perfect cell's so that +0.233 eV is added to each, and the perfect cell's highest filled level, 3.310 eV, is taken away. The shares are from VASP's projections on the atoms.

| Band | Level (eV) | Filling | Atoms spanned | Largest shares |
|---|---|---|---|---|
| 371 | −0.10 | 1.00 | 23.4 | Sn73 13%, Sn83 9%, Sn75 8% |
| 372 | 1.21 | 0.00 | 6.4 | Sn80 30%, Sn77 20%, O55 11% |

E_defect − E_perfect = −1736.5546 − (−1764.2597) = 27.705 eV.

With the second sampling of k the same atoms gave this.

```
   1 F= -.17365009E+04 E0= -.17365009E+04  d E =-.634462E-12
```

There the difference is −1736.5009 − (−1764.1724) = 27.671 eV. The error bar is √(0.034² + 0.006²), which is rounded to 0.04 eV.

Against the pure elements, with E_F = 0, E_f = 27.705 + (−24.338) = 3.37 ± 0.04 eV. It becomes 3.37 + (0.08) = 3.45 eV when fixed by the rival phases.

Another start ended at nearly the same energy, in 113 min of wall time on 16 CPU cores.

```
1 F= -.17365475E+04 E0= -.17365475E+04  d E =-.677642E-11  mag=     0.0000
```

##### Charge −1

VASP printed this energy after each step of the relaxation, in eV, and then these last iterations.

```
   1 F= -.17301128E+04 E0= -.17301128E+04  d E =-.311717E-05  mag=     1.0006
   1 F= -.17312615E+04 E0= -.17312615E+04  d E =-.173126E+04  mag=     0.9972
   2 F= -.17306553E+04 E0= -.17306553E+04  d E =-.173066E+04  mag=     0.9986
   3 F= -.17316521E+04 E0= -.17316521E+04  d E =-.173165E+04  mag=     1.0011
   4 F= -.17316082E+04 E0= -.17316081E+04  d E =-.173161E+04  mag=     1.0007
   5 F= -.17318778E+04 E0= -.17318778E+04  d E =-.173188E+04  mag=     0.9992
   6 F= -.17321006E+04 E0= -.17321006E+04  d E =-.173210E+04  mag=     0.9995
   7 F= -.17311939E+04 E0= -.17311939E+04  d E =-.173119E+04  mag=     1.0001
   8 F= -.17321443E+04 E0= -.17321442E+04  d E =-.173214E+04  mag=     0.9999
   9 F= -.17319195E+04 E0= -.17319195E+04  d E =-.173192E+04  mag=     1.0000
  10 F= -.17322431E+04 E0= -.17322431E+04  d E =-.173224E+04  mag=     0.9999
  11 F= -.17322987E+04 E0= -.17322987E+04  d E =-.173230E+04  mag=     1.0001
  12 F= -.17320323E+04 E0= -.17320323E+04  d E =-.173203E+04  mag=     0.9999
  13 F= -.17322951E+04 E0= -.17322951E+04  d E =-.173230E+04  mag=     1.0000
  14 F= -.17320615E+04 E0= -.17320615E+04  d E =-.173206E+04  mag=     0.9999
  15 F= -.17323825E+04 E0= -.17323825E+04  d E =-.173238E+04  mag=     1.0000
  16 F= -.17322914E+04 E0= -.17322914E+04  d E =-.173229E+04  mag=     1.0000
  17 F= -.17324209E+04 E0= -.17324209E+04  d E =-.173242E+04  mag=     1.0000
  18 F= -.17324289E+04 E0= -.17324289E+04  d E =-.173243E+04  mag=     1.0000
  19 F= -.17323482E+04 E0= -.17323482E+04  d E =-.173235E+04  mag=     1.0000
  20 F= -.17324505E+04 E0= -.17324505E+04  d E =-.173245E+04  mag=     1.0000
  21 F= -.17324254E+04 E0= -.17324254E+04  d E =-.173243E+04  mag=     1.0000
  22 F= -.17324636E+04 E0= -.17324636E+04  d E =-.173246E+04  mag=     1.0000
  23 F= -.17324735E+04 E0= -.17324735E+04  d E =-.173247E+04  mag=     1.0000
  24 F= -.17324630E+04 E0= -.17324630E+04  d E =-.173246E+04  mag=     1.0000
  25 F= -.17324697E+04 E0= -.17324697E+04  d E =-.173247E+04  mag=     1.0000
  26 F= -.17324520E+04 E0= -.17324520E+04  d E =-.173245E+04  mag=     1.0000
  27 F= -.17324487E+04 E0= -.17324487E+04  d E =-.173245E+04  mag=     1.0000
  28 F= -.17323113E+04 E0= -.17323113E+04  d E =-.173231E+04  mag=     1.0000
  29 F= -.17325397E+04 E0= -.17325397E+04  d E =-.173254E+04  mag=     1.0000
  30 F= -.17325998E+04 E0= -.17325998E+04  d E =-.173260E+04  mag=     1.0000
  31 F= -.17326422E+04 E0= -.17326422E+04  d E =-.173264E+04  mag=     1.0000
  32 F= -.17322817E+04 E0= -.17322817E+04  d E =-.173228E+04  mag=     1.0000
  33 F= -.17327179E+04 E0= -.17327179E+04  d E =-.173272E+04  mag=     1.0000
  34 F= -.17324541E+04 E0= -.17324541E+04  d E =-.173245E+04  mag=     1.0000
  35 F= -.17327799E+04 E0= -.17327799E+04  d E =-.173278E+04  mag=     1.0000
  36 F= -.17325890E+04 E0= -.17325890E+04  d E =-.173259E+04  mag=     1.0000
  37 F= -.17328204E+04 E0= -.17328204E+04  d E =-.173282E+04  mag=     1.0000
  38 F= -.17328469E+04 E0= -.17328469E+04  d E =-.173285E+04  mag=     1.0000
  39 F= -.17327439E+04 E0= -.17327439E+04  d E =-.173274E+04  mag=     1.0000
  40 F= -.17328676E+04 E0= -.17328676E+04  d E =-.173287E+04  mag=     1.0000
  41 F= -.17328768E+04 E0= -.17328768E+04  d E =-.173288E+04  mag=     1.0000
  42 F= -.17328136E+04 E0= -.17328136E+04  d E =-.173281E+04  mag=     1.0000
  43 F= -.17329035E+04 E0= -.17329035E+04  d E =-.173290E+04  mag=     1.0000
  44 F= -.17328688E+04 E0= -.17328688E+04  d E =-.173287E+04  mag=     1.0000
  45 F= -.17329208E+04 E0= -.17329208E+04  d E =-.173292E+04  mag=     1.0000
  46 F= -.17329243E+04 E0= -.17329243E+04  d E =-.173292E+04  mag=     1.0000
  47 F= -.17328941E+04 E0= -.17328941E+04  d E =-.173289E+04  mag=     1.0000
  48 F= -.17329370E+04 E0= -.17329370E+04  d E =-.173294E+04  mag=     1.0000
  49 F= -.17329141E+04 E0= -.17329141E+04  d E =-.173291E+04  mag=     1.0000
  50 F= -.17329459E+04 E0= -.17329459E+04  d E =-.173295E+04  mag=     1.0000
  51 F= -.17329203E+04 E0= -.17329203E+04  d E =-.173292E+04  mag=     1.0000
  52 F= -.17329527E+04 E0= -.17329527E+04  d E =-.173295E+04  mag=     1.0000
  53 F= -.17329526E+04 E0= -.17329526E+04  d E =-.173295E+04  mag=     1.0000
  54 F= -.17329434E+04 E0= -.17329434E+04  d E =-.173294E+04  mag=     1.0000
  55 F= -.17329443E+04 E0= -.17329443E+04  d E =-.173294E+04  mag=     1.0000
  56 F= -.17328860E+04 E0= -.17328860E+04  d E =-.173289E+04  mag=     1.0000
  57 F= -.17329561E+04 E0= -.17329561E+04  d E =-.173296E+04  mag=     1.0000
  58 F= -.17329312E+04 E0= -.17329312E+04  d E =-.173293E+04  mag=     1.0000
  59 F= -.17329636E+04 E0= -.17329636E+04  d E =-.173296E+04  mag=     1.0000
   1 F= -.17329636E+04 E0= -.17329636E+04  d E =-.134288E-28  mag=     1.0000

       N       E                     dE             d eps       ncg     rms          rms(c)
DAV:   1    -0.173296361293E+04   -0.17330E+04   -0.34603E-04   952   0.152E-01    0.179E-02
DAV:   2    -0.173296362510E+04   -0.12163E-04   -0.24638E-04   816   0.561E-02    0.204E-02
DAV:   3    -0.173296362534E+04   -0.24027E-06   -0.57861E-05   816   0.235E-02    0.195E-02
DAV:   4    -0.173296361074E+04    0.14603E-04   -0.20747E-05   816   0.428E-02
   1 F= -.17329636E+04 E0= -.17329636E+04  d E =-.134288E-28  mag=     1.0000

  free  energy   TOTEN  =     -1732.96361074 eV
  energy  without entropy=    -1732.96361074  energy(sigma->0) =    -1732.96361074
```

It has 1 hole more than the nominal charges would give. It started from the perfect crystal's positions, with the bonds round one or two ions bent to hold the extra charge, slightly shaken. In 61 steps F fell by 2.85 eV, E0 ended at −1732.9636 eV, and the largest force ended at 0.143 eV/Å. The relaxation hadn't ended, with about 0.07 eV still to gain, so the energy is an upper bound. The cell's moment is 1.00 μB. The relaxation and the second sampling of k took 141 min of wall time on 16 CPU cores.

Its atoms are B 1 to 18, O 19 to 72, Sn 73 to 83 and Pb 84 to 98. These are the relaxed atoms nearest to the defect, and any others that moved far or hold much spin, with the moments that VASP found in their spheres.

| Atom | From the defect (Å) | Offset x, y, z (Å) | Moved (Å) | Moment (μB) |
|---|---|---|---|---|
| O58 | 2.47 | −1.40 1.62 −1.22 | 0.54 | 0.00 |
| O57 | 2.68 | 1.66 1.89 −0.90 | 0.93 | 0.00 |
| B15 | 3.18 | −2.62 1.09 −1.45 | 0.23 | 0.00 |
| B3 | 3.22 | 2.54 1.15 −1.61 | 0.30 | 0.00 |
| O25 | 3.39 | 2.06 0.39 −2.66 | 0.09 | 0.00 |
| O55 | 3.40 | −0.95 −0.01 3.26 | 2.01 | 0.12 |
| O69 | 3.62 | 1.03 1.44 3.16 | 0.37 | 0.01 |
| Pb95 | 3.63 | −2.38 −2.03 1.86 | 0.11 | 0.00 |
| Pb89 | 3.64 | 0.04 2.20 −2.90 | 0.38 | 0.00 |
| B13 | 3.65 | −0.28 1.19 3.44 | 0.76 | 0.00 |
| Pb97 | 3.67 | 0.05 −2.89 −2.27 | 0.09 | 0.00 |
| O39 | 3.82 | −3.57 1.26 −0.43 | 0.26 | 0.00 |
| Pb88 | 3.90 | −2.40 2.92 0.98 | 0.23 | 0.00 |
| Pb85 | 3.92 | 2.62 −2.19 1.92 | 0.09 | 0.00 |
| O70 | 4.73 | −1.08 2.15 4.07 | 0.37 | 0.01 |
| O54 | 4.85 | 0.43 4.47 −1.83 | 0.54 | 0.00 |
| O51 | 4.96 | −3.75 1.28 2.97 | 0.44 | 0.03 |
| Sn80 | 5.29 | −2.58 0.76 4.56 | 0.15 | 0.23 |
| O42 | 7.28 | −1.60 3.74 −6.05 | 0.51 | 0.04 |
| Sn77 | 7.97 | −4.81 −1.29 6.22 | 0.22 | 0.10 |

VASP's levels round the last filled one were these, in eV.

```
 spin component 1
 k-point     1 :       0.2300   -0.2300   -0.2080
  band No.  band energies     occupation
    367       2.3633      1.00000
    368       2.4539      1.00000
    369       2.5662      1.00000
    370       2.6773      1.00000
    371       2.8322      1.00000
    372       3.2700      1.00000
    373       5.4552      0.00000
    374       5.5717      0.00000
    375       5.9807      0.00000
    376       6.1564      0.00000
    377       6.2812      0.00000
    378       6.3531      0.00000
 spin component 2
 k-point     1 :       0.2300   -0.2300   -0.2080
  band No.  band energies     occupation
    366       2.3418      1.00000
    367       2.3859      1.00000
    368       2.4731      1.00000
    369       2.5879      1.00000
    370       2.6939      1.00000
    371       2.9242      1.00000
    372       3.8635      0.00000
    373       5.4815      0.00000
    374       5.5846      0.00000
    375       5.9962      0.00000
    376       6.1776      0.00000
    377       6.2928      0.00000
```

The mean potential at the atoms differs from the perfect cell's so that +0.210 eV is added to each, and the perfect cell's highest filled level, 3.310 eV, is taken away. The shares are from VASP's projections on the atoms.

| Spin | Band | Level (eV) | Filling | Atoms spanned | Largest shares |
|---|---|---|---|---|---|
| up | 372 | 0.17 | 1.00 | 15.7 | Sn80 17%, Sn77 13%, O55 7% |
| up | 373 | 2.35 | 0.00 | 41.5 | Pb87 5%, Sn75 4%, Sn79 4% |
| down | 371 | −0.18 | 1.00 | 26 | Sn73 13%, Sn83 9%, Sn75 6% |
| down | 372 | 0.76 | 0.00 | 7.2 | Sn80 30%, Sn77 14%, O55 12% |

VASP's potentials at the atoms were these, in eV.

```
       1 -30.9627       2 -30.7343       3 -30.4590       4 -30.7540       5 -31.0420
       6 -31.0154       7 -30.9373       8 -30.6659       9 -30.9730      10 -30.7113
      11 -31.0098      12 -30.7539      13 -30.6226      14 -30.7203      15 -30.4991
      16 -30.7227      17 -30.8596      18 -30.9210      19 -75.3399      20 -75.4347
      21 -75.5300      22 -75.3324      23 -75.4075      24 -75.5084      25 -75.0571
      26 -75.3066      27 -75.3312      28 -75.5038      29 -75.3040      30 -75.0769
      31 -75.5710      32 -75.4603      33 -75.4714      34 -75.4534      35 -75.3029
      36 -75.2055      37 -75.3331      38 -75.4275      39 -75.3992      40 -75.4386
      41 -75.4105      42 -75.3213      43 -75.4558      44 -75.3020      45 -75.5054
      46 -75.5533      47 -75.2317      48 -74.8475      49 -75.5469      50 -74.9573
      51 -75.5296      52 -75.4616      53 -75.3274      54 -75.1745      55 -74.8695
      56 -75.4455      57 -74.4086      58 -74.4419      59 -75.4721      60 -75.4695
      61 -75.2562      62 -75.1242      63 -75.4342      64 -75.3220      65 -75.1499
      66 -75.1805      67 -75.3652      68 -75.3763      69 -75.0844      70 -75.3725
      71 -75.3037      72 -75.2783      73-108.3719      74-108.3240      75-108.2883
      76-108.4819      77-108.5345      78-108.3226      79-108.4441      80-108.7713
      81-108.4037      82-108.3368      83-108.3001      84 -99.2500      85 -99.4805
      86 -99.2274      87 -99.3658      88 -99.1623      89 -98.7220      90 -99.3900
      91 -99.2103      92 -99.4655      93 -98.9127      94 -99.2663      95 -99.2301
      96 -99.0656      97 -99.5412      98 -99.0275
```

The point-charge model gives +0.125 eV for the images. Beyond 5.51 Å the 54 far atoms' potentials differ from the model's by +0.237 V, with a scatter of 0.084 V. So E_corr = 0.125 − (−1)(0.237) = +0.362 eV.

E_defect − E_perfect = −1732.9636 − (−1764.2597) = 31.296 eV.

With the second sampling of k the same atoms gave this.

```
   1 F= -.17328942E+04 E0= -.17328942E+04  d E =-.152523E-26  mag=     1.0000
```

There the difference is −1732.8942 − (−1764.1724) = 31.278 eV. The error bar is √(0.018² + 0.084² + 0.071²), which is rounded to 0.11 eV.

Against the pure elements, with E_F = 0, E_f = 31.296 + (0.362) + (−24.338) + (−1)(3.124) = 4.20 ± 0.11 eV. It becomes 4.20 + (0.08) = 4.28 eV when fixed by the rival phases.

##### Charge −2

VASP printed this energy after each step of the relaxation, in eV, and then these last iterations.

```
   1 F= -.17267680E+04 E0= -.17267680E+04  d E =-.136273E-24
   1 F= -.17283886E+04 E0= -.17283886E+04  d E =-.172839E+04
   2 F= -.17279809E+04 E0= -.17279809E+04  d E =-.172798E+04
   3 F= -.17287411E+04 E0= -.17287411E+04  d E =-.172874E+04
   4 F= -.17285481E+04 E0= -.17285481E+04  d E =-.172855E+04
   5 F= -.17289270E+04 E0= -.17289270E+04  d E =-.172893E+04
   6 F= -.17290598E+04 E0= -.17290598E+04  d E =-.172906E+04
   7 F= -.17283547E+04 E0= -.17283547E+04  d E =-.172835E+04
   8 F= -.17291373E+04 E0= -.17291373E+04  d E =-.172914E+04
   9 F= -.17289294E+04 E0= -.17289294E+04  d E =-.172893E+04
  10 F= -.17292036E+04 E0= -.17292036E+04  d E =-.172920E+04
  11 F= -.17292331E+04 E0= -.17292331E+04  d E =-.172923E+04
  12 F= -.17290570E+04 E0= -.17290570E+04  d E =-.172906E+04
  13 F= -.17292758E+04 E0= -.17292758E+04  d E =-.172928E+04
  14 F= -.17290881E+04 E0= -.17290881E+04  d E =-.172909E+04
  15 F= -.17293125E+04 E0= -.17293125E+04  d E =-.172931E+04
  16 F= -.17293276E+04 E0= -.17293276E+04  d E =-.172933E+04
  17 F= -.17292397E+04 E0= -.17292397E+04  d E =-.172924E+04
  18 F= -.17293430E+04 E0= -.17293430E+04  d E =-.172934E+04
  19 F= -.17292600E+04 E0= -.17292600E+04  d E =-.172926E+04
  20 F= -.17293621E+04 E0= -.17293621E+04  d E =-.172936E+04
  21 F= -.17293694E+04 E0= -.17293694E+04  d E =-.172937E+04
  22 F= -.17293263E+04 E0= -.17293263E+04  d E =-.172933E+04
  23 F= -.17293780E+04 E0= -.17293780E+04  d E =-.172938E+04
  24 F= -.17293764E+04 E0= -.17293764E+04  d E =-.172938E+04
  25 F= -.17293612E+04 E0= -.17293612E+04  d E =-.172936E+04
  26 F= -.17293469E+04 E0= -.17293469E+04  d E =-.172935E+04
  27 F= -.17292828E+04 E0= -.17292828E+04  d E =-.172928E+04
  28 F= -.17293769E+04 E0= -.17293769E+04  d E =-.172938E+04
  29 F= -.17293858E+04 E0= -.17293858E+04  d E =-.172939E+04
  30 F= -.17293432E+04 E0= -.17293432E+04  d E =-.172934E+04
  31 F= -.17293979E+04 E0= -.17293979E+04  d E =-.172940E+04
  32 F= -.17293856E+04 E0= -.17293856E+04  d E =-.172939E+04
  33 F= -.17293750E+04 E0= -.17293750E+04  d E =-.172938E+04
  34 F= -.17293263E+04 E0= -.17293263E+04  d E =-.172933E+04
  35 F= -.17293996E+04 E0= -.17293996E+04  d E =-.172940E+04
  36 F= -.17294033E+04 E0= -.17294033E+04  d E =-.172940E+04
  37 F= -.17293692E+04 E0= -.17293692E+04  d E =-.172937E+04
  38 F= -.17294158E+04 E0= -.17294158E+04  d E =-.172942E+04
  39 F= -.17294202E+04 E0= -.17294202E+04  d E =-.172942E+04
  40 F= -.17293905E+04 E0= -.17293905E+04  d E =-.172939E+04
  41 F= -.17294312E+04 E0= -.17294312E+04  d E =-.172943E+04
  42 F= -.17294400E+04 E0= -.17294400E+04  d E =-.172944E+04
  43 F= -.17294266E+04 E0= -.17294266E+04  d E =-.172943E+04
  44 F= -.17294389E+04 E0= -.17294389E+04  d E =-.172944E+04
  45 F= -.17293571E+04 E0= -.17293571E+04  d E =-.172936E+04
  46 F= -.17294382E+04 E0= -.17294382E+04  d E =-.172944E+04
  47 F= -.17293948E+04 E0= -.17293948E+04  d E =-.172939E+04
  48 F= -.17294528E+04 E0= -.17294528E+04  d E =-.172945E+04
  49 F= -.17294780E+04 E0= -.17294780E+04  d E =-.172948E+04
  50 F= -.17294918E+04 E0= -.17294918E+04  d E =-.172949E+04
  51 F= -.17294459E+04 E0= -.17294459E+04  d E =-.172945E+04
  52 F= -.17295096E+04 E0= -.17295096E+04  d E =-.172951E+04
  53 F= -.17295112E+04 E0= -.17295112E+04  d E =-.172951E+04
  54 F= -.17294586E+04 E0= -.17294586E+04  d E =-.172946E+04
  55 F= -.17294947E+04 E0= -.17294947E+04  d E =-.172949E+04
  56 F= -.17294978E+04 E0= -.17294978E+04  d E =-.172950E+04
  57 F= -.17294233E+04 E0= -.17294233E+04  d E =-.172942E+04
  58 F= -.17295264E+04 E0= -.17295264E+04  d E =-.172953E+04
  59 F= -.17295419E+04 E0= -.17295419E+04  d E =-.172954E+04
   1 F= -.17295419E+04 E0= -.17295419E+04  d E =-.573702E-21

       N       E                     dE             d eps       ncg     rms          rms(c)
DAV:   1    -0.172954192174E+04   -0.17295E+04   -0.47750E-04   528   0.788E-02    0.310E-02
DAV:   2    -0.172954188740E+04    0.34349E-04   -0.12810E-04   408   0.430E-02    0.210E-02
DAV:   3    -0.172954191592E+04   -0.28529E-04   -0.63098E-04   560   0.565E-02    0.320E-02
DAV:   4    -0.172954187940E+04    0.36529E-04   -0.11086E-04   408   0.421E-02
   1 F= -.17295419E+04 E0= -.17295419E+04  d E =-.573702E-21

  free  energy   TOTEN  =     -1729.54187940 eV
  energy  without entropy=    -1729.54187940  energy(sigma->0) =    -1729.54187940
```

At this charge every ion could keep its nominal one. It started from the perfect crystal's positions, slightly shaken. In 61 steps F fell by 2.77 eV, E0 ended at −1729.5419 eV, and the largest force ended at 0.288 eV/Å. The relaxation hadn't ended, with about 0.15 eV still to gain, so the energy is an upper bound. Its electrons are even in number, and this run had no unpaired spins. The relaxation and the second sampling of k took 109 min of wall time on 16 CPU cores.

Its atoms are B 1 to 18, O 19 to 72, Sn 73 to 83 and Pb 84 to 98. These are the relaxed atoms nearest to the defect, and any others that moved far.

| Atom | From the defect (Å) | Offset x, y, z (Å) | Moved (Å) |
|---|---|---|---|
| O58 | 2.37 | −1.39 1.50 −1.20 | 0.43 |
| O57 | 2.67 | 1.68 1.90 −0.85 | 0.89 |
| O55 | 2.99 | −0.49 −0.27 2.94 | 1.91 |
| B15 | 3.16 | −2.63 1.03 −1.42 | 0.17 |
| B3 | 3.24 | 2.57 1.19 −1.58 | 0.30 |
| O25 | 3.38 | 2.10 0.42 −2.62 | 0.12 |
| B13 | 3.41 | −0.17 0.98 3.26 | 0.75 |
| Pb95 | 3.52 | −2.27 −1.91 1.90 | 0.25 |
| Pb89 | 3.57 | 0.04 2.11 −2.87 | 0.43 |
| Pb97 | 3.63 | 0.03 −2.83 −2.28 | 0.10 |
| O69 | 3.75 | 1.11 1.56 3.23 | 0.30 |
| O39 | 3.81 | −3.58 1.23 −0.39 | 0.23 |
| O35 | 3.81 | 1.26 −3.56 −0.57 | 0.18 |
| Pb85 | 3.83 | 2.51 −2.14 1.94 | 0.11 |
| O54 | 4.79 | 0.39 4.40 −1.84 | 0.49 |

VASP's levels round the last filled one were these, in eV.

```
 k-point     1 :       0.2300   -0.2300   -0.2080
  band No.  band energies     occupation
    367       2.4119      2.00000
    368       2.5092      2.00000
    369       2.5491      2.00000
    370       2.7037      2.00000
    371       2.8038      2.00000
    372       3.0946      2.00000
    373       5.4364      0.00000
    374       5.5419      0.00000
    375       5.9374      0.00000
    376       6.0992      0.00000
    377       6.2691      0.00000
    378       6.3553      0.00000
```

The mean potential at the atoms differs from the perfect cell's so that +0.182 eV is added to each, and the perfect cell's highest filled level, 3.310 eV, is taken away. The shares are from VASP's projections on the atoms.

| Band | Level (eV) | Filling | Atoms spanned | Largest shares |
|---|---|---|---|---|
| 372 | −0.03 | 1.00 | 32.9 | Sn77 8%, Sn80 7%, Sn81 6% |
| 373 | 2.31 | 0.00 | 43.3 | Pb87 5%, Sn79 4%, Sn76 4% |

VASP's potentials at the atoms were these, in eV.

```
       1 -30.9909       2 -30.7631       3 -30.5096       4 -30.7728       5 -31.0672
       6 -31.0036       7 -30.8606       8 -30.5816       9 -31.0358      10 -30.7109
      11 -31.0010      12 -30.7740      13 -30.0788      14 -30.7701      15 -30.4741
      16 -30.7066      17 -30.8787      18 -30.8529      19 -75.3737      20 -75.4307
      21 -75.5345      22 -75.3816      23 -75.4142      24 -75.4782      25 -75.1290
      26 -75.2787      27 -75.3333      28 -75.5326      29 -75.2878      30 -75.1262
      31 -75.5315      32 -75.4812      33 -75.4967      34 -75.4699      35 -75.3182
      36 -75.2137      37 -75.3852      38 -75.3795      39 -75.3802      40 -75.5423
      41 -75.2153      42 -75.2505      43 -75.5109      44 -75.3324      45 -75.5480
      46 -75.5870      47 -75.2577      48 -74.6722      49 -75.3503      50 -75.0930
      51 -75.2630      52 -75.4779      53 -75.2572      54 -75.1753      55 -73.8636
      56 -75.4367      57 -74.4249      58 -74.3832      59 -75.4357      60 -75.3996
      61 -75.2435      62 -75.0356      63 -75.4520      64 -75.3661      65 -75.1505
      66 -75.2769      67 -75.3676      68 -75.3381      69 -74.8698      70 -75.0969
      71 -75.2631      72 -75.3004      73-108.3789      74-108.3959      75-108.3335
      76-108.4936      77-108.2647      78-108.3792      79-108.4825      80-108.1947
      81-108.3632      82-108.3719      83-108.2553      84 -99.3041      85 -99.4790
      86 -99.2297      87 -99.4451      88 -99.1601      89 -98.7409      90 -99.4131
      91 -99.2403      92 -99.4757      93 -98.9772      94 -99.3051      95 -99.1705
      96 -99.1519      97 -99.5963      98 -99.1042
```

The point-charge model gives +0.501 eV for the images. Beyond 5.51 Å the 54 far atoms' potentials differ from the model's by +0.187 V, with a scatter of 0.105 V. So E_corr = 0.501 − (−2)(0.187) = +0.875 eV.

E_defect − E_perfect = −1729.5419 − (−1764.2597) = 34.718 eV.

With the second sampling of k the same atoms gave this.

```
   1 F= -.17294684E+04 E0= -.17294684E+04  d E =-.172796E-16
```

There the difference is −1729.4684 − (−1764.1724) = 34.704 eV. The error bar is √(0.014² + 0.210² + 0.155²), which is rounded to 0.26 eV.

Against the pure elements, with E_F = 0, E_f = 34.718 + (0.875) + (−24.338) + (−2)(3.124) = 5.01 ± 0.26 eV. It becomes 5.01 + (0.08) = 5.09 eV when fixed by the rival phases.

##### Its transition levels

Its lowest states cross where E_F = (5.01 − (3.37))/2 = 0.82 eV, from 0 to −2.

#### The Sn interstitial, from void 7

##### Charge +2

VASP printed this energy after each step of the relaxation, in eV, and then these last iterations.

```
   1 F= -.17945428E+04 E0= -.17945428E+04  d E =-.105759E-27
   1 F= -.17927559E+04 E0= -.17927559E+04  d E =-.179276E+04
   2 F= -.17947335E+04 E0= -.17947335E+04  d E =-.179473E+04
   3 F= -.17946888E+04 E0= -.17946888E+04  d E =-.179469E+04
   4 F= -.17949179E+04 E0= -.17949179E+04  d E =-.179492E+04
   5 F= -.17948902E+04 E0= -.17948902E+04  d E =-.179489E+04
   6 F= -.17950334E+04 E0= -.17950334E+04  d E =-.179503E+04
   7 F= -.17947656E+04 E0= -.17947656E+04  d E =-.179477E+04
   8 F= -.17950754E+04 E0= -.17950754E+04  d E =-.179508E+04
   9 F= -.17948355E+04 E0= -.17948355E+04  d E =-.179484E+04
  10 F= -.17950803E+04 E0= -.17950803E+04  d E =-.179508E+04
  11 F= -.17949210E+04 E0= -.17949210E+04  d E =-.179492E+04
  12 F= -.17951151E+04 E0= -.17951151E+04  d E =-.179512E+04
  13 F= -.17950983E+04 E0= -.17950983E+04  d E =-.179510E+04
  14 F= -.17949605E+04 E0= -.17949605E+04  d E =-.179496E+04
  15 F= -.17951349E+04 E0= -.17951349E+04  d E =-.179513E+04
  16 F= -.17951278E+04 E0= -.17951278E+04  d E =-.179513E+04
  17 F= -.17950289E+04 E0= -.17950289E+04  d E =-.179503E+04
  18 F= -.17951563E+04 E0= -.17951563E+04  d E =-.179516E+04
  19 F= -.17951121E+04 E0= -.17951121E+04  d E =-.179511E+04
  20 F= -.17951661E+04 E0= -.17951661E+04  d E =-.179517E+04
  21 F= -.17951185E+04 E0= -.17951185E+04  d E =-.179512E+04
  22 F= -.17951592E+04 E0= -.17951592E+04  d E =-.179516E+04
  23 F= -.17951437E+04 E0= -.17951437E+04  d E =-.179514E+04
  24 F= -.17951052E+04 E0= -.17951052E+04  d E =-.179511E+04
  25 F= -.17951636E+04 E0= -.17951636E+04  d E =-.179516E+04
  26 F= -.17951218E+04 E0= -.17951218E+04  d E =-.179512E+04
  27 F= -.17951658E+04 E0= -.17951658E+04  d E =-.179517E+04
   1 F= -.17951658E+04 E0= -.17951658E+04  d E =-.515344E-31

       N       E                     dE             d eps       ncg     rms          rms(c)
DAV:   1    -0.179516589938E+04   -0.17952E+04   -0.11467E-03   648   0.137E-01    0.500E-02
DAV:   2    -0.179516582620E+04    0.73184E-04   -0.27015E-04   416   0.685E-02    0.307E-02
DAV:   3    -0.179516587720E+04   -0.51002E-04   -0.11037E-03   696   0.738E-02    0.426E-02
DAV:   4    -0.179516581253E+04    0.64674E-04   -0.16347E-04   408   0.528E-02
   1 F= -.17951658E+04 E0= -.17951658E+04  d E =-.515344E-31

  free  energy   TOTEN  =     -1795.16581253 eV
  energy  without entropy=    -1795.16581253  energy(sigma->0) =    -1795.16581253
```

At this charge every ion could keep its nominal one. It started from PET-MAD's structure, slightly shaken. In 29 steps F fell by 0.62 eV, E0 ended at −1795.1658 eV, and the largest force ended at 0.196 eV/Å. Its electrons are even in number, and this run had no unpaired spins. The relaxation and the second sampling of k took 60 min of wall time on 16 CPU cores.

Its atoms are B 1 to 18, O 19 to 72, Sn 73 to 85 and Pb 86 to 100. These are the relaxed atoms nearest to the defect, and any others that moved far.

| Atom | From the defect (Å) | Offset x, y, z (Å) | Moved (Å) |
|---|---|---|---|
| Sn85 (the defect's) | 0.00 | 0.00 0.00 0.00 |  |
| O71 | 2.11 | −0.83 −1.91 0.29 | 0.34 |
| B16 | 2.68 | 0.41 −2.58 0.58 | 0.30 |
| O61 | 2.80 | −0.15 2.30 −1.59 | 0.30 |
| B15 | 2.87 | 0.34 2.82 −0.40 | 0.34 |
| Sn78 | 2.97 | −2.11 1.81 1.03 | 0.28 |
| Sn83 | 3.13 | 0.09 0.76 −3.03 | 0.11 |
| O72 | 3.19 | 1.26 −2.90 −0.42 | 0.48 |
| O39 | 3.22 | −0.57 3.11 0.60 | 0.41 |
| Pb97 | 3.25 | 0.40 −0.66 3.15 | 0.24 |
| Pb94 | 3.29 | −2.60 −1.41 −1.44 | 0.42 |
| O62 | 3.34 | 0.73 −2.64 1.91 | 0.40 |
| Pb99 | 3.39 | 2.83 −1.38 −1.24 | 0.12 |
| O58 | 3.42 | 1.69 2.96 −0.18 | 0.22 |
| O64 | 4.27 | 1.91 1.45 −3.54 | 0.33 |
| O21 | 6.11 | 2.17 −5.65 0.81 | 0.31 |

These pairs are much closer than any of their kind in the perfect crystal: Sn–Sn at 2.97 Å and Sn–Sn at 3.13 Å.

VASP's levels round the last filled one were these, in eV.

```
 k-point     1 :       0.2300   -0.2300   -0.2080
  band No.  band energies     occupation
    379       2.8076      2.00000
    380       2.8957      2.00000
    381       3.0006      2.00000
    382       3.1047      2.00000
    383       3.1423      2.00000
    384       3.4764      2.00000
    385       4.8505      0.00000
    386       5.2200      0.00000
    387       5.9346      0.00000
    388       6.0816      0.00000
    389       6.2456      0.00000
    390       6.5326      0.00000
```

The mean potential at the atoms differs from the perfect cell's so that −0.178 eV is added to each, and the perfect cell's highest filled level, 3.310 eV, is taken away. The shares are from VASP's projections on the atoms.

| Band | Level (eV) | Filling | Atoms spanned | Largest shares |
|---|---|---|---|---|
| 384 | −0.01 | 1.00 | 35.7 | Sn77 8%, Sn73 6%, Sn76 6% |
| 385 | 1.36 | 0.00 | 6.8 | Sn85 35%, Sn83 11%, Pb97 7% |
| 386 | 1.73 | 0.00 | 6.5 | Sn85 33%, Sn78 17%, Pb99 8% |

VASP's potentials at the atoms were these, in eV.

```
       1 -30.3543       2 -30.1888       3 -30.5176       4 -30.0881       5 -30.4256
       6 -30.3416       7 -30.5202       8 -30.2381       9 -30.5477      10 -30.3350
      11 -30.5189      12 -30.3331      13 -30.4458      14 -30.2909      15 -30.8580
      16 -30.6611      17 -30.5357      18 -30.4080      19 -74.8128      20 -74.8228
      21 -74.9986      22 -75.0453      23 -74.9608      24 -74.8786      25 -74.9359
      26 -74.7187      27 -74.9896      28 -74.9474      29 -74.7119      30 -74.6782
      31 -74.9277      32 -74.9013      33 -74.8703      34 -74.9769      35 -74.6589
      36 -74.6272      37 -75.4229      38 -74.8184      39 -75.4061      40 -75.3679
      41 -75.0059      42 -74.8511      43 -74.9276      44 -74.7653      45 -74.9325
      46 -74.9910      47 -74.7757      48 -74.8647      49 -74.9232      50 -74.7442
      51 -74.8702      52 -74.9400      53 -74.7376      54 -75.1114      55 -74.8794
      56 -74.9950      57 -75.1752      58 -75.2314      59 -74.8666      60 -74.8875
      61 -75.2390      62 -74.9657      63 -75.2157      64 -75.2792      65 -74.9853
      66 -74.6827      67 -74.9326      68 -74.9912      69 -75.0774      70 -74.9695
      71 -75.5677      72 -74.7954      73-107.7467      74-107.8019      75-107.8436
      76-107.7311      77-107.7801      78-108.6573      79-107.8967      80-107.8007
      81-107.7826      82-107.9899      83-108.3463      84-107.7982      85-109.1741
      86 -98.6035      87 -98.7689      88 -98.4959      89 -98.7649      90 -98.4311
      91 -98.7113      92 -98.8504      93 -98.5617      94 -99.3774      95 -98.6535
      96 -98.5702      97 -99.1365      98 -98.5712      99 -98.9471     100 -98.5091
```

The point-charge model gives +0.501 eV for the images. Beyond 5.51 Å the 53 far atoms' potentials differ from the model's by −0.184 V, with a scatter of 0.072 V. So E_corr = 0.501 − (+2)(−0.184) = +0.868 eV.

E_defect − E_perfect = −1795.1658 − (−1764.2597) = −30.906 eV.

With the second sampling of k the same atoms gave this.

```
   1 F= -.17950935E+04 E0= -.17950935E+04  d E =-.266181E-24
```

There the difference is −1795.0935 − (−1764.1724) = −30.921 eV. The error bar is √(0.015² + 0.144² + 0.006²), which is rounded to 0.15 eV.

Against the pure elements, with E_F = 0, E_f = −30.906 + (0.868) − (−24.338) + (+2)(3.124) = 0.55 ± 0.15 eV. It becomes 0.55 − (0.08) = 0.47 eV when fixed by the rival phases.

##### Charge +1

VASP printed this energy after each step of the relaxation, in eV, and then these last iterations.

```
   1 F= -.17901854E+04 E0= -.17901854E+04  d E =-.271901E-31  mag=     1.0000
   1 F= -.17898193E+04 E0= -.17898193E+04  d E =-.178982E+04  mag=     1.0000
   2 F= -.17901589E+04 E0= -.17901589E+04  d E =-.179016E+04  mag=     1.0000
   3 F= -.17903844E+04 E0= -.17903844E+04  d E =-.179038E+04  mag=     0.9999
   4 F= -.17905276E+04 E0= -.17905276E+04  d E =-.179053E+04  mag=     1.0000
   5 F= -.17897317E+04 E0= -.17897317E+04  d E =-.178973E+04  mag=     1.0000
   6 F= -.17905417E+04 E0= -.17905417E+04  d E =-.179054E+04  mag=     1.0000
   7 F= -.17902753E+04 E0= -.17902753E+04  d E =-.179028E+04  mag=     1.0000
   8 F= -.17906157E+04 E0= -.17906157E+04  d E =-.179062E+04  mag=     1.0000
   9 F= -.17903851E+04 E0= -.17903851E+04  d E =-.179039E+04  mag=     1.0000
  10 F= -.17906533E+04 E0= -.17906533E+04  d E =-.179065E+04  mag=     1.0000
  11 F= -.17905325E+04 E0= -.17905325E+04  d E =-.179053E+04  mag=     1.0000
  12 F= -.17906813E+04 E0= -.17906813E+04  d E =-.179068E+04  mag=     1.0000
  13 F= -.17905517E+04 E0= -.17905517E+04  d E =-.179055E+04  mag=     1.0000
  14 F= -.17906978E+04 E0= -.17906978E+04  d E =-.179070E+04  mag=     1.0000
  15 F= -.17906350E+04 E0= -.17906350E+04  d E =-.179063E+04  mag=     1.0000
  16 F= -.17907082E+04 E0= -.17907082E+04  d E =-.179071E+04  mag=     1.0000
  17 F= -.17906720E+04 E0= -.17906720E+04  d E =-.179067E+04  mag=     1.0000
  18 F= -.17907123E+04 E0= -.17907123E+04  d E =-.179071E+04  mag=     1.0000
  19 F= -.17906923E+04 E0= -.17906923E+04  d E =-.179069E+04  mag=     1.0000
  20 F= -.17906888E+04 E0= -.17906888E+04  d E =-.179069E+04  mag=     1.0000
  21 F= -.17905982E+04 E0= -.17905982E+04  d E =-.179060E+04  mag=     1.0000
  22 F= -.17906989E+04 E0= -.17906989E+04  d E =-.179070E+04  mag=     1.0000
  23 F= -.17906086E+04 E0= -.17906086E+04  d E =-.179061E+04  mag=     1.0000
   1 F= -.17906988E+04 E0= -.17906988E+04  d E =-.353478E-23  mag=     1.0000

       N       E                     dE             d eps       ncg     rms          rms(c)
...
DAV:   7    -0.179070319216E+04    0.10434E-01   -0.66972E-02  2240   0.860E-01    0.562E-01
DAV:   8    -0.179069986421E+04    0.33279E-02   -0.98219E-02  2240   0.974E-01    0.321E-01
DAV:   9    -0.179070101265E+04   -0.11484E-02   -0.27927E-02  1744   0.383E-01    0.375E-01
DAV:  10    -0.179069897430E+04    0.20384E-02   -0.12088E-02  1752   0.237E-01    0.144E-01
DAV:  11    -0.179069892296E+04    0.51333E-04   -0.66699E-03  1904   0.182E-01    0.679E-02
DAV:  12    -0.179069881008E+04    0.11288E-03   -0.85075E-04  1296   0.118E-01
   1 F= -.17906988E+04 E0= -.17906988E+04  d E =-.353478E-23  mag=     1.0000

  free  energy   TOTEN  =     -1790.69881008 eV
  energy  without entropy=    -1790.69881008  energy(sigma->0) =    -1790.69881008
```

It has 1 electron more than the nominal charges would give. It started from PET-MAD's structure, with the bonds round one or two ions bent to hold the extra charge, slightly shaken. In 25 steps F fell by 0.51 eV, E0 ended at −1790.6988 eV, and the largest force ended at 0.329 eV/Å. The cell's moment is 1.00 μB. The relaxation and the second sampling of k took 69 min of wall time on 16 CPU cores.

Its atoms are B 1 to 18, O 19 to 72, Sn 73 to 85 and Pb 86 to 100. These are the relaxed atoms nearest to the defect, and any others that moved far or hold much spin, with the moments that VASP found in their spheres.

| Atom | From the defect (Å) | Offset x, y, z (Å) | Moved (Å) | Moment (μB) |
|---|---|---|---|---|
| Sn85 (the defect's) | 0.00 | 0.00 0.00 0.00 |  | 0.21 |
| O71 | 2.08 | −0.34 −1.96 0.62 | 0.30 | 0.03 |
| B16 | 2.70 | 0.97 −2.33 0.94 | 0.47 | 0.00 |
| Sn78 | 2.94 | −1.70 2.01 1.31 | 0.12 | 0.01 |
| O61 | 2.97 | 0.30 2.60 −1.41 | 0.26 | 0.00 |
| Pb94 | 3.04 | −2.42 −0.87 −1.61 | 0.88 | 0.12 |
| B15 | 3.11 | 0.78 3.01 −0.19 | 0.18 | 0.00 |
| Sn83 | 3.18 | 0.59 1.13 −2.91 | 0.12 | 0.01 |
| O72 | 3.22 | 1.87 −2.62 −0.06 | 0.66 | 0.01 |
| O39 | 3.35 | −0.11 3.24 0.86 | 0.18 | 0.01 |
| Pb97 | 3.48 | 0.94 −0.27 3.34 | 0.21 | 0.02 |
| O62 | 3.49 | 1.34 −2.30 2.26 | 0.45 | 0.00 |
| Pb99 | 3.55 | 3.27 −1.00 −0.95 | 0.13 | 0.00 |
| O68 | 3.59 | −1.06 −2.42 −2.42 | 0.31 | 0.00 |
| O21 | 5.84 | −5.08 2.68 1.03 | 0.37 | 0.00 |
| O45 | 7.40 | 2.14 −5.63 −4.29 | 0.36 | 0.02 |

These pairs are much closer than any of their kind in the perfect crystal: Sn–Sn at 2.94 Å and Pb–Sn at 3.04 Å.

VASP's levels round the last filled one were these, in eV.

```
 spin component 1
 k-point     1 :       0.2300   -0.2300   -0.2080
  band No.  band energies     occupation
    380       2.8781      1.00000
    381       3.0128      1.00000
    382       3.0713      1.00000
    383       3.1480      1.00000
    384       3.4886      1.00000
    385       4.0505      1.00000
    386       5.4835      0.00000
    387       5.8022      0.00000
    388       6.0865      0.00000
    389       6.2595      0.00000
    390       6.4005      0.00000
    391       6.6191      0.00000
 spin component 2
 k-point     1 :       0.2300   -0.2300   -0.2080
  band No.  band energies     occupation
    379       2.8389      1.00000
    380       2.9113      1.00000
    381       3.0239      1.00000
    382       3.1000      1.00000
    383       3.2001      1.00000
    384       3.5009      1.00000
    385       4.7163      0.00000
    386       5.5592      0.00000
    387       5.8564      0.00000
    388       6.1787      0.00000
    389       6.2955      0.00000
    390       6.4284      0.00000
```

The mean potential at the atoms differs from the perfect cell's so that −0.185 eV is added to each, and the perfect cell's highest filled level, 3.310 eV, is taken away. The shares are from VASP's projections on the atoms.

| Spin | Band | Level (eV) | Filling | Atoms spanned | Largest shares |
|---|---|---|---|---|---|
| up | 385 | 0.56 | 1.00 | 8.6 | Sn85 27%, Pb94 17%, Sn79 9% |
| up | 386 | 1.99 | 0.00 | 8.1 | Sn85 29%, Sn78 15%, Sn83 7% |
| down | 384 | 0.01 | 1.00 | 37.2 | Sn77 7%, Sn73 7%, Sn81 6% |
| down | 385 | 1.22 | 0.00 | 6.9 | Sn85 31%, Pb94 20%, Sn79 6% |
| down | 386 | 2.06 | 0.00 | 8.9 | Sn85 28%, Sn78 14%, Sn83 6% |

VASP's potentials at the atoms were these, in eV.

```
       1 -30.3359       2 -30.2312       3 -30.5425       4 -30.1666       5 -30.6006
       6 -30.3552       7 -30.5093       8 -30.1986       9 -30.6067      10 -30.3197
      11 -30.4976      12 -30.3720      13 -30.3320      14 -30.3270      15 -30.7375
      16 -30.4573      17 -30.4840      18 -30.4711      19 -74.7746      20 -74.9547
      21 -74.9662      22 -75.0670      23 -74.9464      24 -74.9171      25 -75.0493
      26 -74.7621      27 -75.0226      28 -75.0854      29 -74.6898      30 -74.7096
      31 -75.0466      32 -74.7854      33 -74.9014      34 -74.9257      35 -74.7069
      36 -74.7153      37 -75.2653      38 -74.8571      39 -75.2841      40 -75.3534
      41 -75.1098      42 -74.9236      43 -75.0764      44 -74.8031      45 -75.1513
      46 -75.0674      47 -74.7311      48 -74.7223      49 -74.9155      50 -74.7830
      51 -74.8636      52 -74.9710      53 -74.7877      54 -74.9258      55 -74.8141
      56 -75.0335      57 -75.0635      58 -75.2274      59 -74.9160      60 -74.9816
      61 -75.0511      62 -74.9169      63 -75.0442      64 -75.1510      65 -74.8780
      66 -74.7664      67 -74.8593      68 -74.9106      69 -74.8384      70 -74.8661
      71 -75.1141      72 -74.7990      73-107.7907      74-107.8910      75-107.8690
      76-107.8142      77-107.8396      78-108.5032      79-108.0431      80-107.7753
      81-107.8062      82-107.9043      83-108.0976      84-107.7812      85-108.4242
      86 -98.6536      87 -98.8130      88 -98.5373      89 -98.8379      90 -98.5121
      91 -98.7615      92 -98.9089      93 -98.5738      94 -99.2641      95 -98.5341
      96 -98.7936      97 -98.9552      98 -98.5731      99 -98.9345     100 -98.5359
```

The point-charge model gives +0.125 eV for the images. Beyond 5.51 Å the 59 far atoms' potentials differ from the model's by −0.190 V, with a scatter of 0.078 V. So E_corr = 0.125 − (+1)(−0.190) = +0.315 eV.

E_defect − E_perfect = −1790.6988 − (−1764.2597) = −26.439 eV.

With the second sampling of k the same atoms gave this.

```
   1 F= -.17906291E+04 E0= -.17906291E+04  d E =-.819489E-12  mag=     1.0000
```

There the difference is −1790.6291 − (−1764.1724) = −26.457 eV. The error bar is √(0.018² + 0.078² + 0.019²), which is rounded to 0.08 eV.

Against the pure elements, with E_F = 0, E_f = −26.439 + (0.315) − (−24.338) + (+1)(3.124) = 1.34 ± 0.08 eV. It becomes 1.34 − (0.08) = 1.26 eV when fixed by the rival phases.

##### Charge 0

VASP printed this energy after each step of the relaxation, in eV, and then these last iterations.

```
   1 F= -.17853864E+04 E0= -.17853864E+04  d E =-.170596E-26
   1 F= -.17847599E+04 E0= -.17847599E+04  d E =-.178476E+04
   2 F= -.17856620E+04 E0= -.17856620E+04  d E =-.178566E+04
   3 F= -.17859131E+04 E0= -.17859131E+04  d E =-.178591E+04
   4 F= -.17855028E+04 E0= -.17855028E+04  d E =-.178550E+04
   5 F= -.17860081E+04 E0= -.17860081E+04  d E =-.178601E+04
   6 F= -.17857939E+04 E0= -.17857939E+04  d E =-.178579E+04
   7 F= -.17861249E+04 E0= -.17861249E+04  d E =-.178612E+04
   8 F= -.17860011E+04 E0= -.17860011E+04  d E =-.178600E+04
   9 F= -.17862016E+04 E0= -.17862016E+04  d E =-.178620E+04
  10 F= -.17861707E+04 E0= -.17861707E+04  d E =-.178617E+04
  11 F= -.17862497E+04 E0= -.17862497E+04  d E =-.178625E+04
  12 F= -.17862060E+04 E0= -.17862060E+04  d E =-.178621E+04
  13 F= -.17862788E+04 E0= -.17862788E+04  d E =-.178628E+04
  14 F= -.17861885E+04 E0= -.17861885E+04  d E =-.178619E+04
  15 F= -.17862849E+04 E0= -.17862849E+04  d E =-.178628E+04
  16 F= -.17861935E+04 E0= -.17861935E+04  d E =-.178619E+04
  17 F= -.17862921E+04 E0= -.17862921E+04  d E =-.178629E+04
  18 F= -.17862178E+04 E0= -.17862178E+04  d E =-.178622E+04
  19 F= -.17862963E+04 E0= -.17862963E+04  d E =-.178630E+04
  20 F= -.17862447E+04 E0= -.17862447E+04  d E =-.178624E+04
  21 F= -.17863111E+04 E0= -.17863111E+04  d E =-.178631E+04
  22 F= -.17862840E+04 E0= -.17862840E+04  d E =-.178628E+04
  23 F= -.17863110E+04 E0= -.17863110E+04  d E =-.178631E+04
  24 F= -.17862921E+04 E0= -.17862921E+04  d E =-.178629E+04
  25 F= -.17862824E+04 E0= -.17862824E+04  d E =-.178628E+04
  26 F= -.17862254E+04 E0= -.17862254E+04  d E =-.178623E+04
  27 F= -.17863038E+04 E0= -.17863038E+04  d E =-.178630E+04
  28 F= -.17862541E+04 E0= -.17862541E+04  d E =-.178625E+04
   1 F= -.17863038E+04 E0= -.17863038E+04  d E =-.150544E-18

       N       E                     dE             d eps       ncg     rms          rms(c)
...
DAV:   7    -0.178630649590E+04    0.91169E-03   -0.42559E-02  1184   0.568E-01    0.410E-01
DAV:   8    -0.178630361179E+04    0.28841E-02   -0.30271E-02  1080   0.509E-01    0.168E-01
DAV:   9    -0.178630454701E+04   -0.93521E-03   -0.12992E-02   936   0.243E-01    0.205E-01
DAV:  10    -0.178630391348E+04    0.63352E-03   -0.26153E-03   912   0.128E-01    0.108E-01
DAV:  11    -0.178630378806E+04    0.12543E-03   -0.30895E-03   752   0.133E-01    0.486E-02
DAV:  12    -0.178630375460E+04    0.33456E-04   -0.51152E-04   512   0.751E-02
   1 F= -.17863038E+04 E0= -.17863038E+04  d E =-.150544E-18

  free  energy   TOTEN  =     -1786.30375460 eV
  energy  without entropy=    -1786.30375460  energy(sigma->0) =    -1786.30375460
```

It has 2 electrons more than the nominal charges would give. It started from PET-MAD's structure, slightly shaken. In 30 steps F fell by 0.92 eV, E0 ended at −1786.3038 eV, and the largest force ended at 0.312 eV/Å. Its electrons are even in number, and this run had no unpaired spins. The relaxation and the second sampling of k took 62 min of wall time on 16 CPU cores.

Its atoms are B 1 to 18, O 19 to 72, Sn 73 to 85 and Pb 86 to 100. These are the relaxed atoms nearest to the defect, and any others that moved far.

| Atom | From the defect (Å) | Offset x, y, z (Å) | Moved (Å) |
|---|---|---|---|
| Sn85 (the defect's) | 0.00 | 0.00 0.00 0.00 |  |
| O71 | 2.11 | −0.08 −2.03 0.59 | 0.46 |
| B16 | 2.73 | 1.23 −2.23 1.00 | 0.51 |
| Sn78 | 2.94 | −1.50 2.10 1.41 | 0.11 |
| Pb94 | 2.96 | −2.27 −0.66 −1.77 | 1.08 |
| O61 | 3.11 | 0.54 2.75 −1.36 | 0.28 |
| Sn83 | 3.21 | 0.86 1.27 −2.82 | 0.10 |
| B15 | 3.25 | 0.99 3.10 −0.11 | 0.13 |
| O72 | 3.34 | 2.20 −2.52 0.06 | 0.78 |
| O39 | 3.45 | 0.08 3.33 0.91 | 0.15 |
| O62 | 3.50 | 1.55 −2.10 2.33 | 0.42 |
| O68 | 3.52 | −0.93 −2.34 −2.45 | 0.29 |
| Pb97 | 3.57 | 1.17 −0.07 3.38 | 0.17 |
| Pb99 | 3.70 | 3.50 −0.85 −0.86 | 0.17 |
| Sn79 | 5.55 | −4.47 1.43 −2.98 | 0.45 |
| O41 | 5.62 | −2.63 −2.87 −4.05 | 0.50 |
| O21 | 5.68 | −4.86 2.73 1.07 | 0.45 |
| O45 | 7.14 | 2.30 −5.25 −4.26 | 0.63 |
| B5 | 7.28 | 0.99 −5.64 −4.49 | 0.38 |

These pairs are much closer than any of their kind in the perfect crystal: Sn–Sn at 2.94 Å and Pb–Sn at 2.96 Å.

VASP's levels round the last filled one were these, in eV.

```
 k-point     1 :       0.2300   -0.2300   -0.2080
  band No.  band energies     occupation
    380       2.9035      2.00000
    381       3.0334      2.00000
    382       3.0795      2.00000
    383       3.2202      2.00000
    384       3.4338      2.00000
    385       4.2173      2.00000
    386       5.6558      0.00000
    387       5.7790      0.00000
    388       6.1566      0.00000
    389       6.2513      0.00000
    390       6.3534      0.00000
    391       6.5865      0.00000
```

The mean potential at the atoms differs from the perfect cell's so that −0.191 eV is added to each, and the perfect cell's highest filled level, 3.310 eV, is taken away. The shares are from VASP's projections on the atoms.

| Band | Level (eV) | Filling | Atoms spanned | Largest shares |
|---|---|---|---|---|
| 385 | 0.72 | 1.00 | 6.2 | Sn85 31%, Pb94 24%, Sn79 7% |
| 386 | 2.16 | 0.00 | 10.4 | Sn85 25%, Sn78 13%, Sn83 8% |

E_defect − E_perfect = −1786.3038 − (−1764.2597) = −22.044 eV.

With the second sampling of k the same atoms gave this.

```
   1 F= -.17862513E+04 E0= -.17862513E+04  d E =-.715524E-26
```

There the difference is −1786.2513 − (−1764.1724) = −22.079 eV. The error bar is √(0.035² + 0.013²), which is rounded to 0.04 eV.

Against the pure elements, with E_F = 0, E_f = −22.044 − (−24.338) = 2.29 ± 0.04 eV. It becomes 2.29 − (0.08) = 2.21 eV when fixed by the rival phases.

##### Its transition levels

Its lowest states cross where E_F = (1.34 − (0.55))/1 = 0.79 eV, from +2 to +1 and E_F = (2.29 − (1.34))/1 = 0.96 eV, from +1 to 0.

#### The Sn-on-B antisite, on site B3

##### Charge +1

VASP printed this energy after each step of the relaxation, in eV, and then these last iterations.

```
   1 F= -.17482339E+04 E0= -.17482339E+04  d E =-.108081E-29  mag=    -0.0000
   1 F= -.17734211E+04 E0= -.17734211E+04  d E =-.177342E+04  mag=    -0.0000
   2 F= -.17771887E+04 E0= -.17771887E+04  d E =-.177719E+04  mag=    -0.0000
   3 F= -.17793748E+04 E0= -.17793748E+04  d E =-.177937E+04  mag=     0.0000
   4 F= -.17802558E+04 E0= -.17802558E+04  d E =-.178026E+04  mag=    -0.0000
   5 F= -.17800587E+04 E0= -.17800587E+04  d E =-.178006E+04  mag=    -0.0000
   6 F= -.17807562E+04 E0= -.17807562E+04  d E =-.178076E+04  mag=     0.0000
   7 F= -.17811325E+04 E0= -.17811325E+04  d E =-.178113E+04  mag=    -0.0000
   8 F= -.17811734E+04 E0= -.17811734E+04  d E =-.178117E+04  mag=    -0.0000
   9 F= -.17810765E+04 E0= -.17810765E+04  d E =-.178108E+04  mag=    -0.0000
  10 F= -.17815406E+04 E0= -.17815406E+04  d E =-.178154E+04  mag=    -0.0000
  11 F= -.17808908E+04 E0= -.17808908E+04  d E =-.178089E+04  mag=     0.0000
  12 F= -.17817404E+04 E0= -.17817404E+04  d E =-.178174E+04  mag=    -0.0000
  13 F= -.17814946E+04 E0= -.17814946E+04  d E =-.178149E+04  mag=     0.0000
  14 F= -.17819300E+04 E0= -.17819300E+04  d E =-.178193E+04  mag=     0.0000
  15 F= -.17816256E+04 E0= -.17816256E+04  d E =-.178163E+04  mag=     0.0000
  16 F= -.17820635E+04 E0= -.17820635E+04  d E =-.178206E+04  mag=     0.0000
  17 F= -.17820020E+04 E0= -.17820020E+04  d E =-.178200E+04  mag=    -0.0000
  18 F= -.17821131E+04 E0= -.17821131E+04  d E =-.178211E+04  mag=     0.0000
  19 F= -.17818785E+04 E0= -.17818785E+04  d E =-.178188E+04  mag=     0.0000
  20 F= -.17822446E+04 E0= -.17822446E+04  d E =-.178224E+04  mag=     0.0000
  21 F= -.17821120E+04 E0= -.17821120E+04  d E =-.178211E+04  mag=    -0.0000
  22 F= -.17822997E+04 E0= -.17822997E+04  d E =-.178230E+04  mag=    -0.0000
  23 F= -.17821065E+04 E0= -.17821065E+04  d E =-.178211E+04  mag=    -0.0000
  24 F= -.17823604E+04 E0= -.17823604E+04  d E =-.178236E+04  mag=    -0.0000
  25 F= -.17820992E+04 E0= -.17820992E+04  d E =-.178210E+04  mag=     0.0000
  26 F= -.17823942E+04 E0= -.17823942E+04  d E =-.178239E+04  mag=    -0.0000
  27 F= -.17821957E+04 E0= -.17821957E+04  d E =-.178220E+04  mag=    -0.0000
  28 F= -.17824360E+04 E0= -.17824360E+04  d E =-.178244E+04  mag=     0.0000
  29 F= -.17823899E+04 E0= -.17823899E+04  d E =-.178239E+04  mag=    -0.0000
  30 F= -.17824624E+04 E0= -.17824624E+04  d E =-.178246E+04  mag=     0.0000
  31 F= -.17824537E+04 E0= -.17824537E+04  d E =-.178245E+04  mag=     0.0000
  32 F= -.17824020E+04 E0= -.17824020E+04  d E =-.178240E+04  mag=    -0.0000
  33 F= -.17824782E+04 E0= -.17824782E+04  d E =-.178248E+04  mag=    -0.0000
  34 F= -.17824727E+04 E0= -.17824727E+04  d E =-.178247E+04  mag=     0.0000
  35 F= -.17824437E+04 E0= -.17824437E+04  d E =-.178244E+04  mag=    -0.0000
  36 F= -.17824992E+04 E0= -.17824992E+04  d E =-.178250E+04  mag=    -0.0000
  37 F= -.17825098E+04 E0= -.17825098E+04  d E =-.178251E+04  mag=    -0.0000
  38 F= -.17824575E+04 E0= -.17824575E+04  d E =-.178246E+04  mag=    -0.0000
  39 F= -.17825219E+04 E0= -.17825219E+04  d E =-.178252E+04  mag=    -0.0000
  40 F= -.17824821E+04 E0= -.17824821E+04  d E =-.178248E+04  mag=     0.0000
  41 F= -.17825300E+04 E0= -.17825300E+04  d E =-.178253E+04  mag=     0.0000
  42 F= -.17825304E+04 E0= -.17825304E+04  d E =-.178253E+04  mag=    -0.0000
  43 F= -.17825198E+04 E0= -.17825198E+04  d E =-.178252E+04  mag=     0.0000
  44 F= -.17825264E+04 E0= -.17825264E+04  d E =-.178253E+04  mag=    -0.0000
  45 F= -.17824700E+04 E0= -.17824700E+04  d E =-.178247E+04  mag=    -0.0000
  46 F= -.17825409E+04 E0= -.17825409E+04  d E =-.178254E+04  mag=    -0.0000
  47 F= -.17825376E+04 E0= -.17825376E+04  d E =-.178254E+04  mag=     0.0000
  48 F= -.17825157E+04 E0= -.17825157E+04  d E =-.178252E+04  mag=     0.0000
  49 F= -.17825521E+04 E0= -.17825521E+04  d E =-.178255E+04  mag=    -0.0000
  50 F= -.17824889E+04 E0= -.17824889E+04  d E =-.178249E+04  mag=     0.0000
  51 F= -.17825598E+04 E0= -.17825598E+04  d E =-.178256E+04  mag=    -0.0000
  52 F= -.17825532E+04 E0= -.17825532E+04  d E =-.178255E+04  mag=     0.0000
  53 F= -.17825478E+04 E0= -.17825478E+04  d E =-.178255E+04  mag=     0.0000
  54 F= -.17825331E+04 E0= -.17825331E+04  d E =-.178253E+04  mag=    -0.0000
  55 F= -.17825116E+04 E0= -.17825116E+04  d E =-.178251E+04  mag=    -0.0000
  56 F= -.17825546E+04 E0= -.17825546E+04  d E =-.178255E+04  mag=     0.0000
  57 F= -.17825099E+04 E0= -.17825099E+04  d E =-.178251E+04  mag=     0.0000
  58 F= -.17825615E+04 E0= -.17825615E+04  d E =-.178256E+04  mag=    -0.0000
   1 F= -.17825616E+04 E0= -.17825616E+04  d E =-.806075E-18  mag=     0.0000

       N       E                     dE             d eps       ncg     rms          rms(c)
DAV:   1    -0.178256154262E+04   -0.17826E+04   -0.12469E-04   912   0.118E-01    0.864E-03
DAV:   2    -0.178256155129E+04   -0.86668E-05   -0.14094E-04   848   0.389E-02    0.136E-02
DAV:   3    -0.178256155573E+04   -0.44430E-05   -0.48552E-05   816   0.210E-02    0.166E-02
DAV:   4    -0.178256155320E+04    0.25267E-05   -0.17297E-05   816   0.188E-02
   1 F= -.17825616E+04 E0= -.17825616E+04  d E =-.806075E-18  mag=     0.0000

  free  energy   TOTEN  =     -1782.56155320 eV
  energy  without entropy=    -1782.56155320  energy(sigma->0) =    -1782.56155320
```

It has 2 holes more than the nominal charges would give. It started from the perfect crystal's positions, with the bonds round one or two ions bent to hold the extra charge, slightly shaken. In 60 steps F fell by 34.33 eV, E0 ended at −1782.5615 eV, and the largest force ended at 0.231 eV/Å. The cell's moment is 0.00 μB. The relaxation and the second sampling of k took 224 min of wall time on 16 CPU cores.

Its atoms are B 1 to 17, O 18 to 71, Sn 72 to 84 and Pb 85 to 99. These are the relaxed atoms nearest to the defect, and any others that moved far or hold much spin, with the moments that VASP found in their spheres.

| Atom | From the defect (Å) | Offset x, y, z (Å) | Moved (Å) | Moment (μB) |
|---|---|---|---|---|
| Sn80 (the defect's) | 0.00 | 0.00 0.00 0.00 | 1.35 | 0.00 |
| O38 | 1.99 | −0.75 −0.67 1.72 | 0.57 | 0.00 |
| O60 | 1.99 | −0.90 −1.26 −1.26 | 0.75 | 0.00 |
| O57 | 2.00 | 1.79 −0.90 0.09 | 0.51 | 0.00 |
| O52 | 2.15 | 0.94 1.70 0.94 | 0.51 | 0.00 |
| O49 | 2.17 | 0.54 1.20 −1.73 | 0.19 | 0.00 |
| O35 | 2.17 | −1.65 1.41 −0.06 | 0.39 | 0.00 |
| B10 | 3.19 | 2.36 1.86 1.08 | 0.17 | 0.00 |
| Pb88 | 3.23 | −0.12 3.18 −0.56 | 0.19 | 0.00 |
| B4 | 3.24 | −2.50 1.78 1.03 | 0.22 | 0.00 |
| B12 | 3.26 | 0.10 1.09 −3.07 | 0.23 | 0.00 |
| Pb90 | 3.42 | 2.93 −0.01 −1.78 | 0.38 | 0.00 |
| Pb89 | 3.42 | 0.03 0.93 3.30 | 0.48 | 0.00 |
| Pb85 | 3.43 | −2.95 −0.15 −1.75 | 0.54 | 0.00 |
| Sn77 | 3.56 | −2.19 −2.15 1.81 | 0.32 | 0.00 |
| Sn83 | 3.63 | −0.08 −2.92 −2.16 | 0.36 | 0.00 |
| O22 | 3.70 | −1.25 1.02 −3.33 | 0.43 | 0.00 |
| O54 | 3.87 | 2.06 −0.69 3.20 | 0.45 | 0.00 |
| O34 | 4.34 | −3.84 1.86 0.81 | 0.41 | 0.00 |
| O62 | 4.82 | −1.16 −2.61 −3.88 | 0.61 | 0.00 |
| O45 | 5.08 | −3.36 −2.42 −2.94 | 0.38 | 0.00 |
| O31 | 5.31 | −4.43 1.98 −2.15 | 0.78 | 0.00 |
| B11 | 5.42 | −2.52 −2.60 −4.04 | 0.43 | 0.00 |
| O29 | 5.58 | 0.56 3.49 4.32 | 0.67 | 0.00 |

VASP's levels round the last filled one were these, in eV. The second spin's were the same.

```
 spin component 1
 k-point     1 :       0.2300   -0.2300   -0.2080
  band No.  band energies     occupation
    378       2.7955      1.00000
    379       2.8364      1.00000
    380       2.9794      1.00000
    381       3.0824      1.00000
    382       3.1192      1.00000
    383       3.4404      1.00000
    384       5.5514      0.00000
    385       5.6610      0.00000
    386       6.1679      0.00000
    387       6.3255      0.00000
    388       6.4972      0.00000
    389       6.5738      0.00000
```

The mean potential at the atoms differs from the perfect cell's so that −0.145 eV is added to each, and the perfect cell's highest filled level, 3.310 eV, is taken away. The shares are from VASP's projections on the atoms.

| Band | Level (eV) | Filling | Atoms spanned | Largest shares |
|---|---|---|---|---|
| 383 | −0.01 | 1.00 | 35.2 | Sn81 8%, Sn72 6%, Sn79 6% |
| 384 | 2.10 | 0.00 | 13.5 | Pb88 24%, Sn74 7%, Sn78 6% |

VASP's potentials at the atoms were these, in eV.

```
       1 -30.5003       2 -30.2375       3 -30.5502       4 -30.5439       5 -30.5592
       6 -30.2251       7 -30.4078       8 -30.3279       9 -30.6282      10 -30.5206
      11 -30.5097      12 -30.8193      13 -30.4906      14 -30.3204      15 -30.2633
      16 -30.5776      17 -30.4355      18 -75.0711      19 -74.8204      20 -75.1901
      21 -75.0692      22 -75.1647      23 -74.9216      24 -75.1828      25 -74.8499
      26 -75.0744      27 -75.0703      28 -74.8558      29 -74.5122      30 -75.0437
      31 -74.5958      32 -74.9686      33 -75.0024      34 -74.6974      35 -75.6170
      36 -74.8839      37 -74.9483      38 -74.7358      39 -75.0269      40 -74.9172
      41 -75.0693      42 -75.0856      43 -74.6596      44 -75.0720      45 -75.2309
      46 -74.8435      47 -74.7439      48 -74.9976      49 -75.6373      50 -74.9938
      51 -74.9274      52 -75.6255      53 -74.8543      54 -74.9522      55 -74.9294
      56 -75.0390      57 -74.7452      58 -74.8876      59 -74.8994      60 -74.7522
      61 -74.8049      62 -74.9636      63 -74.9501      64 -74.8996      65 -74.7450
      66 -75.1285      67 -74.9379      68 -74.9254      69 -75.0519      70 -74.7897
      71 -74.8056      72-107.8915      73-108.0472      74-108.0763      75-107.8372
      76-107.8891      77-107.8167      78-108.1925      79-107.9102      80-108.5416
      81-107.7631      82-107.8333      83-107.8075      84-107.8781      85 -98.8176
      86 -98.9591      87 -98.7422      88 -99.9559      89 -98.6419      90 -98.7706
      91 -98.8719      92 -98.5982      93 -99.0097      94 -98.6827      95 -98.7347
      96 -98.9025      97 -98.8926      98 -98.8522      99 -98.6287
```

The point-charge model gives +0.125 eV for the images. Beyond 5.51 Å the 60 far atoms' potentials differ from the model's by −0.134 V, with a scatter of 0.084 V. So E_corr = 0.125 − (+1)(−0.134) = +0.259 eV.

E_defect − E_perfect = −1782.5615 − (−1764.2597) = −18.302 eV.

With the second sampling of k the same atoms gave this.

```
   1 F= -.17824944E+04 E0= -.17824944E+04  d E =-.888793E-19  mag=     0.0000
```

There the difference is −1782.4944 − (−1764.1724) = −18.322 eV. The error bar is √(0.020² + 0.084² + 0.006²), which is rounded to 0.09 eV.

Against the pure elements, with E_F = 0, E_f = −18.302 + (0.259) − (−24.338) + (−7.321) + (+1)(3.124) = 2.10 ± 0.09 eV. It becomes 2.10 − (0.08) + (−2.26) = −0.24 eV when fixed by the rival phases.

##### Charge +1, another start, from the atoms of charge 0

VASP printed this energy after each step of the relaxation, in eV, and then these last iterations.

```
   1 F= -.17804241E+04 E0= -.17804241E+04  d E =-.705462E-20
   1 F= -.17784886E+04 E0= -.17784886E+04  d E =-.177849E+04
   2 F= -.17804143E+04 E0= -.17804143E+04  d E =-.178041E+04
   3 F= -.17802734E+04 E0= -.17802734E+04  d E =-.178027E+04
   4 F= -.17804131E+04 E0= -.17804131E+04  d E =-.178041E+04
   5 F= -.17802535E+04 E0= -.17802535E+04  d E =-.178025E+04
   6 F= -.17804710E+04 E0= -.17804710E+04  d E =-.178047E+04
   7 F= -.17803899E+04 E0= -.17803899E+04  d E =-.178039E+04
   8 F= -.17804992E+04 E0= -.17804992E+04  d E =-.178050E+04
   9 F= -.17803760E+04 E0= -.17803760E+04  d E =-.178038E+04
  10 F= -.17805208E+04 E0= -.17805208E+04  d E =-.178052E+04
  11 F= -.17804793E+04 E0= -.17804793E+04  d E =-.178048E+04
  12 F= -.17805412E+04 E0= -.17805412E+04  d E =-.178054E+04
  13 F= -.17805274E+04 E0= -.17805274E+04  d E =-.178053E+04
  14 F= -.17805062E+04 E0= -.17805062E+04  d E =-.178051E+04
  15 F= -.17805611E+04 E0= -.17805611E+04  d E =-.178056E+04
  16 F= -.17805763E+04 E0= -.17805763E+04  d E =-.178058E+04
  17 F= -.17805659E+04 E0= -.17805659E+04  d E =-.178057E+04
  18 F= -.17805537E+04 E0= -.17805537E+04  d E =-.178055E+04
  19 F= -.17804146E+04 E0= -.17804146E+04  d E =-.178041E+04
  20 F= -.17805937E+04 E0= -.17805937E+04  d E =-.178059E+04
  21 F= -.17806344E+04 E0= -.17806344E+04  d E =-.178063E+04
  22 F= -.17803107E+04 E0= -.17803107E+04  d E =-.178031E+04
  23 F= -.17805722E+04 E0= -.17805722E+04  d E =-.178057E+04
  24 F= -.17807185E+04 E0= -.17807185E+04  d E =-.178072E+04
  25 F= -.17807727E+04 E0= -.17807727E+04  d E =-.178077E+04
  26 F= -.17806339E+04 E0= -.17806339E+04  d E =-.178063E+04
  27 F= -.17808030E+04 E0= -.17808030E+04  d E =-.178080E+04
  28 F= -.17806988E+04 E0= -.17806988E+04  d E =-.178070E+04
  29 F= -.17808278E+04 E0= -.17808278E+04  d E =-.178083E+04
  30 F= -.17807891E+04 E0= -.17807891E+04  d E =-.178079E+04
  31 F= -.17808592E+04 E0= -.17808592E+04  d E =-.178086E+04
  32 F= -.17807964E+04 E0= -.17807964E+04  d E =-.178080E+04
  33 F= -.17809040E+04 E0= -.17809040E+04  d E =-.178090E+04
  34 F= -.17808928E+04 E0= -.17808928E+04  d E =-.178089E+04
  35 F= -.17808072E+04 E0= -.17808072E+04  d E =-.178081E+04
  36 F= -.17809815E+04 E0= -.17809815E+04  d E =-.178098E+04
  37 F= -.17810410E+04 E0= -.17810410E+04  d E =-.178104E+04
  38 F= -.17810545E+04 E0= -.17810545E+04  d E =-.178105E+04
  39 F= -.17809693E+04 E0= -.17809693E+04  d E =-.178097E+04
  40 F= -.17811138E+04 E0= -.17811138E+04  d E =-.178111E+04
  41 F= -.17811067E+04 E0= -.17811067E+04  d E =-.178111E+04
  42 F= -.17808157E+04 E0= -.17808157E+04  d E =-.178082E+04
  43 F= -.17812055E+04 E0= -.17812055E+04  d E =-.178121E+04
  44 F= -.17808716E+04 E0= -.17808716E+04  d E =-.178087E+04
  45 F= -.17812536E+04 E0= -.17812536E+04  d E =-.178125E+04
  46 F= -.17811491E+04 E0= -.17811491E+04  d E =-.178115E+04
  47 F= -.17812585E+04 E0= -.17812585E+04  d E =-.178126E+04
  48 F= -.17811423E+04 E0= -.17811423E+04  d E =-.178114E+04
  49 F= -.17812627E+04 E0= -.17812627E+04  d E =-.178126E+04
  50 F= -.17811931E+04 E0= -.17811931E+04  d E =-.178119E+04
  51 F= -.17812719E+04 E0= -.17812719E+04  d E =-.178127E+04
  52 F= -.17812071E+04 E0= -.17812071E+04  d E =-.178121E+04
  53 F= -.17812928E+04 E0= -.17812928E+04  d E =-.178129E+04
  54 F= -.17812394E+04 E0= -.17812394E+04  d E =-.178124E+04
  55 F= -.17812966E+04 E0= -.17812966E+04  d E =-.178130E+04
  56 F= -.17812695E+04 E0= -.17812695E+04  d E =-.178127E+04
  57 F= -.17812979E+04 E0= -.17812979E+04  d E =-.178130E+04
  58 F= -.17812591E+04 E0= -.17812591E+04  d E =-.178126E+04
  59 F= -.17812944E+04 E0= -.17812944E+04  d E =-.178129E+04
   1 F= -.17812944E+04 E0= -.17812944E+04  d E =-.142297E-22

       N       E                     dE             d eps       ncg     rms          rms(c)
DAV:   1    -0.178129435375E+04   -0.17813E+04   -0.17528E-04   440   0.124E-01    0.122E-02
DAV:   2    -0.178129436229E+04   -0.85376E-05   -0.17239E-04   408   0.454E-02    0.149E-02
DAV:   3    -0.178129436552E+04   -0.32251E-05   -0.48582E-05   408   0.210E-02    0.165E-02
DAV:   4    -0.178129437388E+04   -0.83670E-05   -0.30702E-05   408   0.219E-02
   1 F= -.17812944E+04 E0= -.17812944E+04  d E =-.142297E-22

  free  energy   TOTEN  =     -1781.29437388 eV
  energy  without entropy=    -1781.29437388  energy(sigma->0) =    -1781.29437388
```

It has 2 holes more than the nominal charges would give. It started from an earlier relaxed structure of charge 0, whose atoms had ended in other places. In 61 steps F fell by 0.87 eV, E0 ended at −1781.2944 eV, and the largest force ended at 0.195 eV/Å. Its electrons are even in number, and this run had no unpaired spins. The relaxation and the second sampling of k took 93 min of wall time on 16 CPU cores.

Its atoms are B 1 to 17, O 18 to 71, Sn 72 to 84 and Pb 85 to 99. These are the relaxed atoms nearest to the defect, and any others that moved far.

| Atom | From the defect (Å) | Offset x, y, z (Å) | Moved (Å) |
|---|---|---|---|
| Sn80 (the defect's) | 0.00 | 0.00 0.00 0.00 | 1.42 |
| O60 | 2.04 | −0.91 −0.30 −1.81 | 1.29 |
| O38 | 2.05 | −1.29 1.53 0.42 | 0.50 |
| O57 | 2.05 | 1.61 1.25 −0.24 | 0.55 |
| Sn82 | 3.16 | 2.80 0.58 1.33 | 0.43 |
| Sn77 | 3.26 | −2.96 0.63 1.22 | 0.37 |
| Pb96 | 3.51 | 0.05 −1.49 3.18 | 0.17 |
| B15 | 3.54 | −0.13 −3.51 0.46 | 0.13 |
| Pb93 | 3.70 | −2.84 −2.17 −0.95 | 0.42 |
| Sn83 | 3.73 | −0.42 −0.95 −3.58 | 0.83 |
| O61 | 3.73 | 0.21 −3.28 1.78 | 0.32 |
| O54 | 3.75 | 1.86 1.90 2.65 | 0.34 |
| O63 | 3.81 | 1.48 −0.24 −3.50 | 0.89 |
| Pb98 | 3.82 | 2.57 −2.58 −1.16 | 0.25 |
| O70 | 3.89 | −1.47 −3.60 0.11 | 0.52 |
| Pb85 | 4.00 | −2.40 2.52 −1.98 | 0.32 |
| O67 | 4.47 | −1.85 −2.53 −3.18 | 1.78 |
| O50 | 4.66 | −1.47 1.67 4.10 | 0.56 |
| O52 | 4.66 | 0.91 4.54 0.53 | 0.34 |
| O36 | 4.70 | −3.27 2.11 2.62 | 0.60 |
| O47 | 4.70 | −1.95 −2.23 3.65 | 0.33 |
| O56 | 4.78 | 4.32 1.88 0.81 | 0.33 |
| O62 | 4.95 | −1.48 0.29 −4.71 | 0.56 |
| O24 | 5.00 | 4.51 1.48 −1.56 | 0.54 |

These pairs are much closer than any of their kind in the perfect crystal: Sn–Sn at 2.90 Å.

VASP's levels round the last filled one were these, in eV.

```
 k-point     1 :       0.2300   -0.2300   -0.2080
  band No.  band energies     occupation
    378       2.7736      2.00000
    379       2.9257      2.00000
    380       2.9676      2.00000
    381       3.0611      2.00000
    382       3.2631      2.00000
    383       3.4147      2.00000
    384       4.9254      0.00000
    385       5.8602      0.00000
    386       6.0628      0.00000
    387       6.3293      0.00000
    388       6.3860      0.00000
    389       6.5378      0.00000
```

The mean potential at the atoms differs from the perfect cell's so that −0.117 eV is added to each, and the perfect cell's highest filled level, 3.310 eV, is taken away. The shares are from VASP's projections on the atoms.

| Band | Level (eV) | Filling | Atoms spanned | Largest shares |
|---|---|---|---|---|
| 383 | −0.01 | 1.00 | 15.7 | Sn80 20%, O38 7%, O60 7% |
| 384 | 1.50 | 0.00 | 7.2 | Sn83 28%, Sn81 19%, O67 8% |

VASP's potentials at the atoms were these, in eV.

```
       1 -30.4852       2 -30.2906       3 -30.6342       4 -30.2010       5 -30.5448
       6 -30.4996       7 -30.5286       8 -30.3205       9 -30.6486      10 -30.2623
      11 -30.8147      12 -30.4096      13 -30.4403      14 -30.5557      15 -30.2815
      16 -30.6709      17 -30.8016      18 -74.9687      19 -75.0085      20 -75.0869
      21 -75.2348      22 -74.9212      23 -74.9670      24 -75.1818      25 -74.7175
      26 -75.1009      27 -75.0791      28 -74.7994      29 -74.6751      30 -75.0542
      31 -74.8060      32 -74.9040      33 -75.1180      34 -74.8118      35 -74.8372
      36 -75.0667      37 -74.9048      38 -74.2619      39 -75.2098      40 -74.9110
      41 -75.0638      42 -75.3436      43 -74.8117      44 -75.0990      45 -75.1056
      46 -74.9227      47 -74.7787      48 -75.3147      49 -74.7680      50 -74.9844
      51 -74.9888      52 -74.7998      53 -74.7540      54 -74.9527      55 -75.5576
      56 -75.1137      57 -74.4354      58 -75.4038      59 -75.4583      60 -74.7331
      61 -74.6709      62 -75.5417      63 -75.3749      64 -74.7719      65 -74.9265
      66 -75.1050      67 -75.6607      68 -74.9987      69 -74.9109      70 -74.7835
      71 -74.8315      72-107.8130      73-107.9676      74-107.9796      75-107.8551
      76-107.9165      77-107.7700      78-108.0855      79-107.9592      80-107.5572
      81-108.8340      82-107.8347      83-109.0123      84-108.0387      85 -98.6611
      86 -98.9128      87 -98.8322      88 -98.9005      89 -98.4720      90 -98.5527
      91 -98.8878      92 -98.6594      93 -99.1477      94 -98.6376      95 -98.9157
      96 -98.9379      97 -98.8137      98 -98.9442      99 -98.5169
```

The point-charge model gives +0.125 eV for the images. Beyond 5.51 Å the 60 far atoms' potentials differ from the model's by −0.058 V, with a scatter of 0.190 V. So E_corr = 0.125 − (+1)(−0.058) = +0.183 eV.

E_defect − E_perfect = −1781.2944 − (−1764.2597) = −17.035 eV.

With the second sampling of k the same atoms gave this.

```
   1 F= -.17812364E+04 E0= -.17812364E+04  d E =-.216697E-17
```

There the difference is −1781.2364 − (−1764.1724) = −17.064 eV. The error bar is √(0.029² + 0.190² + 0.009²), which is rounded to 0.19 eV.

Against the pure elements, with E_F = 0, E_f = −17.035 + (0.183) − (−24.338) + (−7.321) + (+1)(3.124) = 3.29 ± 0.19 eV. It becomes 3.29 − (0.08) + (−2.26) = 0.95 eV when fixed by the rival phases. The first start shown for this charge has a formation energy lower by 1.191 eV, and that one counts.

##### Charge +1, another start, started with one Sn oxidised by two

VASP printed this energy after each step of the relaxation, in eV, and then these last iterations.

```
   1 F= -.17659760E+04 E0= -.17659760E+04  d E =-.530815E-18
   1 F= -.17712752E+04 E0= -.17712752E+04  d E =-.177128E+04
   2 F= -.17757997E+04 E0= -.17757997E+04  d E =-.177580E+04
   3 F= -.17776874E+04 E0= -.17776874E+04  d E =-.177769E+04
   4 F= -.17780780E+04 E0= -.17780780E+04  d E =-.177808E+04
   5 F= -.17782368E+04 E0= -.17782368E+04  d E =-.177824E+04
   6 F= -.17786920E+04 E0= -.17786920E+04  d E =-.177869E+04
   7 F= -.17788956E+04 E0= -.17788956E+04  d E =-.177890E+04
   8 F= -.17790756E+04 E0= -.17790756E+04  d E =-.177908E+04
   9 F= -.17792497E+04 E0= -.17792497E+04  d E =-.177925E+04
  10 F= -.17799498E+04 E0= -.17799498E+04  d E =-.177995E+04
  11 F= -.17786659E+04 E0= -.17786659E+04  d E =-.177867E+04
  12 F= -.17804985E+04 E0= -.17804985E+04  d E =-.178050E+04
  13 F= -.17801709E+04 E0= -.17801709E+04  d E =-.178017E+04
  14 F= -.17808004E+04 E0= -.17808004E+04  d E =-.178080E+04
  15 F= -.17806095E+04 E0= -.17806095E+04  d E =-.178061E+04
  16 F= -.17809625E+04 E0= -.17809625E+04  d E =-.178096E+04
  17 F= -.17810116E+04 E0= -.17810116E+04  d E =-.178101E+04
  18 F= -.17805625E+04 E0= -.17805625E+04  d E =-.178056E+04
  19 F= -.17810671E+04 E0= -.17810671E+04  d E =-.178107E+04
  20 F= -.17805781E+04 E0= -.17805781E+04  d E =-.178058E+04
  21 F= -.17811140E+04 E0= -.17811140E+04  d E =-.178111E+04
  22 F= -.17808752E+04 E0= -.17808752E+04  d E =-.178088E+04
  23 F= -.17811403E+04 E0= -.17811403E+04  d E =-.178114E+04
  24 F= -.17809058E+04 E0= -.17809058E+04  d E =-.178091E+04
  25 F= -.17811277E+04 E0= -.17811277E+04  d E =-.178113E+04
  26 F= -.17809444E+04 E0= -.17809444E+04  d E =-.178094E+04
  27 F= -.17811647E+04 E0= -.17811647E+04  d E =-.178116E+04
  28 F= -.17808543E+04 E0= -.17808543E+04  d E =-.178085E+04
  29 F= -.17811777E+04 E0= -.17811777E+04  d E =-.178118E+04
  30 F= -.17809232E+04 E0= -.17809232E+04  d E =-.178092E+04
  31 F= -.17812210E+04 E0= -.17812210E+04  d E =-.178122E+04
  32 F= -.17811176E+04 E0= -.17811176E+04  d E =-.178112E+04
  33 F= -.17812429E+04 E0= -.17812429E+04  d E =-.178124E+04
  34 F= -.17811607E+04 E0= -.17811607E+04  d E =-.178116E+04
  35 F= -.17812575E+04 E0= -.17812575E+04  d E =-.178126E+04
  36 F= -.17812241E+04 E0= -.17812241E+04  d E =-.178122E+04
  37 F= -.17812687E+04 E0= -.17812687E+04  d E =-.178127E+04
  38 F= -.17812368E+04 E0= -.17812368E+04  d E =-.178124E+04
  39 F= -.17812743E+04 E0= -.17812743E+04  d E =-.178127E+04
  40 F= -.17812630E+04 E0= -.17812630E+04  d E =-.178126E+04
  41 F= -.17812560E+04 E0= -.17812560E+04  d E =-.178126E+04
  42 F= -.17812243E+04 E0= -.17812243E+04  d E =-.178122E+04
  43 F= -.17812673E+04 E0= -.17812673E+04  d E =-.178127E+04
  44 F= -.17812226E+04 E0= -.17812226E+04  d E =-.178122E+04
   1 F= -.17812673E+04 E0= -.17812673E+04  d E =-.176847E-26

       N       E                     dE             d eps       ncg     rms          rms(c)
...
DAV:   7    -0.178126962536E+04    0.26820E-02   -0.36739E-02  1104   0.612E-01    0.367E-01
DAV:   8    -0.178126714471E+04    0.24807E-02   -0.29359E-02  1168   0.638E-01    0.163E-01
DAV:   9    -0.178126856627E+04   -0.14216E-02   -0.15203E-02   920   0.262E-01    0.258E-01
DAV:  10    -0.178126771931E+04    0.84696E-03   -0.26167E-03   896   0.136E-01    0.166E-01
DAV:  11    -0.178126730757E+04    0.41174E-03   -0.43204E-03   728   0.151E-01    0.367E-02
DAV:  12    -0.178126731317E+04   -0.55984E-05   -0.66342E-04   552   0.814E-02
   1 F= -.17812673E+04 E0= -.17812673E+04  d E =-.176847E-26

  free  energy   TOTEN  =     -1781.26731317 eV
  energy  without entropy=    -1781.26731317  energy(sigma->0) =    -1781.26731317
```

It has 2 holes more than the nominal charges would give. It started from the atoms of charge 0, with that cation's neighbours drawn in. In 46 steps F fell by 15.29 eV, E0 ended at −1781.2673 eV, and the largest force ended at 0.395 eV/Å. Its electrons are even in number, and this run had no unpaired spins. The relaxation and the second sampling of k took 83 min of wall time on 16 CPU cores.

Its atoms are B 1 to 17, O 18 to 71, Sn 72 to 84 and Pb 85 to 99. These are the relaxed atoms nearest to the defect, and any others that moved far.

| Atom | From the defect (Å) | Offset x, y, z (Å) | Moved (Å) |
|---|---|---|---|
| Sn80 (the defect's) | 0.00 | 0.00 0.00 0.00 | 1.42 |
| O60 | 2.04 | −0.89 −0.18 −1.83 | 1.21 |
| O38 | 2.05 | −1.31 1.49 0.52 | 0.50 |
| O57 | 2.08 | 1.58 1.34 −0.17 | 0.44 |
| Sn82 | 3.15 | 2.80 0.55 1.34 | 0.39 |
| Sn77 | 3.28 | −2.98 0.56 1.25 | 0.39 |
| Pb96 | 3.51 | 0.06 −1.47 3.19 | 0.16 |
| B15 | 3.58 | −0.08 −3.55 0.51 | 0.15 |
| Pb93 | 3.64 | −2.78 −2.15 −0.93 | 0.39 |
| Sn83 | 3.71 | −0.41 −0.89 −3.57 | 0.82 |
| Pb98 | 3.77 | 2.55 −2.52 −1.19 | 0.18 |
| O63 | 3.78 | 1.49 −0.15 −3.47 | 0.82 |
| O61 | 3.79 | 0.20 −3.31 1.84 | 0.33 |
| O54 | 3.81 | 1.92 1.79 2.75 | 0.21 |
| O70 | 3.87 | −1.39 −3.61 0.08 | 0.58 |
| Pb89 | 3.89 | −0.23 3.27 2.10 | 0.35 |
| Pb85 | 3.99 | −2.38 2.56 −1.93 | 0.32 |
| O71 | 4.04 | 0.93 −3.91 −0.37 | 0.41 |
| O67 | 4.41 | −1.82 −2.46 −3.18 | 1.85 |
| O50 | 4.65 | −1.38 1.85 4.04 | 0.42 |
| O47 | 4.72 | −1.95 −2.23 3.68 | 0.31 |
| O36 | 4.75 | −3.36 1.96 2.72 | 0.44 |
| O62 | 4.96 | −1.46 0.33 −4.72 | 0.58 |
| O24 | 4.99 | 4.53 1.44 −1.51 | 0.50 |

These pairs are much closer than any of their kind in the perfect crystal: Sn–Sn at 2.91 Å.

VASP's levels round the last filled one were these, in eV.

```
 k-point     1 :       0.2300   -0.2300   -0.2080
  band No.  band energies     occupation
    378       2.7901      2.00000
    379       2.9542      2.00000
    380       2.9679      2.00000
    381       3.0689      2.00000
    382       3.2531      2.00000
    383       3.3732      2.00000
    384       4.9144      0.00000
    385       5.8690      0.00000
    386       6.0164      0.00000
    387       6.2868      0.00000
    388       6.3744      0.00000
    389       6.5125      0.00000
```

The mean potential at the atoms differs from the perfect cell's so that −0.120 eV is added to each, and the perfect cell's highest filled level, 3.310 eV, is taken away. The shares are from VASP's projections on the atoms.

| Band | Level (eV) | Filling | Atoms spanned | Largest shares |
|---|---|---|---|---|
| 383 | −0.06 | 1.00 | 21.4 | Sn80 15%, Sn76 8%, O38 6% |
| 384 | 1.48 | 0.00 | 6.9 | Sn83 29%, Sn81 19%, O67 8% |

VASP's potentials at the atoms were these, in eV.

```
       1 -30.5543       2 -30.2260       3 -30.6521       4 -30.1535       5 -30.5811
       6 -30.5485       7 -30.4730       8 -30.2659       9 -30.6790      10 -30.2362
      11 -30.8083      12 -30.3652      13 -30.4424      14 -30.5031      15 -30.3384
      16 -30.5810      17 -30.8312      18 -75.0520      19 -74.9685      20 -75.1266
      21 -75.3304      22 -74.8670      23 -74.9746      24 -75.1699      25 -74.6961
      26 -75.0448      27 -75.0908      28 -74.7334      29 -74.5940      30 -75.0727
      31 -74.8544      32 -74.9922      33 -75.1612      34 -74.7786      35 -74.7897
      36 -75.0079      37 -74.9027      38 -74.2999      39 -75.2050      40 -74.9149
      41 -74.9898      42 -75.3755      43 -74.8293      44 -75.1515      45 -75.1076
      46 -74.8481      47 -74.7000      48 -75.3106      49 -74.7867      50 -75.0069
      51 -74.9895      52 -74.7898      53 -74.7035      54 -74.9216      55 -75.5029
      56 -75.1223      57 -74.4099      58 -75.4705      59 -75.4678      60 -74.7291
      61 -74.7534      62 -75.5434      63 -75.3222      64 -74.7561      65 -74.9150
      66 -75.0155      67 -75.7578      68 -74.9745      69 -74.9761      70 -74.7851
      71 -74.8580      72-107.8407      73-107.9721      74-108.0540      75-107.8568
      76-107.8566      77-107.7779      78-108.0867      79-107.9272      80-107.6157
      81-108.8699      82-107.8105      83-109.0209      84-107.9987      85 -98.6623
      86 -98.8470      87 -98.8154      88 -98.9295      89 -98.4052      90 -98.5298
      91 -98.8739      92 -98.5937      93 -99.1952      94 -98.6153      95 -98.9755
      96 -98.9743      97 -98.7181      98 -98.9533      99 -98.5846
```

The point-charge model gives +0.125 eV for the images. Beyond 5.51 Å the 59 far atoms' potentials differ from the model's by −0.055 V, with a scatter of 0.197 V. So E_corr = 0.125 − (+1)(−0.055) = +0.181 eV.

E_defect − E_perfect = −1781.2673 − (−1764.2597) = −17.008 eV.

With the second sampling of k the same atoms gave this.

```
   1 F= -.17812194E+04 E0= -.17812194E+04  d E =-.331227E-26
```

There the difference is −1781.2194 − (−1764.1724) = −17.047 eV. The error bar is √(0.039² + 0.197² + 0.013²), which is rounded to 0.20 eV.

Against the pure elements, with E_F = 0, E_f = −17.008 + (0.181) − (−24.338) + (−7.321) + (+1)(3.124) = 3.31 ± 0.20 eV. It becomes 3.31 − (0.08) + (−2.26) = 0.98 eV when fixed by the rival phases. The first start shown for this charge has a formation energy lower by 1.216 eV, and that one counts.

##### Charge 0, from the atoms of charge +1

VASP printed this energy after each step of the relaxation, in eV, and then these last iterations.

```
   1 F= -.17770006E+04 E0= -.17770006E+04  d E =-.562064E-09  mag=     1.0000
   1 F= -.17765360E+04 E0= -.17765360E+04  d E =-.177654E+04  mag=     1.0000
   2 F= -.17771463E+04 E0= -.17771463E+04  d E =-.177715E+04  mag=     1.0000
   3 F= -.17772313E+04 E0= -.17772313E+04  d E =-.177723E+04  mag=     1.0000
   4 F= -.17769170E+04 E0= -.17769170E+04  d E =-.177692E+04  mag=     1.0000
   5 F= -.17771133E+04 E0= -.17771133E+04  d E =-.177711E+04  mag=     1.0000
   6 F= -.17772987E+04 E0= -.17772987E+04  d E =-.177730E+04  mag=     1.0000
   7 F= -.17769987E+04 E0= -.17769987E+04  d E =-.177700E+04  mag=     1.0000
   8 F= -.17773283E+04 E0= -.17773283E+04  d E =-.177733E+04  mag=     1.0000
   9 F= -.17772938E+04 E0= -.17772938E+04  d E =-.177729E+04  mag=     1.0000
  10 F= -.17773457E+04 E0= -.17773457E+04  d E =-.177735E+04  mag=     1.0000
  11 F= -.17772784E+04 E0= -.17772784E+04  d E =-.177728E+04  mag=     1.0000
  12 F= -.17773527E+04 E0= -.17773527E+04  d E =-.177735E+04  mag=     1.0000
  13 F= -.17773140E+04 E0= -.17773140E+04  d E =-.177731E+04  mag=     1.0000
  14 F= -.17773614E+04 E0= -.17773614E+04  d E =-.177736E+04  mag=     1.0000
  15 F= -.17773155E+04 E0= -.17773155E+04  d E =-.177732E+04  mag=     1.0000
  16 F= -.17773516E+04 E0= -.17773516E+04  d E =-.177735E+04  mag=     1.0000
  17 F= -.17773353E+04 E0= -.17773353E+04  d E =-.177734E+04  mag=     1.0000
  18 F= -.17773004E+04 E0= -.17773004E+04  d E =-.177730E+04  mag=     1.0000
  19 F= -.17773588E+04 E0= -.17773588E+04  d E =-.177736E+04  mag=     1.0000
  20 F= -.17772983E+04 E0= -.17772983E+04  d E =-.177730E+04  mag=     1.0000
  21 F= -.17773565E+04 E0= -.17773565E+04  d E =-.177736E+04  mag=     1.0000
   1 F= -.17773564E+04 E0= -.17773564E+04  d E =-.184985E-17  mag=     1.0000

       N       E                     dE             d eps       ncg     rms          rms(c)
DAV:   1    -0.177735645540E+04   -0.17774E+04   -0.45861E-04  1064   0.126E-01    0.273E-02
DAV:   2    -0.177735643027E+04    0.25129E-04   -0.19114E-04   832   0.590E-02    0.206E-02
DAV:   3    -0.177735643284E+04   -0.25682E-05   -0.29287E-04   984   0.454E-02    0.157E-02
DAV:   4    -0.177735643587E+04   -0.30340E-05   -0.60253E-05   816   0.306E-02
   1 F= -.17773564E+04 E0= -.17773564E+04  d E =-.184985E-17  mag=     1.0000

  free  energy   TOTEN  =     -1777.35643587 eV
  energy  without entropy=    -1777.35643587  energy(sigma->0) =    -1777.35643587
```

It has 1 hole more than the nominal charges would give. It started from an earlier relaxed structure of charge +1, whose atoms had ended in other places. In 23 steps F fell by 0.36 eV, E0 ended at −1777.3564 eV, and the largest force ended at 0.314 eV/Å. The cell's moment is 1.00 μB. The relaxation and the second sampling of k took 75 min of wall time on 16 CPU cores.

Its atoms are B 1 to 17, O 18 to 71, Sn 72 to 84 and Pb 85 to 99. These are the relaxed atoms nearest to the defect, and any others that moved far or hold much spin, with the moments that VASP found in their spheres.

| Atom | From the defect (Å) | Offset x, y, z (Å) | Moved (Å) | Moment (μB) |
|---|---|---|---|---|
| Sn80 (the defect's) | 0.00 | 0.00 0.00 0.00 | 1.37 | 0.00 |
| O60 | 2.00 | −0.88 −1.30 −1.25 | 0.72 | 0.00 |
| O38 | 2.01 | −0.70 −0.76 1.72 | 0.54 | 0.00 |
| O57 | 2.02 | 1.74 −1.02 0.06 | 0.47 | 0.00 |
| O35 | 2.10 | −1.71 1.22 −0.05 | 0.53 | 0.01 |
| O52 | 2.11 | 0.98 1.57 1.02 | 0.60 | 0.02 |
| O49 | 2.14 | 0.59 1.17 −1.70 | 0.22 | 0.00 |
| B4 | 3.17 | −2.48 1.70 1.02 | 0.28 | 0.00 |
| B10 | 3.18 | 2.39 1.75 1.16 | 0.23 | 0.00 |
| B12 | 3.22 | 0.12 1.09 −3.02 | 0.24 | 0.00 |
| Pb85 | 3.40 | −2.92 −0.19 −1.73 | 0.52 | 0.00 |
| Pb89 | 3.41 | 0.04 0.87 3.30 | 0.47 | 0.00 |
| Pb90 | 3.43 | 2.94 −0.11 −1.76 | 0.39 | 0.00 |
| Pb88 | 3.43 | 0.24 3.39 −0.50 | 0.52 | 0.20 |
| Sn77 | 3.56 | −2.18 −2.16 1.80 | 0.32 | 0.00 |
| Sn83 | 3.65 | −0.05 −2.94 −2.16 | 0.35 | 0.00 |
| O22 | 3.66 | −1.23 1.02 −3.30 | 0.43 | 0.00 |
| O54 | 3.89 | 2.06 −0.75 3.21 | 0.41 | 0.00 |
| O34 | 4.37 | −3.82 1.92 0.87 | 0.32 | 0.00 |
| O62 | 4.83 | −1.16 −2.61 −3.89 | 0.60 | 0.00 |
| O45 | 5.12 | −3.34 −2.56 −2.92 | 0.50 | 0.00 |
| O31 | 5.27 | −4.50 1.79 −2.08 | 0.59 | 0.00 |
| B11 | 5.44 | −2.52 −2.64 −4.03 | 0.46 | 0.00 |
| O40 | 5.57 | 3.91 1.90 −3.49 | 0.50 | 0.00 |

VASP's levels round the last filled one were these, in eV.

```
 spin component 1
 k-point     1 :       0.2300   -0.2300   -0.2080
  band No.  band energies     occupation
    379       2.8365      1.00000
    380       2.9463      1.00000
    381       3.0071      1.00000
    382       3.0971      1.00000
    383       3.4227      1.00000
    384       4.7771      1.00000
    385       5.7305      0.00000
    386       6.0020      0.00000
    387       6.1961      0.00000
    388       6.3087      0.00000
    389       6.4678      0.00000
    390       6.6064      0.00000
 spin component 2
 k-point     1 :       0.2300   -0.2300   -0.2080
  band No.  band energies     occupation
    378       2.7879      1.00000
    379       2.8611      1.00000
    380       2.9751      1.00000
    381       3.0115      1.00000
    382       3.1035      1.00000
    383       3.4286      1.00000
    384       5.4667      0.00000
    385       5.8203      0.00000
    386       6.1080      0.00000
    387       6.2779      0.00000
    388       6.4111      0.00000
    389       6.5587      0.00000
```

The mean potential at the atoms differs from the perfect cell's so that −0.145 eV is added to each, and the perfect cell's highest filled level, 3.310 eV, is taken away. The shares are from VASP's projections on the atoms.

| Spin | Band | Level (eV) | Filling | Atoms spanned | Largest shares |
|---|---|---|---|---|---|
| up | 384 | 1.32 | 1.00 | 5.2 | Pb88 42%, Sn74 10%, Sn78 6% |
| up | 385 | 2.28 | 0.00 | 12.5 | Pb88 24%, Sn78 10%, Sn73 8% |
| down | 383 | −0.03 | 1.00 | 36.2 | Sn72 7%, Sn75 7%, Sn76 6% |
| down | 384 | 2.01 | 0.00 | 11.2 | Pb88 27%, Sn74 8%, Sn78 7% |

E_defect − E_perfect = −1777.3564 − (−1764.2597) = −13.097 eV.

With the second sampling of k the same atoms gave this.

```
   1 F= -.17772682E+04 E0= -.17772682E+04  d E =-.378107E-11  mag=     1.0000
```

There the difference is −1777.2682 − (−1764.1724) = −13.096 eV. The error bar is √(0.001² + 0.011²), which is rounded to 0.01 eV.

Against the pure elements, with E_F = 0, E_f = −13.097 − (−24.338) + (−7.321) = 3.92 ± 0.01 eV. It becomes 3.92 − (0.08) + (−2.26) = 1.58 eV when fixed by the rival phases.

##### Charge 0, another start, from the atoms of charge −1

VASP printed this energy after each step of the relaxation, in eV, and then these last iterations.

```
   1 F= -.17768155E+04 E0= -.17768155E+04  d E =-.578662E-04  mag=     0.9988
   1 F= -.17744204E+04 E0= -.17744204E+04  d E =-.177442E+04  mag=     1.0000
   2 F= -.17767404E+04 E0= -.17767404E+04  d E =-.177674E+04  mag=     1.0000
   3 F= -.17768589E+04 E0= -.17768589E+04  d E =-.177686E+04  mag=     0.9999
   4 F= -.17768387E+04 E0= -.17768387E+04  d E =-.177684E+04  mag=     1.0000
   5 F= -.17768882E+04 E0= -.17768882E+04  d E =-.177689E+04  mag=     1.0000
   6 F= -.17768757E+04 E0= -.17768757E+04  d E =-.177688E+04  mag=     1.0000
   7 F= -.17767950E+04 E0= -.17767950E+04  d E =-.177680E+04  mag=     1.0000
   8 F= -.17768925E+04 E0= -.17768925E+04  d E =-.177689E+04  mag=     1.0000
   9 F= -.17768353E+04 E0= -.17768353E+04  d E =-.177684E+04  mag=     1.0000
  10 F= -.17769151E+04 E0= -.17769151E+04  d E =-.177692E+04  mag=     1.0000
  11 F= -.17769082E+04 E0= -.17769082E+04  d E =-.177691E+04  mag=     1.0000
  12 F= -.17768588E+04 E0= -.17768588E+04  d E =-.177686E+04  mag=     1.0000
  13 F= -.17769258E+04 E0= -.17769258E+04  d E =-.177693E+04  mag=     1.0000
  14 F= -.17768864E+04 E0= -.17768864E+04  d E =-.177689E+04  mag=     1.0000
  15 F= -.17769184E+04 E0= -.17769184E+04  d E =-.177692E+04  mag=     1.0000
  16 F= -.17769078E+04 E0= -.17769078E+04  d E =-.177691E+04  mag=     1.0000
  17 F= -.17768509E+04 E0= -.17768509E+04  d E =-.177685E+04  mag=     1.0000
  18 F= -.17769337E+04 E0= -.17769337E+04  d E =-.177693E+04  mag=     1.0000
  19 F= -.17768886E+04 E0= -.17768886E+04  d E =-.177689E+04  mag=     1.0000
  20 F= -.17769308E+04 E0= -.17769308E+04  d E =-.177693E+04  mag=     1.0000
  21 F= -.17768999E+04 E0= -.17768999E+04  d E =-.177690E+04  mag=     1.0000
  22 F= -.17769362E+04 E0= -.17769362E+04  d E =-.177694E+04  mag=     1.0000
  23 F= -.17769080E+04 E0= -.17769080E+04  d E =-.177691E+04  mag=     1.0000
  24 F= -.17769414E+04 E0= -.17769414E+04  d E =-.177694E+04  mag=     1.0000
  25 F= -.17769064E+04 E0= -.17769064E+04  d E =-.177691E+04  mag=     1.0000
  26 F= -.17769404E+04 E0= -.17769404E+04  d E =-.177694E+04  mag=     1.0000
  27 F= -.17769180E+04 E0= -.17769180E+04  d E =-.177692E+04  mag=     1.0000
  28 F= -.17769318E+04 E0= -.17769318E+04  d E =-.177693E+04  mag=     1.0000
  29 F= -.17769145E+04 E0= -.17769145E+04  d E =-.177691E+04  mag=     1.0000
   1 F= -.17769145E+04 E0= -.17769145E+04  d E =-.816381E-15  mag=     1.0000
   1 F= -.17769414E+04 E0= -.17769414E+04  d E =-.117739E-15  mag=     1.0000

       N       E                     dE             d eps       ncg     rms          rms(c)
...
DAV:   7    -0.177694885965E+04   -0.19072E-02   -0.45927E-02  2280   0.723E-01    0.565E-01
DAV:   8    -0.177694127061E+04    0.75890E-02   -0.50787E-02  2424   0.732E-01    0.255E-01
DAV:   9    -0.177694375548E+04   -0.24849E-02   -0.31605E-02  1872   0.361E-01    0.350E-01
DAV:  10    -0.177694203155E+04    0.17239E-02   -0.51621E-03  1936   0.200E-01    0.211E-01
DAV:  11    -0.177694144335E+04    0.58820E-03   -0.53327E-03  1656   0.159E-01    0.587E-02
DAV:  12    -0.177694143445E+04    0.89022E-05   -0.63886E-04  1096   0.802E-02
   1 F= -.17769414E+04 E0= -.17769414E+04  d E =-.117739E-15  mag=     1.0000

  free  energy   TOTEN  =     -1776.94143445 eV
  energy  without entropy=    -1776.94143445  energy(sigma->0) =    -1776.94143445
```

It has 1 hole more than the nominal charges would give. It started from an earlier relaxed structure of charge −1, whose atoms had ended in other places. In 32 steps F fell by 0.13 eV, E0 ended at −1776.9414 eV, and the largest force ended at 0.175 eV/Å. The cell's moment is 1.00 μB. The relaxation and the second sampling of k took 109 min of wall time on 16 CPU cores.

Its atoms are B 1 to 17, O 18 to 71, Sn 72 to 84 and Pb 85 to 99. These are the relaxed atoms nearest to the defect, and any others that moved far or hold much spin, with the moments that VASP found in their spheres.

| Atom | From the defect (Å) | Offset x, y, z (Å) | Moved (Å) | Moment (μB) |
|---|---|---|---|---|
| Sn80 (the defect's) | 0.00 | 0.00 0.00 0.00 | 1.23 | 0.00 |
| O60 | 2.03 | −0.73 0.58 −1.80 | 0.50 | 0.09 |
| O38 | 2.04 | −1.23 1.31 0.97 | 0.34 | 0.00 |
| O57 | 2.06 | 1.57 1.32 0.08 | 0.36 | 0.00 |
| Sn82 | 3.20 | 2.86 0.36 1.39 | 0.42 | 0.00 |
| Sn77 | 3.24 | −2.91 0.26 1.40 | 0.35 | 0.00 |
| Sn83 | 3.38 | −0.31 −0.70 −3.29 | 0.45 | 0.14 |
| Pb96 | 3.63 | 0.10 −1.63 3.24 | 0.17 | 0.00 |
| B15 | 3.67 | −0.08 −3.61 0.69 | 0.03 | 0.00 |
| Pb98 | 3.71 | 2.49 −2.54 −1.05 | 0.04 | 0.00 |
| O63 | 3.75 | 1.57 0.08 −3.41 | 0.41 | 0.02 |
| O54 | 3.79 | 1.94 1.38 2.95 | 0.12 | 0.00 |
| Pb89 | 3.81 | −0.15 3.08 2.24 | 0.30 | 0.00 |
| Pb93 | 3.85 | −2.63 −2.61 −1.05 | 0.06 | 0.01 |
| O50 | 4.72 | −1.38 1.76 4.15 | 0.33 | 0.01 |
| O56 | 4.80 | 4.39 1.70 0.96 | 0.34 | 0.00 |
| O47 | 4.81 | −1.93 −2.36 3.72 | 0.36 | 0.00 |
| O62 | 4.85 | −1.37 0.41 −4.64 | 0.43 | 0.02 |
| Sn81 | 6.21 | 0.05 −3.19 −5.34 | 0.14 | 0.15 |
| O48 | 6.80 | −3.34 0.30 −5.91 | 0.31 | 0.01 |
| O55 | 7.18 | 3.08 −2.20 6.10 | 0.32 | 0.05 |
| O28 | 7.34 | −1.62 5.08 5.04 | 0.32 | 0.00 |

VASP's levels round the last filled one were these, in eV.

```
 spin component 1
 k-point     1 :       0.2300   -0.2300   -0.2080
  band No.  band energies     occupation
    379       2.9121      1.00000
    380       2.9491      1.00000
    381       3.0180      1.00000
    382       3.0938      1.00000
    383       3.2201      1.00000
    384       3.4857      1.00000
    385       5.7987      0.00000
    386       5.9139      0.00000
    387       6.3027      0.00000
    388       6.3416      0.00000
    389       6.5533      0.00000
    390       6.6012      0.00000
 spin component 2
 k-point     1 :       0.2300   -0.2300   -0.2080
  band No.  band energies     occupation
    378       2.8102      1.00000
    379       2.9290      1.00000
    380       2.9784      1.00000
    381       3.0425      1.00000
    382       3.1747      1.00000
    383       3.3342      1.00000
    384       3.8000      0.00000
    385       5.8262      0.00000
    386       5.9415      0.00000
    387       6.3211      0.00000
    388       6.3582      0.00000
    389       6.5737      0.00000
```

The mean potential at the atoms differs from the perfect cell's so that −0.140 eV is added to each, and the perfect cell's highest filled level, 3.310 eV, is taken away. The shares are from VASP's projections on the atoms.

| Spin | Band | Level (eV) | Filling | Atoms spanned | Largest shares |
|---|---|---|---|---|---|
| up | 384 | 0.04 | 1.00 | 38.9 | Sn81 7%, Sn76 6%, Sn83 5% |
| up | 385 | 2.35 | 0.00 | 45.2 | Pb88 5%, Sn74 4%, Sn78 4% |
| down | 383 | −0.12 | 1.00 | 23.2 | Sn80 15%, Sn76 6%, O38 6% |
| down | 384 | 0.35 | 0.00 | 11.6 | Sn81 19%, Sn83 18%, O60 8% |

E_defect − E_perfect = −1776.9414 − (−1764.2597) = −12.682 eV.

With the second sampling of k the same atoms gave this.

```
   1 F= -.17768716E+04 E0= -.17768716E+04  d E =-.964366E-13  mag=     1.0000
```

There the difference is −1776.8716 − (−1764.1724) = −12.699 eV. The error bar is √(0.017² + 0.006²), which is rounded to 0.02 eV.

Against the pure elements, with E_F = 0, E_f = −12.682 − (−24.338) + (−7.321) = 4.34 ± 0.02 eV. It becomes 4.34 − (0.08) + (−2.26) = 2.00 eV when fixed by the rival phases. The first start shown for this charge has a formation energy lower by 0.415 eV, and that one counts.

Another start ended at nearly the same energy, in 107 min of wall time on 16 CPU cores.

```
1 F= -.17769361E+04 E0= -.17769361E+04  d E =-.611830E-14  mag=     1.0000
```

##### Charge −1

VASP printed this energy after each step of the relaxation, in eV, and then these last iterations.

```
   1 F= -.17392999E+04 E0= -.17392999E+04  d E =-.269223E-11
   1 F= -.17636085E+04 E0= -.17636085E+04  d E =-.176361E+04
   2 F= -.17644760E+04 E0= -.17644760E+04  d E =-.176448E+04
   3 F= -.17682853E+04 E0= -.17682853E+04  d E =-.176829E+04
   4 F= -.17704518E+04 E0= -.17704518E+04  d E =-.177045E+04
   5 F= -.17716394E+04 E0= -.17716394E+04  d E =-.177164E+04
   6 F= -.17707274E+04 E0= -.17707274E+04  d E =-.177073E+04
   7 F= -.17723345E+04 E0= -.17723345E+04  d E =-.177233E+04
   8 F= -.17717593E+04 E0= -.17717593E+04  d E =-.177176E+04
   9 F= -.17726426E+04 E0= -.17726426E+04  d E =-.177264E+04
  10 F= -.17724943E+04 E0= -.17724943E+04  d E =-.177249E+04
  11 F= -.17728799E+04 E0= -.17728799E+04  d E =-.177288E+04
  12 F= -.17724768E+04 E0= -.17724768E+04  d E =-.177248E+04
  13 F= -.17729363E+04 E0= -.17729363E+04  d E =-.177294E+04
  14 F= -.17728645E+04 E0= -.17728645E+04  d E =-.177286E+04
  15 F= -.17730567E+04 E0= -.17730567E+04  d E =-.177306E+04
  16 F= -.17726256E+04 E0= -.17726256E+04  d E =-.177263E+04
  17 F= -.17731180E+04 E0= -.17731180E+04  d E =-.177312E+04
  18 F= -.17728679E+04 E0= -.17728679E+04  d E =-.177287E+04
  19 F= -.17731575E+04 E0= -.17731575E+04  d E =-.177316E+04
  20 F= -.17731188E+04 E0= -.17731188E+04  d E =-.177312E+04
  21 F= -.17731878E+04 E0= -.17731878E+04  d E =-.177319E+04
  22 F= -.17730617E+04 E0= -.17730617E+04  d E =-.177306E+04
  23 F= -.17732289E+04 E0= -.17732289E+04  d E =-.177323E+04
  24 F= -.17731417E+04 E0= -.17731417E+04  d E =-.177314E+04
  25 F= -.17732598E+04 E0= -.17732598E+04  d E =-.177326E+04
  26 F= -.17732221E+04 E0= -.17732221E+04  d E =-.177322E+04
  27 F= -.17732879E+04 E0= -.17732879E+04  d E =-.177329E+04
  28 F= -.17732602E+04 E0= -.17732602E+04  d E =-.177326E+04
  29 F= -.17733106E+04 E0= -.17733106E+04  d E =-.177331E+04
  30 F= -.17733064E+04 E0= -.17733064E+04  d E =-.177331E+04
  31 F= -.17732838E+04 E0= -.17732838E+04  d E =-.177328E+04
  32 F= -.17733319E+04 E0= -.17733319E+04  d E =-.177333E+04
  33 F= -.17732726E+04 E0= -.17732726E+04  d E =-.177327E+04
  34 F= -.17733429E+04 E0= -.17733429E+04  d E =-.177334E+04
  35 F= -.17733196E+04 E0= -.17733196E+04  d E =-.177332E+04
  36 F= -.17733515E+04 E0= -.17733515E+04  d E =-.177335E+04
  37 F= -.17733333E+04 E0= -.17733333E+04  d E =-.177333E+04
  38 F= -.17733368E+04 E0= -.17733368E+04  d E =-.177334E+04
  39 F= -.17732563E+04 E0= -.17732563E+04  d E =-.177326E+04
  40 F= -.17733471E+04 E0= -.17733471E+04  d E =-.177335E+04
  41 F= -.17733049E+04 E0= -.17733049E+04  d E =-.177330E+04
  42 F= -.17733494E+04 E0= -.17733494E+04  d E =-.177335E+04
  43 F= -.17733166E+04 E0= -.17733166E+04  d E =-.177332E+04
   1 F= -.17733494E+04 E0= -.17733494E+04  d E =-.180058E-14

       N       E                     dE             d eps       ncg     rms          rms(c)
...
DAV:   7    -0.177335171443E+04    0.16155E-02   -0.27794E-02  1104   0.518E-01    0.346E-01
DAV:   8    -0.177334945739E+04    0.22570E-02   -0.29918E-02  1184   0.569E-01    0.154E-01
DAV:   9    -0.177335047078E+04   -0.10134E-02   -0.11252E-02   840   0.218E-01    0.239E-01
DAV:  10    -0.177334963829E+04    0.83249E-03   -0.28599E-03   904   0.134E-01    0.134E-01
DAV:  11    -0.177334944549E+04    0.19279E-03   -0.38254E-03   760   0.139E-01    0.407E-02
DAV:  12    -0.177334943489E+04    0.10602E-04   -0.54180E-04   528   0.758E-02
   1 F= -.17733494E+04 E0= -.17733494E+04  d E =-.180058E-14

  free  energy   TOTEN  =     -1773.34943489 eV
  energy  without entropy=    -1773.34943489  energy(sigma->0) =    -1773.34943489
```

At this charge every ion could keep its nominal one. It started from the perfect crystal's positions, slightly shaken. In 45 steps F fell by 34.05 eV, E0 ended at −1773.3494 eV, and the largest force ended at 0.275 eV/Å. Its electrons are even in number, and this run had no unpaired spins. The relaxation and the second sampling of k took 77 min of wall time on 16 CPU cores.

Its atoms are B 1 to 17, O 18 to 71, Sn 72 to 84 and Pb 85 to 99. These are the relaxed atoms nearest to the defect, and any others that moved far.

| Atom | From the defect (Å) | Offset x, y, z (Å) | Moved (Å) |
|---|---|---|---|
| Sn80 (the defect's) | 0.00 | 0.00 0.00 0.00 | 1.16 |
| O60 | 2.03 | −0.68 0.75 −1.76 | 0.43 |
| O38 | 2.04 | −1.22 1.19 1.12 | 0.42 |
| O57 | 2.06 | 1.58 1.32 0.15 | 0.36 |
| Sn82 | 3.20 | 2.87 0.29 1.38 | 0.42 |
| Sn83 | 3.25 | −0.34 −0.72 −3.15 | 0.33 |
| Sn77 | 3.29 | −2.93 0.17 1.48 | 0.42 |
| Pb96 | 3.67 | 0.12 −1.69 3.25 | 0.19 |
| Pb98 | 3.69 | 2.47 −2.54 −1.04 | 0.09 |
| B15 | 3.75 | −0.06 −3.68 0.69 | 0.04 |
| O63 | 3.76 | 1.54 0.10 −3.43 | 0.32 |
| Pb89 | 3.76 | −0.13 3.02 2.24 | 0.29 |
| O54 | 3.79 | 1.97 1.25 2.98 | 0.17 |
| Pb90 | 3.82 | 2.34 2.33 −1.91 | 0.23 |
| O62 | 4.79 | −1.34 0.42 −4.57 | 0.35 |
| O56 | 4.82 | 4.43 1.62 0.99 | 0.36 |
| O47 | 4.82 | −1.94 −2.40 3.70 | 0.40 |
| O36 | 4.83 | −3.48 1.37 3.05 | 0.33 |
| O44 | 7.68 | −6.40 0.02 −4.25 | 0.37 |

VASP's levels round the last filled one were these, in eV.

```
 k-point     1 :       0.2300   -0.2300   -0.2080
  band No.  band energies     occupation
    379       2.8993      2.00000
    380       2.9555      2.00000
    381       3.0029      2.00000
    382       3.0857      2.00000
    383       3.2648      2.00000
    384       3.4760      2.00000
    385       5.7955      0.00000
    386       5.9235      0.00000
    387       6.2672      0.00000
    388       6.3176      0.00000
    389       6.5483      0.00000
    390       6.6181      0.00000
```

The mean potential at the atoms differs from the perfect cell's so that −0.160 eV is added to each, and the perfect cell's highest filled level, 3.310 eV, is taken away. The shares are from VASP's projections on the atoms.

| Band | Level (eV) | Filling | Atoms spanned | Largest shares |
|---|---|---|---|---|
| 384 | 0.01 | 1.00 | 38 | Sn81 7%, Sn83 7%, Sn76 5% |
| 385 | 2.33 | 0.00 | 45.1 | Pb88 5%, Sn78 4%, Sn74 4% |

VASP's potentials at the atoms were these, in eV.

```
       1 -30.5693       2 -30.3470       3 -30.6568       4 -30.3329       5 -30.6116
       6 -30.4290       7 -30.5662       8 -30.3654       9 -30.5502      10 -30.2839
      11 -30.5605      12 -30.4414      13 -30.5022      14 -30.4422      15 -30.3580
      16 -30.4533      17 -30.4941      18 -75.0375      19 -75.0550      20 -75.1537
      21 -75.1540      22 -75.0054      23 -74.9559      24 -75.1639      25 -74.9084
      26 -74.9900      27 -75.0689      28 -74.9222      29 -74.6415      30 -75.0871
      31 -74.6804      32 -75.0144      33 -75.1205      34 -74.7781      35 -74.8121
      36 -75.0574      37 -74.9977      38 -74.4351      39 -75.0190      40 -74.9642
      41 -74.9997      42 -75.0241      43 -74.8646      44 -75.1072      45 -75.0822
      46 -74.8597      47 -74.7623      48 -75.0815      49 -74.8686      50 -75.0651
      51 -75.1062      52 -74.7728      53 -74.7677      54 -74.9583      55 -75.1063
      56 -75.1718      57 -74.4833      58 -75.0750      59 -75.0448      60 -74.3316
      61 -74.8426      62 -75.0125      63 -74.9532      64 -74.9013      65 -74.9397
      66 -75.0083      67 -74.9480      68 -74.9831      69 -75.0968      70 -74.8946
      71 -74.8924      72-107.9468      73-108.0503      74-108.0249      75-107.9943
      76-107.9333      77-107.7926      78-108.0504      79-108.0156      80-107.5614
      81-107.9533      82-107.8315      83-107.7540      84-108.0153      85 -98.6916
      86 -99.0484      87 -98.8283      88 -98.9733      89 -98.5669      90 -98.6593
      91 -98.9526      92 -98.6293      93 -99.0267      94 -98.6287      95 -98.7884
      96 -98.9979      97 -98.7473      98 -98.9750      99 -98.7011
```

The point-charge model gives +0.125 eV for the images. Beyond 5.51 Å the 56 far atoms' potentials differ from the model's by −0.162 V, with a scatter of 0.062 V. So E_corr = 0.125 − (−1)(−0.162) = −0.037 eV.

E_defect − E_perfect = −1773.3494 − (−1764.2597) = −9.090 eV.

With the second sampling of k the same atoms gave this.

```
   1 F= -.17732809E+04 E0= -.17732809E+04  d E =-.529686E-18
```

There the difference is −1773.2809 − (−1764.1724) = −9.109 eV. The error bar is √(0.019² + 0.062² + 0.008²), which is rounded to 0.07 eV.

Against the pure elements, with E_F = 0, E_f = −9.090 + (−0.037) − (−24.338) + (−7.321) + (−1)(3.124) = 4.77 ± 0.07 eV. It becomes 4.77 − (0.08) + (−2.26) = 2.43 eV when fixed by the rival phases.

##### Its transition levels

Its lowest states cross where E_F = (4.77 − (2.10))/2 = 1.33 eV, from +1 to −1.

#### The Sn-on-Pb antisite, on site Pb4

##### Charge +2, started with one Sn oxidised by two

VASP printed this energy after each step of the relaxation, in eV, and then these last iterations.

```
   1 F= -.17192245E+04 E0= -.17192222E+04  d E =-.457754E-02
   1 F= -.17263463E+04 E0= -.17263463E+04  d E =-.172635E+04
   2 F= -.17322732E+04 E0= -.17322732E+04  d E =-.173227E+04
   3 F= -.17343049E+04 E0= -.17343049E+04  d E =-.173430E+04
   4 F= -.17356334E+04 E0= -.17356334E+04  d E =-.173563E+04
   5 F= -.17330716E+04 E0= -.17330716E+04  d E =-.173307E+04
   6 F= -.17361287E+04 E0= -.17361287E+04  d E =-.173613E+04
   7 F= -.17363530E+04 E0= -.17363530E+04  d E =-.173635E+04
   8 F= -.17361651E+04 E0= -.17361651E+04  d E =-.173617E+04
   9 F= -.17368117E+04 E0= -.17368117E+04  d E =-.173681E+04
  10 F= -.17373411E+04 E0= -.17373411E+04  d E =-.173734E+04
  11 F= -.17359590E+04 E0= -.17359590E+04  d E =-.173596E+04
  12 F= -.17373622E+04 E0= -.17373622E+04  d E =-.173736E+04
  13 F= -.17366597E+04 E0= -.17366597E+04  d E =-.173666E+04
  14 F= -.17377355E+04 E0= -.17377355E+04  d E =-.173774E+04
  15 F= -.17375919E+04 E0= -.17375919E+04  d E =-.173759E+04
  16 F= -.17379719E+04 E0= -.17379719E+04  d E =-.173797E+04
  17 F= -.17376548E+04 E0= -.17376548E+04  d E =-.173765E+04
  18 F= -.17381254E+04 E0= -.17381254E+04  d E =-.173813E+04
  19 F= -.17377528E+04 E0= -.17377528E+04  d E =-.173775E+04
  20 F= -.17382540E+04 E0= -.17382540E+04  d E =-.173825E+04
  21 F= -.17381952E+04 E0= -.17381952E+04  d E =-.173820E+04
  22 F= -.17383640E+04 E0= -.17383640E+04  d E =-.173836E+04
  23 F= -.17383217E+04 E0= -.17383217E+04  d E =-.173832E+04
  24 F= -.17384337E+04 E0= -.17384337E+04  d E =-.173843E+04
  25 F= -.17384750E+04 E0= -.17384750E+04  d E =-.173848E+04
  26 F= -.17383349E+04 E0= -.17383349E+04  d E =-.173833E+04
  27 F= -.17385191E+04 E0= -.17385191E+04  d E =-.173852E+04
  28 F= -.17384822E+04 E0= -.17384822E+04  d E =-.173848E+04
  29 F= -.17385512E+04 E0= -.17385512E+04  d E =-.173855E+04
  30 F= -.17385709E+04 E0= -.17385709E+04  d E =-.173857E+04
  31 F= -.17384980E+04 E0= -.17384980E+04  d E =-.173850E+04
  32 F= -.17385947E+04 E0= -.17385947E+04  d E =-.173859E+04
  33 F= -.17385699E+04 E0= -.17385699E+04  d E =-.173857E+04
  34 F= -.17386139E+04 E0= -.17386139E+04  d E =-.173861E+04
  35 F= -.17385792E+04 E0= -.17385792E+04  d E =-.173858E+04
  36 F= -.17386284E+04 E0= -.17386284E+04  d E =-.173863E+04
  37 F= -.17386342E+04 E0= -.17386342E+04  d E =-.173863E+04
  38 F= -.17385977E+04 E0= -.17385977E+04  d E =-.173860E+04
  39 F= -.17386398E+04 E0= -.17386398E+04  d E =-.173864E+04
  40 F= -.17386260E+04 E0= -.17386260E+04  d E =-.173863E+04
  41 F= -.17386223E+04 E0= -.17386223E+04  d E =-.173862E+04
  42 F= -.17385567E+04 E0= -.17385567E+04  d E =-.173856E+04
  43 F= -.17386238E+04 E0= -.17386238E+04  d E =-.173862E+04
  44 F= -.17385822E+04 E0= -.17385822E+04  d E =-.173858E+04
   1 F= -.17386238E+04 E0= -.17386238E+04  d E =-.131618E-17
   1 F= -.17386398E+04 E0= -.17386398E+04  d E =-.549760E-17

       N       E                     dE             d eps       ncg     rms          rms(c)
...
DAV:   8    -0.173864020726E+04    0.13562E-01   -0.86143E-02  1352   0.103E+00    0.375E-01
DAV:   9    -0.173864501472E+04   -0.48075E-02   -0.63345E-02   896   0.526E-01    0.543E-01
DAV:  10    -0.173864176593E+04    0.32488E-02   -0.13057E-02  1000   0.293E-01    0.362E-01
DAV:  11    -0.173863965531E+04    0.21106E-02   -0.12611E-02   848   0.257E-01    0.100E-01
DAV:  12    -0.173863977034E+04   -0.11502E-03   -0.22331E-03   752   0.110E-01    0.580E-02
DAV:  13    -0.173863976633E+04    0.40066E-05   -0.93989E-04   632   0.937E-02
   1 F= -.17386398E+04 E0= -.17386398E+04  d E =-.549760E-17

  free  energy   TOTEN  =     -1738.63976633 eV
  energy  without entropy=    -1738.63976633  energy(sigma->0) =    -1738.63976633
```

It has 2 holes more than the nominal charges would give. It started from the atoms of charge 0, with that cation's neighbours drawn in. In 47 steps F fell by 19.42 eV, E0 ended at −1738.6398 eV, and the largest force ended at 0.334 eV/Å. Its electrons are even in number, and this run had no unpaired spins. The relaxation and the second sampling of k took 107 min of wall time on 16 CPU cores.

Its atoms are B 1 to 18, O 19 to 72, Sn 73 to 85 and Pb 86 to 99. These are the relaxed atoms nearest to the defect, and any others that moved far.

| Atom | From the defect (Å) | Offset x, y, z (Å) | Moved (Å) |
|---|---|---|---|
| Sn85 (the defect's) | 0.00 | 0.00 0.00 0.00 | 0.60 |
| O62 | 2.07 | −1.27 1.18 1.13 | 2.56 |
| O59 | 2.08 | −0.20 0.57 −1.98 | 2.11 |
| O36 | 2.09 | 1.90 0.80 0.32 | 1.94 |
| O72 | 2.10 | −1.75 −1.00 0.61 | 0.36 |
| O32 | 2.11 | 0.50 −1.54 −1.35 | 0.39 |
| O35 | 2.12 | 1.06 −0.94 1.58 | 0.71 |
| B16 | 2.53 | −2.18 0.15 1.27 | 0.87 |
| B6 | 2.53 | 0.34 −0.64 −2.43 | 0.63 |
| B4 | 2.54 | 2.11 −0.05 1.42 | 0.56 |
| Pb96 | 3.74 | −2.50 −2.55 −1.12 | 0.11 |
| Pb86 | 3.84 | 2.64 −2.61 −0.97 | 0.24 |
| O24 | 3.88 | 0.74 −0.93 −3.70 | 0.48 |
| O26 | 3.90 | 3.23 0.03 2.18 | 0.93 |
| O71 | 3.90 | −3.34 0.24 2.01 | 0.94 |
| O40 | 4.29 | 1.39 −3.99 0.76 | 0.54 |
| O21 | 4.30 | −0.68 −3.77 1.95 | 0.30 |
| O25 | 4.58 | 1.83 4.16 −0.57 | 0.33 |
| O66 | 4.73 | 0.74 0.18 4.67 | 0.31 |
| O23 | 4.84 | 3.63 −1.22 −2.96 | 0.30 |
| Pb89 | 4.85 | 4.79 0.70 0.27 | 0.39 |
| Pb97 | 5.14 | −2.84 1.46 4.03 | 0.30 |
| O37 | 5.20 | 1.94 −3.00 3.77 | 0.57 |
| Sn81 | 5.40 | −2.77 −0.06 −4.63 | 0.38 |

These pairs are much closer than any of their kind in the perfect crystal: B–Sn at 2.53 Å, B–Sn at 2.53 Å and B–Sn at 2.54 Å.

VASP's levels round the last filled one were these, in eV.

```
 k-point     1 :       0.2300   -0.2300   -0.2080
  band No.  band energies     occupation
    372       2.5447      2.00000
    373       2.7006      2.00000
    374       2.7756      2.00000
    375       2.8374      2.00000
    376       3.0741      2.00000
    377       3.2936      2.00000
    378       5.4073      0.00000
    379       5.6279      0.00000
    380       5.7032      0.00000
    381       5.9564      0.00000
    382       6.1726      0.00000
    383       6.2453      0.00000
```

The mean potential at the atoms differs from the perfect cell's so that +0.046 eV is added to each, and the perfect cell's highest filled level, 3.310 eV, is taken away. The shares are from VASP's projections on the atoms.

| Band | Level (eV) | Filling | Atoms spanned | Largest shares |
|---|---|---|---|---|
| 377 | 0.03 | 1.00 | 17.2 | Sn75 14%, Sn73 12%, Sn76 9% |
| 378 | 2.14 | 0.00 | 10.5 | Sn81 27%, Sn80 8%, Pb94 7% |

VASP's potentials at the atoms were these, in eV.

```
       1 -30.7322       2 -30.5515       3 -30.6172       4 -30.6493       5 -30.6231
       6 -30.5348       7 -30.9036       8 -30.4483       9 -30.7734      10 -30.4377
      11 -30.9001      12 -30.4831      13 -30.8034      14 -30.5140      15 -30.6254
      16 -30.6135      17 -30.4965      18 -30.6466      19 -75.2669      20 -75.1484
      21 -75.3600      22 -75.4521      23 -75.0502      24 -74.9810      25 -74.9527
      26 -75.2465      27 -74.9930      28 -75.0758      29 -75.2151      30 -74.9616
      31 -75.1696      32 -75.1314      33 -75.1561      34 -75.2675      35 -75.2822
      36 -75.0696      37 -75.6047      38 -75.1072      39 -75.2648      40 -75.4460
      41 -75.0813      42 -75.0455      43 -75.3318      44 -74.9082      45 -75.2609
      46 -75.6325      47 -74.8997      48 -74.9577      49 -75.5892      50 -74.7560
      51 -75.3787      52 -75.2829      53 -75.0346      54 -75.0142      55 -75.1596
      56 -75.2377      57 -75.0288      58 -75.0468      59 -74.8826      60 -75.3664
      61 -75.0717      62 -75.0543      63 -75.1239      64 -74.9959      65 -74.7910
      66 -74.9627      67 -75.1272      68 -75.0110      69 -75.3808      70 -75.3710
      71 -75.1391      72 -75.2143      73-107.9826      74-108.2375      75-107.6665
      76-108.0119      77-107.9592      78-108.2618      79-108.2848      80-108.5078
      81-108.6242      82-107.9349      83-107.8742      84-108.1397      85-108.6642
      86 -99.0796      87 -99.4536      88 -98.8937      89 -99.4960      90 -98.8791
      91 -98.7744      92 -98.9286      93 -99.1762      94 -99.5825      95 -98.9566
      96 -98.8998      97 -99.3383      98 -98.8873      99 -98.9094
```

The point-charge model gives +0.501 eV for the images. Beyond 5.51 Å the 54 far atoms' potentials differ from the model's by +0.138 V, with a scatter of 0.148 V. So E_corr = 0.501 − (+2)(0.138) = +0.225 eV.

E_defect − E_perfect = −1738.6398 − (−1764.2597) = 25.620 eV.

With the second sampling of k the same atoms gave this.

```
   1 F= -.17385815E+04 E0= -.17385815E+04  d E =-.574930E-12
```

There the difference is −1738.5815 − (−1764.1724) = 25.591 eV. The error bar is √(0.029² + 0.297² + 0.006²), which is rounded to 0.30 eV.

Against the pure elements, with E_F = 0, E_f = 25.620 + (0.225) − (−24.338) + (−55.900) + (+2)(3.124) = 0.53 ± 0.30 eV. It becomes 0.53 − (0.08) + (0.08) = 0.53 eV when fixed by the rival phases.

##### Charge 0

VASP printed this energy after each step of the relaxation, in eV, and then these last iterations.

```
   1 F= -.17328972E+04 E0= -.17328972E+04  d E =-.931142E-24
   1 F= -.17316739E+04 E0= -.17316739E+04  d E =-.173167E+04
   2 F= -.17328594E+04 E0= -.17328594E+04  d E =-.173286E+04
   3 F= -.17329595E+04 E0= -.17329595E+04  d E =-.173296E+04
   4 F= -.17327442E+04 E0= -.17327442E+04  d E =-.173274E+04
   5 F= -.17329716E+04 E0= -.17329716E+04  d E =-.173297E+04
   6 F= -.17328729E+04 E0= -.17328729E+04  d E =-.173287E+04
   7 F= -.17329781E+04 E0= -.17329781E+04  d E =-.173298E+04
   8 F= -.17329017E+04 E0= -.17329017E+04  d E =-.173290E+04
   9 F= -.17329834E+04 E0= -.17329834E+04  d E =-.173298E+04
  10 F= -.17329460E+04 E0= -.17329460E+04  d E =-.173295E+04
  11 F= -.17329798E+04 E0= -.17329798E+04  d E =-.173298E+04
  12 F= -.17329594E+04 E0= -.17329594E+04  d E =-.173296E+04
  13 F= -.17329832E+04 E0= -.17329832E+04  d E =-.173298E+04
  14 F= -.17329540E+04 E0= -.17329540E+04  d E =-.173295E+04
   1 F= -.17329832E+04 E0= -.17329832E+04  d E =-.148891E-22

       N       E                     dE             d eps       ncg     rms          rms(c)
...
DAV:   7    -0.173298513089E+04    0.22724E-02   -0.27201E-02  1088   0.522E-01    0.343E-01
DAV:   8    -0.173298352674E+04    0.16042E-02   -0.34932E-02  1128   0.630E-01    0.194E-01
DAV:   9    -0.173298419152E+04   -0.66478E-03   -0.10504E-02   808   0.211E-01    0.254E-01
DAV:  10    -0.173298325918E+04    0.93234E-03   -0.41796E-03   800   0.148E-01    0.117E-01
DAV:  11    -0.173298317783E+04    0.81347E-04   -0.24150E-03   872   0.109E-01    0.293E-02
DAV:  12    -0.173298318904E+04   -0.11206E-04   -0.26792E-04   448   0.508E-02
   1 F= -.17329832E+04 E0= -.17329832E+04  d E =-.148891E-22

  free  energy   TOTEN  =     -1732.98318904 eV
  energy  without entropy=    -1732.98318904  energy(sigma->0) =    -1732.98318904
```

At this charge every ion could keep its nominal one. It started from PET-MAD's structure, slightly shaken. In 16 steps F fell by 0.09 eV, E0 ended at −1732.9832 eV, and the largest force ended at 0.253 eV/Å. Its electrons are even in number, and this run had no unpaired spins. The relaxation and the second sampling of k took 58 min of wall time on 16 CPU cores.

Its atoms are B 1 to 18, O 19 to 72, Sn 73 to 85 and Pb 86 to 99. These are the relaxed atoms nearest to the defect, and any others that moved far.

| Atom | From the defect (Å) | Offset x, y, z (Å) | Moved (Å) |
|---|---|---|---|
| Sn85 (the defect's) | 0.00 | 0.00 0.00 0.00 | 0.09 |
| O35 | 2.08 | 1.16 −0.77 1.54 | 0.12 |
| O72 | 2.10 | −1.65 −1.14 0.61 | 0.10 |
| O32 | 2.11 | 0.60 −1.58 −1.27 | 0.10 |
| B6 | 3.06 | 0.19 −1.63 −2.59 | 0.04 |
| B16 | 3.15 | −2.46 −0.95 1.72 | 0.05 |
| B4 | 3.18 | 2.52 −0.95 1.69 | 0.06 |
| O59 | 3.44 | −1.16 −1.53 −2.85 | 0.06 |
| O36 | 3.57 | 3.32 −1.17 0.60 | 0.04 |
| O62 | 3.68 | −1.91 −0.95 3.00 | 0.02 |
| Sn75 | 3.68 | 2.44 2.09 −1.80 | 0.03 |
| Sn82 | 3.77 | −0.02 2.96 2.34 | 0.04 |
| Sn83 | 3.80 | −2.61 2.08 −1.81 | 0.03 |
| Pb96 | 3.93 | −2.39 −2.96 −1.00 | 0.03 |

VASP's levels round the last filled one were these, in eV.

```
 k-point     1 :       0.2300   -0.2300   -0.2080
  band No.  band energies     occupation
    373       2.5448      2.00000
    374       2.7025      2.00000
    375       2.8262      2.00000
    376       2.8549      2.00000
    377       2.9596      2.00000
    378       3.3474      2.00000
    379       5.5479      0.00000
    380       5.7371      0.00000
    381       6.0500      0.00000
    382       6.4919      0.00000
    383       6.5156      0.00000
    384       6.5468      0.00000
```

The mean potential at the atoms differs from the perfect cell's so that +0.016 eV is added to each, and the perfect cell's highest filled level, 3.310 eV, is taken away. The shares are from VASP's projections on the atoms.

| Band | Level (eV) | Filling | Atoms spanned | Largest shares |
|---|---|---|---|---|
| 378 | 0.05 | 1.00 | 38.8 | Sn75 6%, Sn85 6%, Sn83 5% |
| 379 | 2.25 | 0.00 | 46.6 | Pb94 4%, Pb89 4%, Pb97 4% |

E_defect − E_perfect = −1732.9832 − (−1764.2597) = 31.277 eV.

With the second sampling of k the same atoms gave this.

```
   1 F= -.17328971E+04 E0= -.17328971E+04  d E =-.745687E-14
```

There the difference is −1732.8972 − (−1764.1724) = 31.275 eV. The error bar is √(0.001² + 0.006²), which is rounded to 0.01 eV.

Against the pure elements, with E_F = 0, E_f = 31.277 − (−24.338) + (−55.900) = −0.29 ± 0.01 eV. It becomes −0.29 − (0.08) + (0.08) = −0.28 eV when fixed by the rival phases.

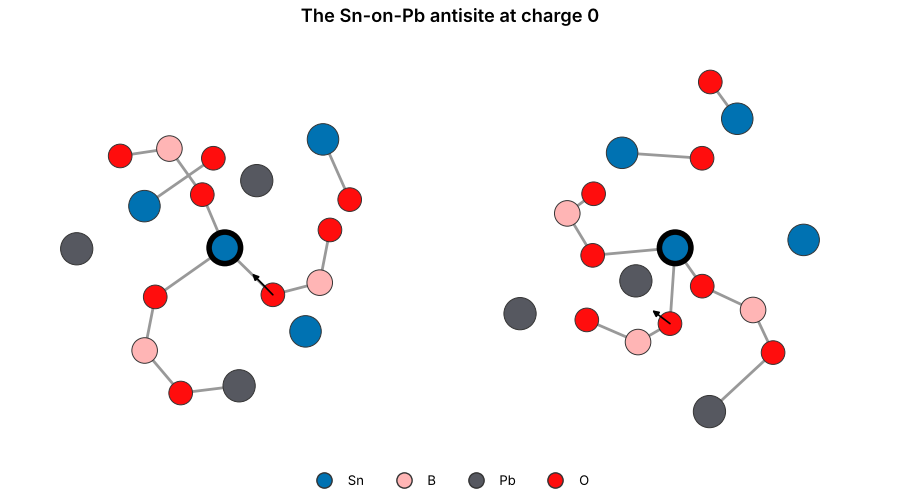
The relaxed atoms within 4.2 Å of the Sn-on-Pb antisite at charge 0, in two views. The defect's own atom has a thick black ring. An arrow starts at an atom's new place and shows the move that brought it there, 6 times enlarged, where that is over 0.1 Å.

##### Its transition levels

Of these states, that at 0 is lowest for every Fermi level in the gap.

#### The B vacancy, on site B2

##### Charge +1

VASP printed this energy after each step of the relaxation, in eV, and then these last iterations.

```
   1 F= -.17488981E+04 E0= -.17488981E+04  d E =-.150955E-05  mag=     2.0037
   1 F= -.17495806E+04 E0= -.17495806E+04  d E =-.509272E-28  mag=    -1.9997
   1 F= -.17487585E+04 E0= -.17487534E+04  d E =-.103354E-01  mag=    -1.1478
   1 F= -.17498470E+04 E0= -.17498470E+04  d E =-.228482E-25  mag=    -0.0009
   1 F= -.17495722E+04 E0= -.17495722E+04  d E =-.128553E-12  mag=     2.0018
   1 F= -.17501718E+04 E0= -.17501718E+04  d E =-.160208E-18  mag=     1.9999
   1 F= -.17502043E+04 E0= -.17502043E+04  d E =-.526142E-18  mag=     1.9989
   1 F= -.17496460E+04 E0= -.17496460E+04  d E =-.119929E-23  mag=     2.0004
   1 F= -.17503463E+04 E0= -.17503463E+04  d E =-.134591E-15  mag=     1.9999
   1 F= -.17503307E+04 E0= -.17503307E+04  d E =-.258444E-33  mag=     1.9998
   1 F= -.17502053E+04 E0= -.17502053E+04  d E =-.214488E-24  mag=     1.9997
   1 F= -.17504429E+04 E0= -.17504429E+04  d E =-.736273E-12  mag=     1.9991
   1 F= -.17504022E+04 E0= -.17504022E+04  d E =-.133904E-31  mag=     2.0000
   1 F= -.17504958E+04 E0= -.17504958E+04  d E =-.113260E-11  mag=     2.0000
   1 F= -.17505693E+04 E0= -.17505693E+04  d E =-.992086E-13  mag=     2.0000
   1 F= -.17506556E+04 E0= -.17506556E+04  d E =-.273357E-20  mag=     1.9995
   1 F= -.17507950E+04 E0= -.17507950E+04  d E =-.174431E-12  mag=     1.9999
   1 F= -.17508012E+04 E0= -.17508012E+04  d E =-.366186E-25  mag=     2.0038
   1 F= -.17509296E+04 E0= -.17509296E+04  d E =-.197767E-17  mag=     2.0000
   1 F= -.17508139E+04 E0= -.17508139E+04  d E =-.344687E-33  mag=    -0.0017
   1 F= -.17512564E+04 E0= -.17512564E+04  d E =-.308898E-20  mag=     0.0001
   1 F= -.17516258E+04 E0= -.17516258E+04  d E =-.616969E-14  mag=     0.0000
   1 F= -.17518996E+04 E0= -.17518996E+04  d E =-.550829E-14  mag=    -0.0000
   1 F= -.17521062E+04 E0= -.17521062E+04  d E =-.198477E-32  mag=    -0.0000
   1 F= -.17523952E+04 E0= -.17523952E+04  d E =-.514488E-22  mag=    -0.0000
   1 F= -.17528215E+04 E0= -.17528215E+04  d E =-.134062E-30  mag=     0.0000
   1 F= -.17524124E+04 E0= -.17524124E+04  d E =-.189554E-26  mag=     0.0000
   1 F= -.17532833E+04 E0= -.17532833E+04  d E =-.656228E-14  mag=    -0.0000
   1 F= -.17535996E+04 E0= -.17535996E+04  d E =-.420188E-33  mag=    -0.0000
   1 F= -.17529441E+04 E0= -.17529441E+04  d E =-.108556E-20  mag=     0.0000
   1 F= -.17538246E+04 E0= -.17538246E+04  d E =-.173491E-20  mag=    -0.0000
   1 F= -.17528240E+04 E0= -.17528240E+04  d E =-.468454E-13  mag=     0.0000
   1 F= -.17540890E+04 E0= -.17540890E+04  d E =-.116026E-24  mag=     0.0000
   1 F= -.17535348E+04 E0= -.17535348E+04  d E =-.601843E-11  mag=     0.0000
   1 F= -.17541790E+04 E0= -.17541790E+04  d E =-.155088E-21  mag=     0.0000
   1 F= -.17538429E+04 E0= -.17538429E+04  d E =-.170395E-11  mag=    -0.0000
   1 F= -.17543218E+04 E0= -.17543218E+04  d E =-.599254E-30  mag=     0.0000
   1 F= -.17537255E+04 E0= -.17537255E+04  d E =-.171345E-22  mag=     0.0000
   1 F= -.17543415E+04 E0= -.17543415E+04  d E =-.333225E-31  mag=     0.0000
   1 F= -.17540894E+04 E0= -.17540894E+04  d E =-.151932E-16  mag=     0.0000
   1 F= -.17543819E+04 E0= -.17543819E+04  d E =-.572144E-11  mag=     0.0000
   1 F= -.17542107E+04 E0= -.17542107E+04  d E =-.274800E-33  mag=    -0.0000
   1 F= -.17544314E+04 E0= -.17544314E+04  d E =-.254888E-13  mag=     0.0000
   1 F= -.17543441E+04 E0= -.17543441E+04  d E =-.235853E-11  mag=    -0.0000
   1 F= -.17544546E+04 E0= -.17544546E+04  d E =-.813962E-12  mag=     0.0000
   1 F= -.17543822E+04 E0= -.17543822E+04  d E =-.651052E-13  mag=     0.0000
   1 F= -.17544675E+04 E0= -.17544675E+04  d E =-.727433E-11  mag=    -0.0000
   1 F= -.17544264E+04 E0= -.17544264E+04  d E =-.107527E-17  mag=    -0.0000
   1 F= -.17544865E+04 E0= -.17544865E+04  d E =-.438248E-11  mag=     0.0000
   1 F= -.17544570E+04 E0= -.17544570E+04  d E =-.518102E-17  mag=    -0.0000
   1 F= -.17544955E+04 E0= -.17544955E+04  d E =-.167350E-12  mag=    -0.0000
   1 F= -.17545027E+04 E0= -.17545027E+04  d E =-.190610E-14  mag=     0.0000
   1 F= -.17544891E+04 E0= -.17544891E+04  d E =-.178633E-20  mag=     0.0000
   1 F= -.17544996E+04 E0= -.17544996E+04  d E =-.149631E-16  mag=    -0.0000
   1 F= -.17544346E+04 E0= -.17544346E+04  d E =-.127409E-11  mag=     0.0000
   1 F= -.17545089E+04 E0= -.17545089E+04  d E =-.285509E-13  mag=    -0.0000
   1 F= -.17544628E+04 E0= -.17544628E+04  d E =-.630997E-17  mag=    -0.0000
   1 F= -.17545202E+04 E0= -.17545202E+04  d E =-.126079E-13  mag=    -0.0000
   1 F= -.17545301E+04 E0= -.17545301E+04  d E =-.476612E-15  mag=    -0.0000
   1 F= -.17545044E+04 E0= -.17545044E+04  d E =-.417547E-16  mag=    -0.0000
   1 F= -.17545302E+04 E0= -.17545302E+04  d E =-.220857E-15  mag=    -0.0000

       N       E                     dE             d eps       ncg     rms          rms(c)
...
DAV:   7    -0.175454963994E+04   -0.11625E-01   -0.10803E-01  2256   0.830E-01    0.916E-01
DAV:   8    -0.175453077083E+04    0.18869E-01   -0.66595E-02  2400   0.794E-01    0.446E-01
DAV:   9    -0.175453332589E+04   -0.25551E-02   -0.80478E-02  1968   0.585E-01    0.428E-01
DAV:  10    -0.175453122649E+04    0.20994E-02   -0.13732E-02  2000   0.367E-01    0.287E-01
DAV:  11    -0.175453026727E+04    0.95921E-03   -0.58346E-03  1824   0.187E-01    0.117E-01
DAV:  12    -0.175453018758E+04    0.79691E-04   -0.86744E-04  1168   0.721E-02
   1 F= -.17545302E+04 E0= -.17545302E+04  d E =-.220857E-15  mag=    -0.0000

  free  energy   TOTEN  =     -1754.53018758 eV
  energy  without entropy=    -1754.53018758  energy(sigma->0) =    -1754.53018758
```

It has 4 holes more than the nominal charges would give. It started from the perfect crystal's positions, with the bonds round one or two ions bent to hold the extra charge, slightly shaken. In 61 steps F fell by 5.63 eV, E0 ended at −1754.5302 eV, and the largest force ended at 0.129 eV/Å. The cell's moment is 0.00 μB. The relaxation and the second sampling of k took 271 min of wall time on 16 CPU cores.

Its atoms are B 1 to 17, O 18 to 71, Sn 72 to 83 and Pb 84 to 98. These are the relaxed atoms nearest to the defect, and any others that moved far or hold much spin, with the moments that VASP found in their spheres.

| Atom | From the defect (Å) | Offset x, y, z (Å) | Moved (Å) | Moment (μB) |
|---|---|---|---|---|
| O65 | 1.51 | 0.24 −0.05 −1.48 | 0.54 | 0.00 |
| O55 | 1.63 | 0.58 −0.55 1.43 | 0.75 | 0.00 |
| Sn80 | 2.53 | −0.05 1.00 2.32 | 0.68 | 0.00 |
| Pb95 | 2.63 | −1.80 0.75 −1.76 | 0.66 | 0.00 |
| O64 | 2.68 | −1.08 2.19 1.11 | 2.49 | 0.00 |
| Pb85 | 2.90 | 2.21 0.89 −1.65 | 0.43 | 0.00 |
| Pb86 | 3.28 | −2.36 −1.69 1.52 | 0.35 | 0.00 |
| Pb98 | 3.33 | 0.25 −2.16 −2.52 | 0.15 | 0.00 |
| Pb91 | 3.43 | 2.60 −1.49 1.68 | 0.13 | 0.00 |
| O59 | 3.67 | −1.63 0.26 3.28 | 0.20 | 0.00 |
| O32 | 3.70 | −1.16 −3.47 −0.57 | 0.21 | 0.00 |
| O28 | 3.70 | 3.68 −0.31 −0.27 | 0.38 | 0.00 |
| O47 | 3.73 | −3.63 −0.49 −0.75 | 0.97 | 0.00 |
| O61 | 3.78 | −1.81 −1.03 −3.15 | 0.19 | 0.00 |
| O30 | 4.05 | −0.46 −3.32 2.27 | 0.39 | 0.00 |
| O51 | 4.05 | 1.92 −3.56 0.23 | 0.52 | 0.00 |
| O58 | 4.28 | 1.12 1.54 3.83 | 0.73 | 0.00 |
| O25 | 4.39 | 2.98 −0.64 −3.16 | 0.32 | 0.00 |
| Sn79 | 4.44 | −2.30 3.70 0.89 | 0.36 | 0.00 |
| O23 | 4.47 | 3.23 0.60 3.03 | 0.37 | 0.00 |
| O37 | 4.64 | −4.40 −0.12 1.47 | 0.38 | 0.00 |
| B8 | 4.67 | −4.66 −0.22 0.10 | 0.49 | 0.00 |
| O34 | 4.81 | 1.09 −1.06 −4.56 | 0.43 | 0.00 |
| B6 | 4.84 | 2.42 1.03 4.06 | 0.45 | 0.00 |

VASP's levels round the last filled one were these, in eV. The second spin's were the same.

```
 spin component 1
 k-point     1 :       0.2300   -0.2300   -0.2080
  band No.  band energies     occupation
    371       2.5480      1.00000
    372       2.6079      1.00000
    373       2.6820      1.00000
    374       2.7634      1.00000
    375       2.8973      1.00000
    376       3.1143      1.00000
    377       4.7950      0.00000
    378       5.6488      0.00000
    379       5.8004      0.00000
    380       5.9137      0.00000
    381       6.1814      0.00000
    382       6.3442      0.00000
```

The mean potential at the atoms differs from the perfect cell's so that +0.095 eV is added to each, and the perfect cell's highest filled level, 3.310 eV, is taken away. The shares are from VASP's projections on the atoms.

| Band | Level (eV) | Filling | Atoms spanned | Largest shares |
|---|---|---|---|---|
| 376 | −0.10 | 1.00 | 27.2 | Sn75 10%, Sn72 10%, Sn76 7% |
| 377 | 1.58 | 0.00 | 10.8 | Sn80 19%, Sn79 18%, O64 8% |

VASP's potentials at the atoms were these, in eV.

```
       1 -30.7610       2 -30.5024       3 -30.7793       4 -30.3507       5 -30.7128
       6 -30.8079       7 -30.9347       8 -30.4366       9 -30.5894      10 -30.4691
      11 -31.0460      12 -30.7050      13 -31.0474      14 -30.7298      15 -30.3806
      16 -30.8710      17 -30.8138      18 -75.1792      19 -75.1883      20 -75.0962
      21 -75.4146      22 -75.2629      23 -75.2160      24 -75.1150      25 -74.9024
      26 -75.5009      27 -75.2501      28 -74.7670      29 -74.9708      30 -75.2507
      31 -75.0467      32 -75.1257      33 -75.4018      34 -74.8796      35 -74.9570
      36 -75.1320      37 -75.0839      38 -75.1956      39 -75.0670      40 -75.2486
      41 -75.3881      42 -75.1045      43 -74.9162      44 -75.1959      45 -75.3980
      46 -75.0247      47 -74.6424      48 -76.1797      49 -74.9946      50 -75.9225
      51 -75.1690      52 -75.1966      53 -74.9730      54 -75.3503      55 -74.5234
      56 -75.2776      57 -75.3819      58 -75.8399      59 -75.6536      60 -75.1555
      61 -74.8842      62 -75.3861      63 -75.3141      64 -75.9712      65 -73.9863
      66 -75.3728      67 -75.0613      68 -75.3385      69 -76.0280      70 -74.9974
      71 -74.9426      72-108.1078      73-108.1410      74-108.1426      75-108.1912
      76-108.0896      77-108.0726      78-108.1036      79-109.6812      80-109.1726
      81-108.2279      82-108.1608      83-108.2752      84 -98.9540      85 -98.9808
      86 -99.2265      87 -99.1116      88 -98.8954      89 -98.8222      90 -99.2517
      91 -98.7666      92 -99.0984      93 -98.7518      94 -98.9640      95 -99.1115
      96 -99.2497      97 -99.0428      98 -98.5206
```

Sn79, 4.4 Å away, lies 1.5 V from the far atoms' median. So the alignment leaves out O48.

The point-charge model gives +0.125 eV for the images. Beyond 5.51 Å the 53 remaining far atoms' potentials differ from the model's by +0.083 V, with a scatter of 0.130 V. So E_corr = 0.125 − (+1)(0.083) = +0.042 eV.

E_defect − E_perfect = −1754.5302 − (−1764.2597) = 9.730 eV.

With the second sampling of k the same atoms gave this.

```
   1 F= -.17544942E+04 E0= -.17544942E+04  d E =-.743210E-24  mag=     0.0000
```

There the difference is −1754.4942 − (−1764.1724) = 9.678 eV. The error bar is √(0.051² + 0.130² + 0.021²), which is rounded to 0.14 eV.

Against the pure elements, with E_F = 0, E_f = 9.730 + (0.042) + (−7.321) + (+1)(3.124) = 5.57 ± 0.14 eV. It becomes 5.57 + (−2.26) = 3.32 eV when fixed by the rival phases.

##### Charge +1, another start, started with one Pb oxidised by two

VASP printed this energy after each step of the relaxation, in eV, and then these last iterations.

```
   1 F= -.17447952E+04 E0= -.17447952E+04  d E =-.127611E-12
   1 F= -.17488948E+04 E0= -.17488948E+04  d E =-.174889E+04
   2 F= -.17505953E+04 E0= -.17505953E+04  d E =-.175060E+04
   3 F= -.17471073E+04 E0= -.17471071E+04  d E =-.174711E+04
   4 F= -.17507499E+04 E0= -.17507499E+04  d E =-.175075E+04
   5 F= -.17496624E+04 E0= -.17496622E+04  d E =-.174966E+04
   6 F= -.17509650E+04 E0= -.17509650E+04  d E =-.175097E+04
   7 F= -.17503413E+04 E0= -.17503413E+04  d E =-.175034E+04
   8 F= -.17511372E+04 E0= -.17511370E+04  d E =-.175114E+04
   9 F= -.17511790E+04 E0= -.17511789E+04  d E =-.175118E+04
  10 F= -.17503965E+04 E0= -.17503949E+04  d E =-.175040E+04
  11 F= -.17512302E+04 E0= -.17512294E+04  d E =-.175123E+04
  12 F= -.17507546E+04 E0= -.17507545E+04  d E =-.175075E+04
  13 F= -.17513521E+04 E0= -.17513514E+04  d E =-.175135E+04
  14 F= -.17513087E+04 E0= -.17513085E+04  d E =-.175131E+04
  15 F= -.17514300E+04 E0= -.17514293E+04  d E =-.175143E+04
  16 F= -.17514970E+04 E0= -.17514967E+04  d E =-.175150E+04
  17 F= -.17511242E+04 E0= -.17511242E+04  d E =-.175112E+04
  18 F= -.17515425E+04 E0= -.17515425E+04  d E =-.175154E+04
  19 F= -.17516692E+04 E0= -.17516692E+04  d E =-.175167E+04
  20 F= -.17515896E+04 E0= -.17515896E+04  d E =-.175159E+04
  21 F= -.17518022E+04 E0= -.17518022E+04  d E =-.175180E+04
  22 F= -.17519293E+04 E0= -.17519293E+04  d E =-.175193E+04
  23 F= -.17517369E+04 E0= -.17517369E+04  d E =-.175174E+04
  24 F= -.17519791E+04 E0= -.17519791E+04  d E =-.175198E+04
  25 F= -.17515197E+04 E0= -.17515197E+04  d E =-.175152E+04
  26 F= -.17519030E+04 E0= -.17519030E+04  d E =-.175190E+04
  27 F= -.17521166E+04 E0= -.17521166E+04  d E =-.175212E+04
  28 F= -.17522235E+04 E0= -.17522235E+04  d E =-.175222E+04
  29 F= -.17519163E+04 E0= -.17519163E+04  d E =-.175192E+04
  30 F= -.17522374E+04 E0= -.17522374E+04  d E =-.175224E+04
  31 F= -.17519793E+04 E0= -.17519793E+04  d E =-.175198E+04
  32 F= -.17522014E+04 E0= -.17522014E+04  d E =-.175220E+04
  33 F= -.17522892E+04 E0= -.17522892E+04  d E =-.175229E+04
  34 F= -.17523221E+04 E0= -.17523221E+04  d E =-.175232E+04
  35 F= -.17520339E+04 E0= -.17520339E+04  d E =-.175203E+04
  36 F= -.17523058E+04 E0= -.17523058E+04  d E =-.175231E+04
  37 F= -.17521916E+04 E0= -.17521916E+04  d E =-.175219E+04
  38 F= -.17523212E+04 E0= -.17523212E+04  d E =-.175232E+04
  39 F= -.17522026E+04 E0= -.17522026E+04  d E =-.175220E+04
  40 F= -.17523646E+04 E0= -.17523646E+04  d E =-.175236E+04
  41 F= -.17522242E+04 E0= -.17522242E+04  d E =-.175222E+04
  42 F= -.17523871E+04 E0= -.17523871E+04  d E =-.175239E+04
  43 F= -.17523085E+04 E0= -.17523085E+04  d E =-.175231E+04
  44 F= -.17524027E+04 E0= -.17524027E+04  d E =-.175240E+04
  45 F= -.17523495E+04 E0= -.17523495E+04  d E =-.175235E+04
  46 F= -.17524139E+04 E0= -.17524139E+04  d E =-.175241E+04
  47 F= -.17523633E+04 E0= -.17523633E+04  d E =-.175236E+04
  48 F= -.17524197E+04 E0= -.17524197E+04  d E =-.175242E+04
  49 F= -.17524121E+04 E0= -.17524121E+04  d E =-.175241E+04
  50 F= -.17524068E+04 E0= -.17524068E+04  d E =-.175241E+04
  51 F= -.17523782E+04 E0= -.17523782E+04  d E =-.175238E+04
  52 F= -.17524167E+04 E0= -.17524167E+04  d E =-.175242E+04
  53 F= -.17523900E+04 E0= -.17523900E+04  d E =-.175239E+04
   1 F= -.17524167E+04 E0= -.17524167E+04  d E =-.123523E-25

       N       E                     dE             d eps       ncg     rms          rms(c)
...
DAV:   6    -0.175241907672E+04    0.10923E-02   -0.12208E-01   960   0.803E-01    0.537E-01
DAV:   7    -0.175241842407E+04    0.65265E-03   -0.32462E-02  1168   0.459E-01    0.334E-01
DAV:   8    -0.175241636863E+04    0.20554E-02   -0.24790E-02  1056   0.451E-01    0.125E-01
DAV:   9    -0.175241697237E+04   -0.60375E-03   -0.71194E-03   856   0.182E-01    0.147E-01
DAV:  10    -0.175241658891E+04    0.38346E-03   -0.18011E-03   728   0.112E-01    0.576E-02
DAV:  11    -0.175241665532E+04   -0.66408E-04   -0.14148E-03   752   0.900E-02
   1 F= -.17524167E+04 E0= -.17524167E+04  d E =-.123523E-25

  free  energy   TOTEN  =     -1752.41665532 eV
  energy  without entropy=    -1752.41665532  energy(sigma->0) =    -1752.41665532
```

It has 4 holes more than the nominal charges would give. It started from the atoms of charge −1, with that cation's neighbours drawn in. In 55 steps F fell by 7.62 eV, E0 ended at −1752.4167 eV, and the largest force ended at 0.339 eV/Å. Its electrons are even in number, and this run had no unpaired spins. The relaxation and the second sampling of k took 142 min of wall time on 16 CPU cores.

Its atoms are B 1 to 17, O 18 to 71, Sn 72 to 83 and Pb 84 to 98. These are the relaxed atoms nearest to the defect, and any others that moved far.

| Atom | From the defect (Å) | Offset x, y, z (Å) | Moved (Å) |
|---|---|---|---|
| O65 | 1.74 | 1.31 −0.60 −0.99 | 0.88 |
| O55 | 1.82 | 0.08 −0.20 1.81 | 0.93 |
| O64 | 2.27 | −1.76 −1.32 −0.55 | 1.49 |
| Pb91 | 2.57 | 2.07 −1.10 1.05 | 0.79 |
| Pb95 | 2.74 | −2.30 0.59 −1.37 | 0.60 |
| Pb86 | 2.92 | −2.09 −1.28 1.59 | 0.41 |
| Sn80 | 2.98 | 0.33 1.65 2.46 | 0.30 |
| Pb98 | 2.99 | −0.04 −2.09 −2.13 | 0.54 |
| Pb85 | 3.29 | 2.43 0.90 −2.03 | 0.27 |
| O69 | 3.49 | −0.96 3.32 0.50 | 1.73 |
| B13 | 3.64 | −0.14 3.58 −0.62 | 1.06 |
| O61 | 3.71 | −1.72 −0.48 −3.25 | 0.48 |
| O68 | 3.78 | 1.24 3.54 −0.48 | 1.24 |
| O30 | 3.80 | −0.57 −3.12 2.09 | 0.23 |
| O28 | 3.83 | 3.67 1.08 −0.03 | 1.04 |
| O51 | 3.86 | 1.69 −3.47 0.05 | 0.38 |
| O59 | 3.89 | −1.64 1.84 3.01 | 1.42 |
| Sn83 | 4.31 | 2.49 3.34 1.10 | 0.63 |
| O54 | 4.35 | −0.64 3.87 −1.87 | 0.37 |
| O34 | 4.39 | 1.23 −0.96 −4.10 | 0.45 |
| O58 | 4.57 | 1.23 1.18 4.24 | 0.40 |
| O37 | 4.60 | −4.46 0.55 1.00 | 0.41 |
| B7 | 4.69 | 2.58 −3.79 −0.98 | 0.31 |
| Sn79 | 4.70 | −2.94 3.52 1.05 | 0.58 |

These pairs are much closer than any of their kind in the perfect crystal: Sn–Sn at 3.06 Å and Sn–Sn at 3.07 Å.

VASP's levels round the last filled one were these, in eV.

```
 k-point     1 :       0.2300   -0.2300   -0.2080
  band No.  band energies     occupation
    371       2.5078      2.00000
    372       2.5626      2.00000
    373       2.6639      2.00000
    374       2.7758      2.00000
    375       2.8588      2.00000
    376       3.0063      2.00000
    377       3.7924      0.00000
    378       4.2732      0.00000
    379       5.7814      0.00000
    380       5.9923      0.00000
    381       6.2013      0.00000
    382       6.3842      0.00000
```

The mean potential at the atoms differs from the perfect cell's so that +0.121 eV is added to each, and the perfect cell's highest filled level, 3.310 eV, is taken away. The shares are from VASP's projections on the atoms.

| Band | Level (eV) | Filling | Atoms spanned | Largest shares |
|---|---|---|---|---|
| 376 | −0.18 | 1.00 | 22.2 | Sn73 12%, O65 8%, Sn81 6% |
| 377 | 0.60 | 0.00 | 12.7 | Sn76 19%, Sn79 14%, Sn75 8% |
| 378 | 1.08 | 0.00 | 10.7 | Sn83 21%, Sn80 17%, Sn72 8% |

VASP's potentials at the atoms were these, in eV.

```
       1 -30.7595       2 -30.7311       3 -30.7426       4 -30.3384       5 -30.9627
       6 -30.7779       7 -30.9025       8 -30.5881       9 -30.6185      10 -30.5020
      11 -30.9869      12 -30.9456      13 -30.9130      14 -30.7707      15 -30.3899
      16 -30.7242      17 -30.9547      18 -74.9602      19 -75.7764      20 -74.8397
      21 -75.2205      22 -75.3475      23 -75.2802      24 -75.2259      25 -74.7882
      26 -75.0726      27 -75.3297      28 -75.0081      29 -74.9798      30 -75.7407
      31 -75.0619      32 -75.3424      33 -75.1817      34 -74.8125      35 -75.0263
      36 -75.1358      37 -75.5643      38 -75.3678      39 -75.1531      40 -75.6457
      41 -75.8607      42 -75.2190      43 -74.9275      44 -75.3222      45 -75.4792
      46 -75.2610      47 -74.7854      48 -75.5616      49 -75.1389      50 -75.5043
      51 -75.5410      52 -75.1217      53 -75.0462      54 -75.0523      55 -74.5852
      56 -75.2740      57 -75.2753      58 -75.4721      59 -75.6467      60 -75.2704
      61 -74.8221      62 -75.3613      63 -75.3595      64 -73.8258      65 -73.9708
      66 -75.3601      67 -74.9894      68 -75.3968      69 -75.6145      70 -75.1284
      71 -75.0113      72-108.6017      73-107.9818      74-108.1939      75-108.7068
      76-109.3247      77-108.0815      78-108.5532      79-109.0261      80-108.8298
      81-108.1938      82-108.1614      83-109.0894      84 -98.8600      85 -98.7824
      86 -98.7536      87 -99.1876      88 -98.9302      89 -99.0154      90 -99.2910
      91 -98.8990      92 -99.3839      93 -98.9234      94 -99.0557      95 -98.7107
      96 -99.6197      97 -99.1370      98 -98.4239
```

The point-charge model gives +0.125 eV for the images. Beyond 5.51 Å the 54 far atoms' potentials differ from the model's by +0.185 V, with a scatter of 0.264 V. So E_corr = 0.125 − (+1)(0.185) = −0.060 eV.

E_defect − E_perfect = −1752.4167 − (−1764.2597) = 11.843 eV.

With the second sampling of k the same atoms gave this.

```
   1 F= -.17524193E+04 E0= -.17524193E+04  d E =-.155810E-31
```

There the difference is −1752.4193 − (−1764.1724) = 11.753 eV. The error bar is √(0.090² + 0.264² + 0.009²), which is rounded to 0.28 eV.

Against the pure elements, with E_F = 0, E_f = 11.843 + (−0.060) + (−7.321) + (+1)(3.124) = 7.59 ± 0.28 eV. It becomes 7.59 + (−2.26) = 5.33 eV when fixed by the rival phases. The first start shown for this charge has a formation energy lower by 2.012 eV, and that one counts.

##### Charge 0

VASP printed this energy after each step of the relaxation, in eV, and then these last iterations.

```
   1 F= -.17485233E+04 E0= -.17485233E+04  d E =-.370772E-07  mag=     1.0000
   1 F= -.17477795E+04 E0= -.17477795E+04  d E =-.174778E+04  mag=     1.0001
   2 F= -.17489878E+04 E0= -.17489878E+04  d E =-.174899E+04  mag=     1.0000
   3 F= -.17484459E+04 E0= -.17484459E+04  d E =-.174845E+04  mag=     1.0000
   4 F= -.17494302E+04 E0= -.17494302E+04  d E =-.174943E+04  mag=     1.0000
   5 F= -.17491222E+04 E0= -.17491222E+04  d E =-.174912E+04  mag=     1.0001
   6 F= -.17495952E+04 E0= -.17495952E+04  d E =-.174960E+04  mag=     1.0000
   7 F= -.17491270E+04 E0= -.17491270E+04  d E =-.174913E+04  mag=     1.0000
   8 F= -.17497258E+04 E0= -.17497258E+04  d E =-.174973E+04  mag=     0.9999
   9 F= -.17489923E+04 E0= -.17489923E+04  d E =-.174899E+04  mag=     1.0000
  10 F= -.17496863E+04 E0= -.17496863E+04  d E =-.174969E+04  mag=     1.0001
  11 F= -.17498337E+04 E0= -.17498337E+04  d E =-.174983E+04  mag=     1.0000
  12 F= -.17498429E+04 E0= -.17498429E+04  d E =-.174984E+04  mag=     1.0000
  13 F= -.17495421E+04 E0= -.17495421E+04  d E =-.174954E+04  mag=     1.0000
  14 F= -.17498920E+04 E0= -.17498920E+04  d E =-.174989E+04  mag=     1.0000
  15 F= -.17496438E+04 E0= -.17496438E+04  d E =-.174964E+04  mag=     1.0000
  16 F= -.17499327E+04 E0= -.17499327E+04  d E =-.174993E+04  mag=     1.0000
  17 F= -.17498333E+04 E0= -.17498333E+04  d E =-.174983E+04  mag=     1.0000
  18 F= -.17499622E+04 E0= -.17499622E+04  d E =-.174996E+04  mag=     1.0000
  19 F= -.17499491E+04 E0= -.17499491E+04  d E =-.174995E+04  mag=     1.0000
  20 F= -.17498827E+04 E0= -.17498827E+04  d E =-.174988E+04  mag=     1.0000
  21 F= -.17499818E+04 E0= -.17499818E+04  d E =-.174998E+04  mag=     1.0000
  22 F= -.17499484E+04 E0= -.17499484E+04  d E =-.174995E+04  mag=     1.0000
  23 F= -.17499968E+04 E0= -.17499968E+04  d E =-.175000E+04  mag=     1.0000
  24 F= -.17499737E+04 E0= -.17499737E+04  d E =-.174997E+04  mag=     1.0000
  25 F= -.17500081E+04 E0= -.17500081E+04  d E =-.175001E+04  mag=     1.0000
  26 F= -.17500027E+04 E0= -.17500027E+04  d E =-.175000E+04  mag=     1.0000
  27 F= -.17499971E+04 E0= -.17499971E+04  d E =-.175000E+04  mag=     1.0000
  28 F= -.17499670E+04 E0= -.17499670E+04  d E =-.174997E+04  mag=     1.0000
  29 F= -.17500146E+04 E0= -.17500146E+04  d E =-.175001E+04  mag=     1.0000
  30 F= -.17499818E+04 E0= -.17499818E+04  d E =-.174998E+04  mag=     1.0000
  31 F= -.17500245E+04 E0= -.17500245E+04  d E =-.175002E+04  mag=     1.0000
  32 F= -.17500204E+04 E0= -.17500204E+04  d E =-.175002E+04  mag=     1.0000
  33 F= -.17500073E+04 E0= -.17500073E+04  d E =-.175001E+04  mag=     1.0000
  34 F= -.17500040E+04 E0= -.17500040E+04  d E =-.175000E+04  mag=     1.0000
  35 F= -.17499517E+04 E0= -.17499517E+04  d E =-.174995E+04  mag=     1.0000
  36 F= -.17500328E+04 E0= -.17500328E+04  d E =-.175003E+04  mag=     1.0000
  37 F= -.17500307E+04 E0= -.17500307E+04  d E =-.175003E+04  mag=     1.0000
  38 F= -.17499875E+04 E0= -.17499875E+04  d E =-.174999E+04  mag=     1.0000
  39 F= -.17500484E+04 E0= -.17500484E+04  d E =-.175005E+04  mag=     1.0000
  40 F= -.17499780E+04 E0= -.17499780E+04  d E =-.174998E+04  mag=     1.0000
  41 F= -.17500583E+04 E0= -.17500583E+04  d E =-.175006E+04  mag=     1.0000
  42 F= -.17500594E+04 E0= -.17500594E+04  d E =-.175006E+04  mag=     1.0000
  43 F= -.17500464E+04 E0= -.17500464E+04  d E =-.175005E+04  mag=     1.0000
  44 F= -.17500517E+04 E0= -.17500517E+04  d E =-.175005E+04  mag=     1.0000
  45 F= -.17499874E+04 E0= -.17499874E+04  d E =-.174999E+04  mag=     1.0000
  46 F= -.17500660E+04 E0= -.17500660E+04  d E =-.175007E+04  mag=     1.0000
  47 F= -.17500609E+04 E0= -.17500609E+04  d E =-.175006E+04  mag=     1.0000
  48 F= -.17500461E+04 E0= -.17500461E+04  d E =-.175005E+04  mag=     1.0000
  49 F= -.17500384E+04 E0= -.17500384E+04  d E =-.175004E+04  mag=     1.0000
  50 F= -.17499729E+04 E0= -.17499729E+04  d E =-.174997E+04  mag=     1.0000
  51 F= -.17500710E+04 E0= -.17500710E+04  d E =-.175007E+04  mag=     1.0000
  52 F= -.17500529E+04 E0= -.17500529E+04  d E =-.175005E+04  mag=     1.0000
  53 F= -.17500468E+04 E0= -.17500468E+04  d E =-.175005E+04  mag=     1.0000
   1 F= -.17500467E+04 E0= -.17500467E+04  d E =-.194709E-14  mag=     1.0000
   1 F= -.17500710E+04 E0= -.17500710E+04  d E =-.149812E-14  mag=     1.0000

       N       E                     dE             d eps       ncg     rms          rms(c)
...
DAV:   7    -0.175009201041E+04   -0.47550E-02   -0.78012E-02  2152   0.830E-01    0.924E-01
DAV:   8    -0.175007109963E+04    0.20911E-01   -0.13682E-01  2520   0.116E+00    0.380E-01
DAV:   9    -0.175007583624E+04   -0.47366E-02   -0.62260E-02  1888   0.493E-01    0.508E-01
DAV:  10    -0.175007237114E+04    0.34651E-02   -0.96911E-03  2008   0.252E-01    0.305E-01
DAV:  11    -0.175007101574E+04    0.13554E-02   -0.12878E-02  1760   0.246E-01    0.802E-02
DAV:  12    -0.175007101570E+04    0.46144E-07   -0.16121E-03  1568   0.124E-01
   1 F= -.17500710E+04 E0= -.17500710E+04  d E =-.149812E-14  mag=     1.0000

  free  energy   TOTEN  =     -1750.07101570 eV
  energy  without entropy=    -1750.07101570  energy(sigma->0) =    -1750.07101570
```

It has 3 holes more than the nominal charges would give. It started from PET-MAD's structure, with the bonds round one or two ions bent to hold the extra charge, slightly shaken. In 56 steps F fell by 1.55 eV, E0 ended at −1750.0710 eV, and the largest force ended at 0.320 eV/Å. The cell's moment is 1.00 μB. The relaxation and the second sampling of k took 146 min of wall time on 16 CPU cores.

Its atoms are B 1 to 17, O 18 to 71, Sn 72 to 83 and Pb 84 to 98. These are the relaxed atoms nearest to the defect, and any others that moved far or hold much spin, with the moments that VASP found in their spheres.

| Atom | From the defect (Å) | Offset x, y, z (Å) | Moved (Å) | Moment (μB) |
|---|---|---|---|---|
| O64 | 1.59 | −1.23 −0.83 −0.58 | 0.97 | 0.01 |
| O55 | 2.03 | 0.30 −0.31 1.98 | 0.95 | 0.05 |
| Pb86 | 2.67 | −1.87 −1.18 1.49 | 0.69 | 0.00 |
| Pb95 | 2.83 | −2.15 0.76 −1.66 | 0.35 | 0.00 |
| Sn80 | 3.04 | 0.19 1.60 2.58 | 0.16 | 0.12 |
| Pb98 | 3.06 | 0.04 −2.02 −2.30 | 0.35 | 0.00 |
| O65 | 3.14 | 0.60 1.33 −2.79 | 2.14 | 0.00 |
| Pb91 | 3.21 | 2.35 −1.36 1.71 | 0.22 | 0.00 |
| O28 | 3.47 | 3.47 0.09 −0.10 | 0.23 | 0.01 |
| Pb85 | 3.66 | 2.82 1.21 −2.00 | 0.45 | 0.00 |
| O51 | 3.67 | 1.65 −3.28 0.07 | 0.11 | 0.01 |
| O61 | 3.84 | −1.74 −0.71 −3.35 | 0.44 | 0.00 |
| O30 | 3.85 | −0.48 −3.19 2.10 | 0.20 | 0.00 |
| O59 | 3.91 | −1.74 1.22 3.28 | 0.89 | 0.02 |
| O32 | 4.19 | −1.14 −3.96 −0.77 | 0.59 | 0.00 |
| O68 | 4.27 | 1.30 4.01 −0.65 | 0.67 | 0.02 |
| Sn83 | 4.61 | 2.58 3.70 0.96 | 0.30 | 0.12 |
| Sn81 | 4.64 | 0.18 3.08 −3.47 | 0.35 | 0.00 |
| O58 | 4.66 | 1.29 1.23 4.30 | 0.52 | 0.03 |
| O34 | 4.71 | 1.15 −1.25 −4.40 | 0.53 | 0.00 |
| O36 | 4.89 | 2.22 −3.78 −2.18 | 0.32 | 0.00 |
| O18 | 5.12 | −2.89 −3.54 −2.29 | 0.54 | 0.00 |
| O70 | 5.90 | −3.92 −1.08 −4.28 | 0.32 | 0.00 |
| O57 | 6.07 | −1.05 3.31 −4.98 | 0.81 | 0.00 |
| O71 | 6.10 | −1.97 −1.26 −5.64 | 0.31 | 0.00 |

VASP's levels round the last filled one were these, in eV.

```
 spin component 1
 k-point     1 :       0.2300   -0.2300   -0.2080
  band No.  band energies     occupation
    372       2.5995      1.00000
    373       2.6593      1.00000
    374       2.7867      1.00000
    375       2.8438      1.00000
    376       2.9423      1.00000
    377       3.3676      1.00000
    378       5.4888      0.00000
    379       5.6154      0.00000
    380       5.8796      0.00000
    381       6.0105      0.00000
    382       6.2855      0.00000
    383       6.4074      0.00000
 spin component 2
 k-point     1 :       0.2300   -0.2300   -0.2080
  band No.  band energies     occupation
    371       2.5177      1.00000
    372       2.6269      1.00000
    373       2.6833      1.00000
    374       2.8136      1.00000
    375       2.9598      1.00000
    376       3.0382      1.00000
    377       3.6471      0.00000
    378       5.4985      0.00000
    379       5.6327      0.00000
    380       5.8923      0.00000
    381       6.0322      0.00000
    382       6.3004      0.00000
```

The mean potential at the atoms differs from the perfect cell's so that +0.080 eV is added to each, and the perfect cell's highest filled level, 3.310 eV, is taken away. The shares are from VASP's projections on the atoms.

| Spin | Band | Level (eV) | Filling | Atoms spanned | Largest shares |
|---|---|---|---|---|---|
| up | 377 | 0.14 | 1.00 | 23.5 | Sn80 10%, Sn72 9%, Sn83 9% |
| up | 378 | 2.26 | 0.00 | 15.3 | Sn81 17%, Pb85 13%, O65 9% |
| down | 376 | −0.19 | 1.00 | 21.7 | Sn76 15%, Sn79 8%, Sn83 4% |
| down | 377 | 0.42 | 0.00 | 14.6 | Sn80 16%, Sn83 15%, Sn72 10% |

E_defect − E_perfect = −1750.0710 − (−1764.2597) = 14.189 eV.

With the second sampling of k the same atoms gave this.

```
   1 F= -.17499892E+04 E0= -.17499892E+04  d E =-.234112E-14  mag=     1.0000
```

There the difference is −1749.9892 − (−1764.1724) = 14.183 eV. The error bar is √(0.005² + 0.006²), which is rounded to 0.01 eV.

Against the pure elements, with E_F = 0, E_f = 14.189 + (−7.321) = 6.87 ± 0.01 eV. It becomes 6.87 + (−2.26) = 4.61 eV when fixed by the rival phases.

##### Charge −1, started with one Sn oxidised by two

VASP printed this energy after each step of the relaxation, in eV, and then these last iterations.

```
   1 F= -.17355314E+04 E0= -.17355314E+04  d E =-.214514E-17
   1 F= -.17390777E+04 E0= -.17390777E+04  d E =-.173908E+04
   2 F= -.17420325E+04 E0= -.17420325E+04  d E =-.174203E+04
   3 F= -.17434639E+04 E0= -.17434639E+04  d E =-.174346E+04
   4 F= -.17440691E+04 E0= -.17440691E+04  d E =-.174407E+04
   5 F= -.17444797E+04 E0= -.17444797E+04  d E =-.174448E+04
   6 F= -.17446007E+04 E0= -.17446007E+04  d E =-.174460E+04
   7 F= -.17444855E+04 E0= -.17444855E+04  d E =-.174449E+04
   8 F= -.17448956E+04 E0= -.17448956E+04  d E =-.174490E+04
   9 F= -.17445266E+04 E0= -.17445266E+04  d E =-.174453E+04
  10 F= -.17449105E+04 E0= -.17449105E+04  d E =-.174491E+04
  11 F= -.17444357E+04 E0= -.17444357E+04  d E =-.174444E+04
  12 F= -.17448098E+04 E0= -.17448098E+04  d E =-.174481E+04
  13 F= -.17450553E+04 E0= -.17450553E+04  d E =-.174506E+04
  14 F= -.17450841E+04 E0= -.17450841E+04  d E =-.174508E+04
  15 F= -.17447312E+04 E0= -.17447312E+04  d E =-.174473E+04
  16 F= -.17451603E+04 E0= -.17451603E+04  d E =-.174516E+04
  17 F= -.17451438E+04 E0= -.17451438E+04  d E =-.174514E+04
  18 F= -.17449687E+04 E0= -.17449687E+04  d E =-.174497E+04
  19 F= -.17452031E+04 E0= -.17452031E+04  d E =-.174520E+04
  20 F= -.17452791E+04 E0= -.17452791E+04  d E =-.174528E+04
  21 F= -.17453789E+04 E0= -.17453789E+04  d E =-.174538E+04
  22 F= -.17452734E+04 E0= -.17452734E+04  d E =-.174527E+04
  23 F= -.17454190E+04 E0= -.17454190E+04  d E =-.174542E+04
  24 F= -.17454651E+04 E0= -.17454651E+04  d E =-.174547E+04
  25 F= -.17454197E+04 E0= -.17454197E+04  d E =-.174542E+04
  26 F= -.17454986E+04 E0= -.17454986E+04  d E =-.174550E+04
  27 F= -.17453276E+04 E0= -.17453276E+04  d E =-.174533E+04
  28 F= -.17454975E+04 E0= -.17454975E+04  d E =-.174550E+04
  29 F= -.17454004E+04 E0= -.17454004E+04  d E =-.174540E+04
  30 F= -.17455341E+04 E0= -.17455341E+04  d E =-.174553E+04
  31 F= -.17454697E+04 E0= -.17454697E+04  d E =-.174547E+04
  32 F= -.17455535E+04 E0= -.17455535E+04  d E =-.174555E+04
  33 F= -.17455430E+04 E0= -.17455430E+04  d E =-.174554E+04
  34 F= -.17455351E+04 E0= -.17455351E+04  d E =-.174554E+04
  35 F= -.17454915E+04 E0= -.17454915E+04  d E =-.174549E+04
  36 F= -.17455521E+04 E0= -.17455521E+04  d E =-.174555E+04
  37 F= -.17455309E+04 E0= -.17455309E+04  d E =-.174553E+04
  38 F= -.17455616E+04 E0= -.17455616E+04  d E =-.174556E+04
  39 F= -.17455236E+04 E0= -.17455236E+04  d E =-.174552E+04
  40 F= -.17455689E+04 E0= -.17455689E+04  d E =-.174557E+04
  41 F= -.17455323E+04 E0= -.17455323E+04  d E =-.174553E+04
  42 F= -.17455644E+04 E0= -.17455644E+04  d E =-.174556E+04
  43 F= -.17455585E+04 E0= -.17455585E+04  d E =-.174556E+04
  44 F= -.17455381E+04 E0= -.17455381E+04  d E =-.174554E+04
  45 F= -.17455594E+04 E0= -.17455594E+04  d E =-.174556E+04
  46 F= -.17455243E+04 E0= -.17455243E+04  d E =-.174552E+04
  47 F= -.17455696E+04 E0= -.17455696E+04  d E =-.174557E+04
   1 F= -.17455696E+04 E0= -.17455696E+04  d E =-.146187E-33

       N       E                     dE             d eps       ncg     rms          rms(c)
DAV:   1    -0.174556970576E+04   -0.17456E+04   -0.11422E-03   632   0.112E-01    0.523E-02
DAV:   2    -0.174556960178E+04    0.10398E-03   -0.27841E-04   424   0.684E-02    0.317E-02
DAV:   3    -0.174556969243E+04   -0.90651E-04   -0.15267E-03   704   0.816E-02    0.531E-02
DAV:   4    -0.174556960267E+04    0.89765E-04   -0.21986E-04   424   0.604E-02
   1 F= -.17455696E+04 E0= -.17455696E+04  d E =-.146187E-33

  free  energy   TOTEN  =     -1745.56960267 eV
  energy  without entropy=    -1745.56960267  energy(sigma->0) =    -1745.56960267
```

It has 2 holes more than the nominal charges would give. It started from the atoms of charge −2, with that cation's neighbours drawn in. In 49 steps F fell by 10.04 eV, E0 ended at −1745.5696 eV, and the largest force ended at 0.168 eV/Å. Its electrons are even in number, and this run had no unpaired spins. The relaxation and the second sampling of k took 93 min of wall time on 16 CPU cores.

Its atoms are B 1 to 17, O 18 to 71, Sn 72 to 83 and Pb 84 to 98. These are the relaxed atoms nearest to the defect, and any others that moved far.

| Atom | From the defect (Å) | Offset x, y, z (Å) | Moved (Å) |
|---|---|---|---|
| O65 | 1.66 | 1.25 −0.58 −0.92 | 0.79 |
| O55 | 1.91 | −0.05 −0.18 1.90 | 1.02 |
| O64 | 2.23 | −1.76 −1.23 −0.60 | 1.38 |
| Pb91 | 2.58 | 1.99 −1.16 1.16 | 0.80 |
| Pb95 | 2.67 | −2.17 0.72 −1.39 | 0.52 |
| Pb98 | 2.96 | −0.01 −2.05 −2.14 | 0.49 |
| Pb86 | 2.97 | −2.15 −1.34 1.56 | 0.36 |
| Sn80 | 3.02 | 0.05 1.70 2.50 | 0.11 |
| Pb85 | 3.23 | 2.48 0.90 −1.86 | 0.14 |
| O30 | 3.76 | −0.52 −3.10 2.08 | 0.13 |
| O61 | 3.78 | −1.71 −0.30 −3.35 | 0.75 |
| O28 | 3.82 | 3.80 0.35 −0.11 | 0.41 |
| O51 | 3.86 | 1.60 −3.52 0.07 | 0.36 |
| O59 | 4.22 | −1.75 1.70 3.44 | 1.36 |
| O68 | 4.26 | 1.20 4.04 −0.62 | 0.65 |
| Sn83 | 4.41 | 2.42 3.55 0.96 | 0.31 |
| O37 | 4.44 | −4.29 0.34 1.06 | 0.30 |
| O32 | 4.46 | −1.22 −4.24 −0.65 | 0.88 |
| O58 | 4.54 | 1.23 1.37 4.15 | 0.58 |
| O47 | 4.56 | −4.36 0.18 −1.34 | 0.30 |
| Sn75 | 4.76 | 0.07 −4.68 0.89 | 0.39 |
| O25 | 4.79 | 3.42 −0.56 −3.30 | 0.55 |
| O36 | 4.82 | 2.19 −3.68 −2.22 | 0.40 |
| O33 | 4.95 | −3.43 −3.57 0.12 | 0.38 |

VASP's levels round the last filled one were these, in eV.

```
 k-point     1 :       0.2300   -0.2300   -0.2080
  band No.  band energies     occupation
    372       2.5387      2.00000
    373       2.6578      2.00000
    374       2.7204      2.00000
    375       2.8491      2.00000
    376       2.8802      2.00000
    377       2.9551      2.00000
    378       3.6188      0.00000
    379       5.6142      0.00000
    380       5.8736      0.00000
    381       6.1110      0.00000
    382       6.4286      0.00000
    383       6.4838      0.00000
```

The mean potential at the atoms differs from the perfect cell's so that +0.072 eV is added to each, and the perfect cell's highest filled level, 3.310 eV, is taken away. The shares are from VASP's projections on the atoms.

| Band | Level (eV) | Filling | Atoms spanned | Largest shares |
|---|---|---|---|---|
| 377 | −0.28 | 1.00 | 21.3 | O64 11%, O65 11%, Pb98 9% |
| 378 | 0.38 | 0.00 | 17.5 | Sn80 14%, Sn83 12%, Sn79 9% |

VASP's potentials at the atoms were these, in eV.

```
       1 -30.7781       2 -30.5335       3 -30.8825       4 -30.3628       5 -30.8463
       6 -30.7045       7 -30.8413       8 -30.5454       9 -30.6708      10 -30.5714
      11 -30.6893      12 -30.8454      13 -30.9412      14 -30.7811      15 -30.4815
      16 -30.8514      17 -30.8027      18 -75.2178      19 -75.4573      20 -75.0204
      21 -75.3919      22 -75.3370      23 -75.1677      24 -75.2932      25 -74.8570
      26 -75.1648      27 -75.3310      28 -74.8062      29 -75.0114      30 -75.5354
      31 -75.0416      32 -75.1511      33 -75.2132      34 -74.7846      35 -75.0694
      36 -75.1573      37 -75.2833      38 -75.3096      39 -75.2959      40 -75.5242
      41 -75.4122      42 -75.1628      43 -75.0244      44 -75.1219      45 -75.2185
      46 -75.1493      47 -74.8718      48 -75.0839      49 -75.1522      50 -75.3109
      51 -75.3097      52 -75.1905      53 -75.1745      54 -75.4050      55 -74.4707
      56 -75.3906      57 -75.3408      58 -75.3719      59 -75.2282      60 -75.2504
      61 -74.8010      62 -75.2837      63 -75.3386      64 -73.8882      65 -73.9259
      66 -75.5586      67 -75.0850      68 -75.4033      69 -75.3666      70 -75.1691
      71 -75.0984      72-108.4971      73-108.2079      74-108.2826      75-108.4346
      76-108.4936      77-108.1654      78-108.2005      79-108.5048      80-108.5880
      81-108.2451      82-108.1819      83-108.7223      84 -98.8784      85 -98.7831
      86 -98.7386      87 -99.3359      88 -98.9113      89 -98.9788      90 -99.2903
      91 -98.8260      92 -99.4126      93 -99.0167      94 -99.1304      95 -98.8275
      96 -99.2106      97 -99.1544      98 -98.4754
```

The point-charge model gives +0.125 eV for the images. Beyond 5.51 Å the 55 far atoms' potentials differ from the model's by +0.082 V, with a scatter of 0.147 V. So E_corr = 0.125 − (−1)(0.082) = +0.207 eV.

E_defect − E_perfect = −1745.5696 − (−1764.2597) = 18.690 eV.

With the second sampling of k the same atoms gave this.

```
   1 F= -.17452488E+04 E0= -.17452488E+04  d E =-.117528E-07
```

There the difference is −1745.2488 − (−1764.1724) = 18.924 eV. The error bar is √(0.233² + 0.147² + 0.006²), which is rounded to 0.28 eV.

Against the pure elements, with E_F = 0, E_f = 18.690 + (0.207) + (−7.321) + (−1)(3.124) = 8.45 ± 0.28 eV. It becomes 8.45 + (−2.26) = 6.20 eV when fixed by the rival phases.

##### Charge −2

VASP printed this energy after each step of the relaxation, in eV, and then these last iterations.

```
   1 F= -.17379907E+04 E0= -.17379907E+04  d E =-.244976E-25  mag=     1.0000
   1 F= -.17395938E+04 E0= -.17395938E+04  d E =-.173959E+04  mag=     0.9994
   2 F= -.17371505E+04 E0= -.17371505E+04  d E =-.173715E+04  mag=     1.0004
   3 F= -.17398847E+04 E0= -.17398847E+04  d E =-.173988E+04  mag=     0.9996
   4 F= -.17396984E+04 E0= -.17396984E+04  d E =-.173970E+04  mag=     0.9996
   5 F= -.17400740E+04 E0= -.17400740E+04  d E =-.174007E+04  mag=     1.0000
   6 F= -.17402495E+04 E0= -.17402495E+04  d E =-.174025E+04  mag=     0.9982
   7 F= -.17404504E+04 E0= -.17404504E+04  d E =-.174045E+04  mag=     0.9988
   8 F= -.17405590E+04 E0= -.17405590E+04  d E =-.174056E+04  mag=     1.0008
   9 F= -.17405672E+04 E0= -.17405672E+04  d E =-.174057E+04  mag=     1.0001
  10 F= -.17402909E+04 E0= -.17402909E+04  d E =-.174029E+04  mag=     1.0006
  11 F= -.17407699E+04 E0= -.17407699E+04  d E =-.174077E+04  mag=     1.0000
  12 F= -.17407313E+04 E0= -.17407313E+04  d E =-.174073E+04  mag=     1.0001
  13 F= -.17409315E+04 E0= -.17409315E+04  d E =-.174093E+04  mag=     1.0000
  14 F= -.17410208E+04 E0= -.17410208E+04  d E =-.174102E+04  mag=     0.9997
  15 F= -.17402674E+04 E0= -.17402674E+04  d E =-.174027E+04  mag=     1.0000
  16 F= -.17409887E+04 E0= -.17409887E+04  d E =-.174099E+04  mag=     0.9997
  17 F= -.17411008E+04 E0= -.17411008E+04  d E =-.174110E+04  mag=     0.9999
  18 F= -.17411374E+04 E0= -.17411374E+04  d E =-.174114E+04  mag=     0.9999
  19 F= -.17408321E+04 E0= -.17408321E+04  d E =-.174083E+04  mag=     1.0001
  20 F= -.17411825E+04 E0= -.17411825E+04  d E =-.174118E+04  mag=     1.0000
  21 F= -.17409992E+04 E0= -.17409992E+04  d E =-.174100E+04  mag=     0.9999
  22 F= -.17412298E+04 E0= -.17412298E+04  d E =-.174123E+04  mag=     1.0000
  23 F= -.17412760E+04 E0= -.17412760E+04  d E =-.174128E+04  mag=     1.0000
  24 F= -.17411680E+04 E0= -.17411680E+04  d E =-.174117E+04  mag=     1.0000
  25 F= -.17413296E+04 E0= -.17413296E+04  d E =-.174133E+04  mag=     1.0000
  26 F= -.17413692E+04 E0= -.17413692E+04  d E =-.174137E+04  mag=     1.0000
  27 F= -.17411153E+04 E0= -.17411153E+04  d E =-.174112E+04  mag=     1.0000
  28 F= -.17413839E+04 E0= -.17413839E+04  d E =-.174138E+04  mag=     1.0000
  29 F= -.17411468E+04 E0= -.17411468E+04  d E =-.174115E+04  mag=     1.0000
  30 F= -.17414868E+04 E0= -.17414868E+04  d E =-.174149E+04  mag=     1.0000
  31 F= -.17414806E+04 E0= -.17414806E+04  d E =-.174148E+04  mag=     1.0000
  32 F= -.17412098E+04 E0= -.17412098E+04  d E =-.174121E+04  mag=     1.0000
  33 F= -.17415588E+04 E0= -.17415588E+04  d E =-.174156E+04  mag=     1.0000
  34 F= -.17415159E+04 E0= -.17415159E+04  d E =-.174152E+04  mag=     1.0000
  35 F= -.17415958E+04 E0= -.17415958E+04  d E =-.174160E+04  mag=     1.0000
  36 F= -.17415860E+04 E0= -.17415860E+04  d E =-.174159E+04  mag=     1.0000
  37 F= -.17414927E+04 E0= -.17414927E+04  d E =-.174149E+04  mag=     1.0000
  38 F= -.17416244E+04 E0= -.17416244E+04  d E =-.174162E+04  mag=     1.0000
  39 F= -.17415659E+04 E0= -.17415659E+04  d E =-.174157E+04  mag=     1.0000
  40 F= -.17416455E+04 E0= -.17416455E+04  d E =-.174165E+04  mag=     1.0000
  41 F= -.17416446E+04 E0= -.17416446E+04  d E =-.174164E+04  mag=     1.0000
  42 F= -.17415935E+04 E0= -.17415935E+04  d E =-.174159E+04  mag=     1.0000
  43 F= -.17416642E+04 E0= -.17416642E+04  d E =-.174166E+04  mag=     1.0000
  44 F= -.17416667E+04 E0= -.17416667E+04  d E =-.174167E+04  mag=     1.0000
  45 F= -.17416359E+04 E0= -.17416359E+04  d E =-.174164E+04  mag=     1.0000
  46 F= -.17416845E+04 E0= -.17416845E+04  d E =-.174168E+04  mag=     1.0000
  47 F= -.17416868E+04 E0= -.17416868E+04  d E =-.174169E+04  mag=     1.0000
  48 F= -.17416592E+04 E0= -.17416592E+04  d E =-.174166E+04  mag=     1.0000
  49 F= -.17416987E+04 E0= -.17416987E+04  d E =-.174170E+04  mag=     1.0000
  50 F= -.17416473E+04 E0= -.17416473E+04  d E =-.174165E+04  mag=     1.0000
  51 F= -.17417023E+04 E0= -.17417023E+04  d E =-.174170E+04  mag=     1.0000
  52 F= -.17416832E+04 E0= -.17416832E+04  d E =-.174168E+04  mag=     1.0000
  53 F= -.17416904E+04 E0= -.17416904E+04  d E =-.174169E+04  mag=     1.0000
  54 F= -.17416214E+04 E0= -.17416214E+04  d E =-.174162E+04  mag=     1.0000
  55 F= -.17416955E+04 E0= -.17416955E+04  d E =-.174170E+04  mag=     1.0000
  56 F= -.17416852E+04 E0= -.17416852E+04  d E =-.174169E+04  mag=     1.0000
   1 F= -.17416852E+04 E0= -.17416852E+04  d E =-.299638E-16  mag=     1.0000
   1 F= -.17417023E+04 E0= -.17417023E+04  d E =-.223635E-14  mag=     1.0000

       N       E                     dE             d eps       ncg     rms          rms(c)
...
DAV:   7    -0.174171345573E+04   -0.40072E-02   -0.10119E-01  2536   0.879E-01    0.711E-01
DAV:   8    -0.174170232246E+04    0.11133E-01   -0.72908E-02  2408   0.821E-01    0.344E-01
DAV:   9    -0.174170451542E+04   -0.21930E-02   -0.41432E-02  1976   0.448E-01    0.346E-01
DAV:  10    -0.174170278501E+04    0.17304E-02   -0.71894E-03  2008   0.237E-01    0.210E-01
DAV:  11    -0.174170236784E+04    0.41717E-03   -0.81987E-03  1664   0.201E-01    0.807E-02
DAV:  12    -0.174170232316E+04    0.44679E-04   -0.13172E-03  1448   0.109E-01
   1 F= -.17417023E+04 E0= -.17417023E+04  d E =-.223635E-14  mag=     1.0000

  free  energy   TOTEN  =     -1741.70232316 eV
  energy  without entropy=    -1741.70232316  energy(sigma->0) =    -1741.70232316
```

It has 1 hole more than the nominal charges would give. It started from the perfect crystal's positions, with the bonds round one or two ions bent to hold the extra charge, slightly shaken. In 59 steps F fell by 3.71 eV, E0 ended at −1741.7023 eV, and the largest force ended at 0.184 eV/Å. The cell's moment is 1.00 μB. The relaxation and the second sampling of k took 102 min of wall time on 16 CPU cores.

Its atoms are B 1 to 17, O 18 to 71, Sn 72 to 83 and Pb 84 to 98. These are the relaxed atoms nearest to the defect, and any others that moved far or hold much spin, with the moments that VASP found in their spheres.

| Atom | From the defect (Å) | Offset x, y, z (Å) | Moved (Å) | Moment (μB) |
|---|---|---|---|---|
| O65 | 1.41 | 0.66 0.12 −1.24 | 0.21 | 0.02 |
| O55 | 2.01 | 0.19 −0.46 1.95 | 1.05 | 0.06 |
| O64 | 2.21 | −1.72 −1.26 −0.59 | 1.41 | 0.02 |
| Pb95 | 2.42 | −1.84 0.75 −1.38 | 0.72 | 0.00 |
| Sn80 | 2.84 | 0.17 1.47 2.42 | 0.23 | 0.13 |
| Pb98 | 2.86 | 0.05 −1.89 −2.14 | 0.51 | 0.00 |
| Pb86 | 2.95 | −2.07 −1.40 1.57 | 0.41 | 0.00 |
| Pb91 | 3.11 | 2.28 −1.42 1.57 | 0.32 | 0.00 |
| Pb85 | 3.21 | 2.48 1.03 −1.75 | 0.20 | 0.01 |
| O28 | 3.67 | 3.67 −0.02 −0.09 | 0.05 | 0.01 |
| O61 | 3.75 | −1.64 −0.40 −3.35 | 0.68 | 0.00 |
| O51 | 3.77 | 1.60 −3.41 0.09 | 0.27 | 0.00 |
| O59 | 3.87 | −1.70 1.24 3.25 | 0.87 | 0.02 |
| O30 | 3.98 | −0.52 −3.29 2.16 | 0.33 | 0.00 |
| Sn83 | 4.44 | 2.49 3.56 0.89 | 0.25 | 0.11 |
| O68 | 4.44 | 1.25 4.21 −0.62 | 0.50 | 0.01 |
| O32 | 4.45 | −1.22 −4.22 −0.65 | 0.88 | 0.00 |
| O47 | 4.45 | −4.26 0.25 −1.26 | 0.33 | 0.00 |
| O58 | 4.52 | 1.30 1.23 4.15 | 0.42 | 0.03 |
| Sn75 | 4.79 | 0.12 −4.72 0.80 | 0.40 | 0.02 |
| O54 | 5.00 | −0.50 4.48 −2.18 | 0.43 | 0.01 |
| O18 | 5.11 | −2.88 −3.60 −2.22 | 0.45 | 0.00 |
| O50 | 5.38 | 3.91 −3.65 −0.58 | 0.33 | 0.01 |
| Pb93 | 5.72 | −4.84 −1.95 −2.34 | 0.31 | 0.00 |
| O56 | 6.32 | 1.80 4.39 −4.16 | 0.31 | 0.00 |

These pairs are much closer than any of their kind in the perfect crystal: Pb–Pb at 3.34 Å.

VASP's levels round the last filled one were these, in eV.

```
 spin component 1
 k-point     1 :       0.2300   -0.2300   -0.2080
  band No.  band energies     occupation
    373       2.6778      1.00000
    374       2.7361      1.00000
    375       2.7708      1.00000
    376       2.9088      1.00000
    377       3.0086      1.00000
    378       3.3890      1.00000
    379       5.5527      0.00000
    380       5.7328      0.00000
    381       6.0293      0.00000
    382       6.3587      0.00000
    383       6.4352      0.00000
    384       6.4677      0.00000
 spin component 2
 k-point     1 :       0.2300   -0.2300   -0.2080
  band No.  band energies     occupation
    372       2.6399      1.00000
    373       2.7062      1.00000
    374       2.7815      1.00000
    375       2.8451      1.00000
    376       2.9812      1.00000
    377       3.0618      1.00000
    378       3.6607      0.00000
    379       5.5716      0.00000
    380       5.7477      0.00000
    381       6.0473      0.00000
    382       6.3939      0.00000
    383       6.4524      0.00000
```

The mean potential at the atoms differs from the perfect cell's so that +0.047 eV is added to each, and the perfect cell's highest filled level, 3.310 eV, is taken away. The shares are from VASP's projections on the atoms.

| Spin | Band | Level (eV) | Filling | Atoms spanned | Largest shares |
|---|---|---|---|---|---|
| up | 378 | 0.13 | 1.00 | 26.8 | Sn80 9%, Sn83 9%, Sn79 7% |
| up | 379 | 2.29 | 0.00 | 39.6 | Pb90 6%, Sn75 6%, Pb87 5% |
| down | 377 | −0.20 | 1.00 | 19 | O65 16%, Pb98 10%, O64 8% |
| down | 378 | 0.40 | 0.00 | 15.2 | Sn80 17%, Sn83 14%, O55 6% |

VASP's potentials at the atoms were these, in eV.

```
       1 -30.6755       2 -30.5840       3 -30.8744       4 -30.3843       5 -30.9891
       6 -30.7746       7 -30.7758       8 -30.2968       9 -30.7088      10 -30.5709
      11 -30.8082      12 -30.8414      13 -30.8196      14 -30.8147      15 -30.5447
      16 -30.8526      17 -30.7577      18 -75.1194      19 -75.3879      20 -75.0140
      21 -75.4164      22 -75.3518      23 -75.3253      24 -75.3148      25 -74.8343
      26 -75.1850      27 -75.4211      28 -74.8165      29 -75.0569      30 -75.4951
      31 -75.1640      32 -75.0395      33 -75.0816      34 -74.7829      35 -75.1029
      36 -75.0791      37 -74.9799      38 -75.3060      39 -75.2750      40 -75.4003
      41 -75.3006      42 -75.2373      43 -75.0127      44 -75.4529      45 -75.3800
      46 -75.0449      47 -74.3390      48 -75.1973      49 -75.2238      50 -75.2138
      51 -75.3382      52 -75.1820      53 -75.1489      54 -75.3004      55 -74.2429
      56 -75.2869      57 -75.3331      58 -75.3037      59 -75.1091      60 -75.2732
      61 -74.8096      62 -75.3230      63 -75.3878      64 -73.8108      65 -73.6118
      66 -75.4560      67 -75.1657      68 -75.2658      69 -75.2992      70 -75.2458
      71 -75.1818      72-108.4177      73-108.1988      74-108.3039      75-108.3244
      76-108.2706      77-108.1877      78-108.3255      79-108.2746      80-108.2549
      81-108.2247      82-108.2713      83-108.4916      84 -99.0006      85 -98.7154
      86 -98.7191      87 -99.4028      88 -98.8879      89 -99.0445      90 -99.3070
      91 -99.0561      92 -99.4413      93 -98.8775      94 -99.1501      95 -98.6782
      96 -99.1756      97 -99.1898      98 -98.4089
```

The point-charge model gives +0.501 eV for the images. Beyond 5.51 Å the 54 far atoms' potentials differ from the model's by +0.051 V, with a scatter of 0.120 V. So E_corr = 0.501 − (−2)(0.051) = +0.602 eV.

E_defect − E_perfect = −1741.7023 − (−1764.2597) = 22.557 eV.

With the second sampling of k the same atoms gave this.

```
   1 F= -.17415691E+04 E0= -.17415691E+04  d E =-.108871E-15  mag=     1.0000
```

There the difference is −1741.5691 − (−1764.1724) = 22.603 eV. The error bar is √(0.046² + 0.240² + 0.006²), which is rounded to 0.25 eV.

Against the pure elements, with E_F = 0, E_f = 22.557 + (0.602) + (−7.321) + (−2)(3.124) = 9.59 ± 0.25 eV. It becomes 9.59 + (−2.26) = 7.33 eV when fixed by the rival phases.

##### Charge −3

VASP printed this energy after each step of the relaxation, in eV, and then these last iterations.

```
   1 F= -.17328269E+04 E0= -.17328269E+04  d E =-.296081E-04
   1 F= -.17358525E+04 E0= -.17358525E+04  d E =-.173585E+04
   2 F= -.17330676E+04 E0= -.17330676E+04  d E =-.173307E+04
   3 F= -.17362336E+04 E0= -.17362336E+04  d E =-.173623E+04
   4 F= -.17361908E+04 E0= -.17361908E+04  d E =-.173619E+04
   5 F= -.17364094E+04 E0= -.17364094E+04  d E =-.173641E+04
   6 F= -.17366059E+04 E0= -.17366059E+04  d E =-.173661E+04
   7 F= -.17367382E+04 E0= -.17367382E+04  d E =-.173674E+04
   8 F= -.17368383E+04 E0= -.17368383E+04  d E =-.173684E+04
   9 F= -.17364622E+04 E0= -.17364622E+04  d E =-.173646E+04
  10 F= -.17370697E+04 E0= -.17370697E+04  d E =-.173707E+04
  11 F= -.17372703E+04 E0= -.17372703E+04  d E =-.173727E+04
  12 F= -.17374279E+04 E0= -.17374279E+04  d E =-.173743E+04
  13 F= -.17369213E+04 E0= -.17369213E+04  d E =-.173692E+04
  14 F= -.17376043E+04 E0= -.17376043E+04  d E =-.173760E+04
  15 F= -.17370293E+04 E0= -.17370293E+04  d E =-.173703E+04
  16 F= -.17377605E+04 E0= -.17377605E+04  d E =-.173776E+04
  17 F= -.17376157E+04 E0= -.17376157E+04  d E =-.173762E+04
  18 F= -.17378349E+04 E0= -.17378349E+04  d E =-.173783E+04
  19 F= -.17378743E+04 E0= -.17378743E+04  d E =-.173787E+04
  20 F= -.17375565E+04 E0= -.17375565E+04  d E =-.173756E+04
  21 F= -.17378749E+04 E0= -.17378749E+04  d E =-.173787E+04
  22 F= -.17377211E+04 E0= -.17377211E+04  d E =-.173772E+04
  23 F= -.17379495E+04 E0= -.17379495E+04  d E =-.173795E+04
  24 F= -.17378582E+04 E0= -.17378582E+04  d E =-.173786E+04
  25 F= -.17379854E+04 E0= -.17379854E+04  d E =-.173799E+04
  26 F= -.17379466E+04 E0= -.17379466E+04  d E =-.173795E+04
  27 F= -.17380157E+04 E0= -.17380157E+04  d E =-.173802E+04
  28 F= -.17380295E+04 E0= -.17380295E+04  d E =-.173803E+04
  29 F= -.17379504E+04 E0= -.17379504E+04  d E =-.173795E+04
  30 F= -.17380506E+04 E0= -.17380506E+04  d E =-.173805E+04
  31 F= -.17380128E+04 E0= -.17380128E+04  d E =-.173801E+04
  32 F= -.17380644E+04 E0= -.17380644E+04  d E =-.173806E+04
  33 F= -.17380747E+04 E0= -.17380747E+04  d E =-.173807E+04
  34 F= -.17380467E+04 E0= -.17380467E+04  d E =-.173805E+04
  35 F= -.17380909E+04 E0= -.17380909E+04  d E =-.173809E+04
  36 F= -.17380777E+04 E0= -.17380777E+04  d E =-.173808E+04
  37 F= -.17380545E+04 E0= -.17380545E+04  d E =-.173805E+04
  38 F= -.17381093E+04 E0= -.17381093E+04  d E =-.173811E+04
  39 F= -.17380930E+04 E0= -.17380930E+04  d E =-.173809E+04
  40 F= -.17380833E+04 E0= -.17380833E+04  d E =-.173808E+04
  41 F= -.17379802E+04 E0= -.17379802E+04  d E =-.173798E+04
  42 F= -.17381154E+04 E0= -.17381154E+04  d E =-.173812E+04
  43 F= -.17380675E+04 E0= -.17380675E+04  d E =-.173807E+04
  44 F= -.17381206E+04 E0= -.17381206E+04  d E =-.173812E+04
  45 F= -.17380823E+04 E0= -.17380823E+04  d E =-.173808E+04
  46 F= -.17381346E+04 E0= -.17381346E+04  d E =-.173813E+04
  47 F= -.17380749E+04 E0= -.17380749E+04  d E =-.173807E+04
  48 F= -.17381379E+04 E0= -.17381379E+04  d E =-.173814E+04
  49 F= -.17381110E+04 E0= -.17381110E+04  d E =-.173811E+04
  50 F= -.17381440E+04 E0= -.17381440E+04  d E =-.173814E+04
  51 F= -.17381085E+04 E0= -.17381085E+04  d E =-.173811E+04
  52 F= -.17381484E+04 E0= -.17381484E+04  d E =-.173815E+04
  53 F= -.17381260E+04 E0= -.17381260E+04  d E =-.173813E+04
  54 F= -.17381460E+04 E0= -.17381460E+04  d E =-.173815E+04
  55 F= -.17381407E+04 E0= -.17381407E+04  d E =-.173814E+04
  56 F= -.17381314E+04 E0= -.17381314E+04  d E =-.173813E+04
  57 F= -.17381203E+04 E0= -.17381203E+04  d E =-.173812E+04
   1 F= -.17381203E+04 E0= -.17381203E+04  d E =-.951579E-27
   1 F= -.17381484E+04 E0= -.17381484E+04  d E =-.978002E-28

       N       E                     dE             d eps       ncg     rms          rms(c)
...
DAV:   7    -0.173815640617E+04   -0.41223E-02   -0.42828E-02  1120   0.561E-01    0.555E-01
DAV:   8    -0.173814850648E+04    0.78997E-02   -0.41064E-02  1232   0.679E-01    0.244E-01
DAV:   9    -0.173815052533E+04   -0.20188E-02   -0.30835E-02   896   0.364E-01    0.342E-01
DAV:  10    -0.173814924440E+04    0.12809E-02   -0.56429E-03   960   0.191E-01    0.241E-01
DAV:  11    -0.173814836369E+04    0.88071E-03   -0.46457E-03   752   0.155E-01    0.766E-02
DAV:  12    -0.173814839663E+04   -0.32944E-04   -0.75659E-04   560   0.663E-02
   1 F= -.17381484E+04 E0= -.17381484E+04  d E =-.978002E-28

  free  energy   TOTEN  =     -1738.14839663 eV
  energy  without entropy=    -1738.14839663  energy(sigma->0) =    -1738.14839663
```

At this charge every ion could keep its nominal one. It started from the perfect crystal's positions, slightly shaken. In 60 steps F fell by 5.32 eV, E0 ended at −1738.1484 eV, and the largest force ended at 0.150 eV/Å. Its electrons are even in number, and this run had no unpaired spins. The relaxation and the second sampling of k took 93 min of wall time on 16 CPU cores.

Its atoms are B 1 to 17, O 18 to 71, Sn 72 to 83 and Pb 84 to 98. These are the relaxed atoms nearest to the defect, and any others that moved far.

| Atom | From the defect (Å) | Offset x, y, z (Å) | Moved (Å) |
|---|---|---|---|
| O65 | 1.49 | 0.64 0.24 −1.33 | 0.37 |
| O55 | 1.99 | 0.23 −0.49 1.92 | 1.02 |
| O64 | 2.15 | −1.68 −1.18 −0.65 | 1.35 |
| Pb95 | 2.48 | −1.85 0.81 −1.44 | 0.67 |
| Pb98 | 2.79 | 0.07 −1.80 −2.13 | 0.55 |
| Sn80 | 2.81 | 0.13 1.46 2.40 | 0.24 |
| Pb86 | 2.90 | −2.04 −1.38 1.53 | 0.45 |
| Pb91 | 3.14 | 2.31 −1.39 1.60 | 0.28 |
| Pb85 | 3.28 | 2.54 1.04 −1.80 | 0.17 |
| O28 | 3.64 | 3.64 0.04 −0.06 | 0.08 |
| O51 | 3.67 | 1.57 −3.31 0.07 | 0.20 |
| O61 | 3.79 | −1.61 −0.37 −3.41 | 0.75 |
| O59 | 3.84 | −1.69 0.98 3.31 | 0.63 |
| O30 | 4.02 | −0.52 −3.33 2.18 | 0.37 |
| O32 | 4.39 | −1.23 −4.16 −0.66 | 0.81 |
| O47 | 4.47 | −4.28 0.27 −1.27 | 0.37 |
| O58 | 4.50 | 1.31 1.14 4.15 | 0.34 |
| Sn75 | 4.76 | 0.13 −4.70 0.76 | 0.36 |
| O18 | 5.10 | −2.87 −3.56 −2.24 | 0.50 |
| Pb93 | 5.70 | −4.83 −1.92 −2.33 | 0.33 |
| O56 | 6.31 | 1.80 4.39 −4.16 | 0.31 |

These pairs are much closer than any of their kind in the perfect crystal: Pb–Pb at 3.32 Å.

VASP's levels round the last filled one were these, in eV.

```
 k-point     1 :       0.2300   -0.2300   -0.2080
  band No.  band energies     occupation
    373       2.6783      2.00000
    374       2.7895      2.00000
    375       2.8375      2.00000
    376       2.9552      2.00000
    377       3.0204      2.00000
    378       3.4326      2.00000
    379       5.5457      0.00000
    380       5.7003      0.00000
    381       6.0027      0.00000
    382       6.3698      0.00000
    383       6.3972      0.00000
    384       6.4573      0.00000
```

The mean potential at the atoms differs from the perfect cell's so that +0.025 eV is added to each, and the perfect cell's highest filled level, 3.310 eV, is taken away. The shares are from VASP's projections on the atoms.

| Band | Level (eV) | Filling | Atoms spanned | Largest shares |
|---|---|---|---|---|
| 378 | 0.15 | 1.00 | 21.7 | Sn80 13%, Sn83 11%, Sn72 6% |
| 379 | 2.26 | 0.00 | 40.5 | Pb87 6%, Sn75 5%, Sn72 5% |

VASP's potentials at the atoms were these, in eV.

```
       1 -30.6292       2 -30.5747       3 -30.8467       4 -30.4684       5 -30.9686
       6 -30.6714       7 -30.7944       8 -30.3169       9 -30.7450      10 -30.6178
      11 -30.8116      12 -30.8701      13 -30.7674      14 -30.8743      15 -30.5230
      16 -30.8145      17 -30.6843      18 -75.2045      19 -75.3131      20 -75.0355
      21 -75.3610      22 -75.3465      23 -75.2487      24 -75.2789      25 -74.8962
      26 -75.1457      27 -75.4105      28 -74.8227      29 -75.0601      30 -75.4258
      31 -75.1146      32 -74.9866      33 -74.9391      34 -74.8113      35 -75.1804
      36 -75.1326      37 -74.9749      38 -75.3690      39 -75.3215      40 -75.3483
      41 -75.3259      42 -75.2706      43 -75.0610      44 -75.4309      45 -75.4002
      46 -75.0443      47 -74.3526      48 -75.1080      49 -75.3110      50 -75.2072
      51 -75.3408      52 -75.2167      53 -75.1808      54 -75.2531      55 -73.9279
      56 -75.2722      57 -75.3362      58 -75.0723      59 -74.9286      60 -75.2920
      61 -74.8194      62 -75.3373      63 -75.4005      64 -73.7835      65 -73.5914
      66 -75.3200      67 -75.1775      68 -75.1459      69 -75.2849      70 -75.1873
      71 -75.1207      72-108.2609      73-108.2004      74-108.3102      75-108.2743
      76-108.2085      77-108.2686      78-108.3595      79-108.2041      80-107.7775
      81-108.2352      82-108.3039      83-108.0829      84 -99.0782      85 -98.7704
      86 -98.6715      87 -99.4864      88 -98.9540      89 -99.0782      90 -99.3308
      91 -98.9093      92 -99.4595      93 -98.9145      94 -99.1248      95 -98.7155
      96 -99.1744      97 -99.2308      98 -98.4272
```

The point-charge model gives +1.127 eV for the images. Beyond 5.51 Å the 54 far atoms' potentials differ from the model's by +0.014 V, with a scatter of 0.110 V. So E_corr = 1.127 − (−3)(0.014) = +1.170 eV.

E_defect − E_perfect = −1738.1484 − (−1764.2597) = 26.111 eV.

With the second sampling of k the same atoms gave this.

```
   1 F= -.17380763E+04 E0= -.17380763E+04  d E =-.377446E-28
```

There the difference is −1738.0763 − (−1764.1724) = 26.096 eV. The error bar is √(0.015² + 0.331² + 0.006²), which is rounded to 0.33 eV.

Against the pure elements, with E_F = 0, E_f = 26.111 + (1.170) + (−7.321) + (−3)(3.124) = 10.59 ± 0.33 eV. It becomes 10.59 + (−2.26) = 8.33 eV when fixed by the rival phases.

##### Its transition levels

Its lowest states cross where E_F = (10.59 − (5.57))/4 = 1.25 eV, from +1 to −3.

#### The B interstitial, from void 7

##### Charge +1

VASP printed this energy after each step of the relaxation, in eV, and then these last iterations.

```
   1 F= -.17732393E+04 E0= -.17732393E+04  d E =-.101953E-26
   1 F= -.17711084E+04 E0= -.17711084E+04  d E =-.177111E+04
   2 F= -.17734160E+04 E0= -.17734160E+04  d E =-.177342E+04
   3 F= -.17732604E+04 E0= -.17732604E+04  d E =-.177326E+04
   4 F= -.17735394E+04 E0= -.17735394E+04  d E =-.177354E+04
   5 F= -.17733681E+04 E0= -.17733681E+04  d E =-.177337E+04
   6 F= -.17736119E+04 E0= -.17736119E+04  d E =-.177361E+04
   7 F= -.17733580E+04 E0= -.17733580E+04  d E =-.177336E+04
   8 F= -.17736665E+04 E0= -.17736665E+04  d E =-.177367E+04
   9 F= -.17735019E+04 E0= -.17735019E+04  d E =-.177350E+04
  10 F= -.17737152E+04 E0= -.17737152E+04  d E =-.177372E+04
  11 F= -.17736241E+04 E0= -.17736241E+04  d E =-.177362E+04
  12 F= -.17737496E+04 E0= -.17737496E+04  d E =-.177375E+04
  13 F= -.17736784E+04 E0= -.17736784E+04  d E =-.177368E+04
  14 F= -.17737768E+04 E0= -.17737768E+04  d E =-.177378E+04
  15 F= -.17737563E+04 E0= -.17737563E+04  d E =-.177376E+04
  16 F= -.17737980E+04 E0= -.17737980E+04  d E =-.177380E+04
  17 F= -.17737759E+04 E0= -.17737759E+04  d E =-.177378E+04
  18 F= -.17738138E+04 E0= -.17738138E+04  d E =-.177381E+04
  19 F= -.17738152E+04 E0= -.17738152E+04  d E =-.177382E+04
  20 F= -.17737904E+04 E0= -.17737904E+04  d E =-.177379E+04
  21 F= -.17738281E+04 E0= -.17738281E+04  d E =-.177383E+04
  22 F= -.17737671E+04 E0= -.17737671E+04  d E =-.177377E+04
  23 F= -.17738381E+04 E0= -.17738381E+04  d E =-.177384E+04
  24 F= -.17738421E+04 E0= -.17738421E+04  d E =-.177384E+04
  25 F= -.17738118E+04 E0= -.17738118E+04  d E =-.177381E+04
  26 F= -.17738512E+04 E0= -.17738512E+04  d E =-.177385E+04
  27 F= -.17738392E+04 E0= -.17738392E+04  d E =-.177384E+04
  28 F= -.17738370E+04 E0= -.17738370E+04  d E =-.177384E+04
  29 F= -.17737928E+04 E0= -.17737928E+04  d E =-.177379E+04
  30 F= -.17738651E+04 E0= -.17738651E+04  d E =-.177387E+04
  31 F= -.17738282E+04 E0= -.17738282E+04  d E =-.177383E+04
  32 F= -.17738783E+04 E0= -.17738783E+04  d E =-.177388E+04
  33 F= -.17738889E+04 E0= -.17738889E+04  d E =-.177389E+04
  34 F= -.17738521E+04 E0= -.17738521E+04  d E =-.177385E+04
  35 F= -.17738938E+04 E0= -.17738938E+04  d E =-.177389E+04
  36 F= -.17739004E+04 E0= -.17739004E+04  d E =-.177390E+04
  37 F= -.17738940E+04 E0= -.17738940E+04  d E =-.177389E+04
  38 F= -.17738971E+04 E0= -.17738971E+04  d E =-.177390E+04
  39 F= -.17738463E+04 E0= -.17738463E+04  d E =-.177385E+04
  40 F= -.17739075E+04 E0= -.17739075E+04  d E =-.177391E+04
  41 F= -.17739084E+04 E0= -.17739084E+04  d E =-.177391E+04
  42 F= -.17738800E+04 E0= -.17738800E+04  d E =-.177388E+04
  43 F= -.17739215E+04 E0= -.17739215E+04  d E =-.177392E+04
  44 F= -.17738792E+04 E0= -.17738792E+04  d E =-.177388E+04
  45 F= -.17739294E+04 E0= -.17739294E+04  d E =-.177393E+04
  46 F= -.17739361E+04 E0= -.17739361E+04  d E =-.177394E+04
  47 F= -.17739374E+04 E0= -.17739374E+04  d E =-.177394E+04
  48 F= -.17739171E+04 E0= -.17739171E+04  d E =-.177392E+04
  49 F= -.17739460E+04 E0= -.17739460E+04  d E =-.177395E+04
  50 F= -.17739319E+04 E0= -.17739319E+04  d E =-.177393E+04
  51 F= -.17739274E+04 E0= -.17739274E+04  d E =-.177393E+04
  52 F= -.17738496E+04 E0= -.17738496E+04  d E =-.177385E+04
  53 F= -.17739572E+04 E0= -.17739572E+04  d E =-.177396E+04
  54 F= -.17739127E+04 E0= -.17739127E+04  d E =-.177391E+04
  55 F= -.17739724E+04 E0= -.17739724E+04  d E =-.177397E+04
  56 F= -.17739671E+04 E0= -.17739671E+04  d E =-.177397E+04
  57 F= -.17739538E+04 E0= -.17739538E+04  d E =-.177395E+04
  58 F= -.17739364E+04 E0= -.17739364E+04  d E =-.177394E+04
  59 F= -.17738667E+04 E0= -.17738667E+04  d E =-.177387E+04
   1 F= -.17739363E+04 E0= -.17739363E+04  d E =-.478251E-16
   1 F= -.17739725E+04 E0= -.17739725E+04  d E =-.790411E-20

       N       E                     dE             d eps       ncg     rms          rms(c)
...
DAV:   8    -0.177397331627E+04    0.30912E-01   -0.23415E-01  1136   0.136E+00    0.559E-01
DAV:   9    -0.177397795084E+04   -0.46346E-02   -0.87120E-02   960   0.615E-01    0.588E-01
DAV:  10    -0.177397357450E+04    0.43763E-02   -0.20633E-02  1064   0.349E-01    0.304E-01
DAV:  11    -0.177397243864E+04    0.11359E-02   -0.14587E-02   936   0.276E-01    0.103E-01
DAV:  12    -0.177397239995E+04    0.38694E-04   -0.28034E-03   760   0.143E-01    0.552E-02
DAV:  13    -0.177397246069E+04   -0.60743E-04   -0.43143E-04   472   0.559E-02
   1 F= -.17739725E+04 E0= -.17739725E+04  d E =-.790411E-20

  free  energy   TOTEN  =     -1773.97246069 eV
  energy  without entropy=    -1773.97246069  energy(sigma->0) =    -1773.97246069
```

It has 2 electrons more than the nominal charges would give. It started from PET-MAD's structure, slightly shaken. In 62 steps F fell by 0.73 eV, E0 ended at −1773.9725 eV, and the largest force ended at 0.198 eV/Å. The relaxation hadn't ended, with about 0.19 eV still to gain, so the energy is an upper bound. Its electrons are even in number, and this run had no unpaired spins. The relaxation and the second sampling of k took 95 min of wall time on 16 CPU cores.

Its atoms are B 1 to 19, O 20 to 73, Sn 74 to 85 and Pb 86 to 100. These are the relaxed atoms nearest to the defect, and any others that moved far.

| Atom | From the defect (Å) | Offset x, y, z (Å) | Moved (Å) |
|---|---|---|---|
| B19 (the defect's) | 0.00 | 0.00 0.00 0.00 |  |
| O73 | 1.28 | −0.88 −0.16 0.93 | 1.83 |
| Pb99 | 2.51 | 2.50 −0.22 −0.15 | 0.80 |
| Sn84 | 2.51 | −0.86 1.46 −1.86 | 0.06 |
| B16 | 2.57 | −1.19 −1.25 1.90 | 0.54 |
| O62 | 3.23 | −1.24 2.95 −0.47 | 0.21 |
| O63 | 3.29 | −0.41 −1.35 2.97 | 0.27 |
| O65 | 3.29 | 1.01 2.09 −2.33 | 0.51 |
| O72 | 3.35 | −2.30 −1.90 1.53 | 0.60 |
| B15 | 3.44 | −0.74 3.26 0.78 | 0.09 |
| Pb96 | 3.48 | −0.53 −3.33 −0.84 | 0.27 |
| O33 | 3.48 | 2.39 −2.12 −1.39 | 0.09 |
| Pb94 | 3.55 | −3.49 −0.63 −0.01 | 0.23 |
| O69 | 3.55 | −2.52 −2.01 −1.48 | 0.33 |
| O61 | 5.10 | −2.39 −2.33 −3.85 | 0.31 |
| Sn76 | 5.23 | 4.49 1.90 −1.90 | 0.49 |
| O23 | 5.27 | −1.74 −4.90 0.85 | 0.36 |
| O29 | 5.62 | −1.37 −4.88 −2.43 | 0.72 |
| B5 | 6.38 | −0.57 −5.31 −3.49 | 0.39 |
| O38 | 6.65 | −3.96 3.76 3.79 | 0.34 |
| O34 | 6.88 | 0.54 −4.25 5.38 | 0.34 |
| O70 | 7.18 | 2.93 3.77 5.37 | 0.36 |

These pairs are much closer than any of their kind in the perfect crystal: Pb–B at 2.51 Å and Sn–B at 2.51 Å.

VASP's levels round the last filled one were these, in eV.

```
 k-point     1 :       0.2300   -0.2300   -0.2080
  band No.  band energies     occupation
    374       2.6514      2.00000
    375       2.7616      2.00000
    376       2.8546      2.00000
    377       2.9852      2.00000
    378       3.3066      2.00000
    379       3.4247      2.00000
    380       5.4223      0.00000
    381       5.5849      0.00000
    382       5.9051      0.00000
    383       5.9737      0.00000
    384       6.1982      0.00000
    385       6.4313      0.00000
```

The mean potential at the atoms differs from the perfect cell's so that −0.022 eV is added to each, and the perfect cell's highest filled level, 3.310 eV, is taken away. The shares are from VASP's projections on the atoms.

| Band | Level (eV) | Filling | Atoms spanned | Largest shares |
|---|---|---|---|---|
| 379 | 0.09 | 1.00 | 26.8 | Sn84 9%, Sn82 8%, Pb99 7% |
| 380 | 2.09 | 0.00 | 9.6 | B19 24%, Sn84 17%, Pb99 8% |

VASP's potentials at the atoms were these, in eV.

```
       1 -30.5193       2 -30.3768       3 -30.6400       4 -30.3879       5 -30.7858
       6 -30.5812       7 -30.5830       8 -30.3716       9 -30.6945      10 -30.3051
      11 -30.7079      12 -30.4934      13 -30.5407      14 -30.4243      15 -30.6730
      16 -31.2115      17 -30.6814      18 -30.4726      19 -31.3432      20 -75.1339
      21 -75.0833      22 -75.2168      23 -75.2041      24 -75.0779      25 -75.1198
      26 -75.1455      27 -74.8980      28 -75.1888      29 -75.5374      30 -74.9452
      31 -74.8037      32 -75.1974      33 -74.9234      34 -74.9940      35 -74.9789
      36 -74.8582      37 -75.0122      38 -75.1454      39 -75.0814      40 -75.1847
      41 -75.2393      42 -75.0530      43 -75.0983      44 -75.1794      45 -74.7623
      46 -75.1970      47 -75.2137      48 -74.9415      49 -74.7511      50 -75.1215
      51 -74.8762      52 -75.0680      53 -75.0109      54 -74.8209      55 -74.9467
      56 -75.1234      57 -75.1263      58 -75.2105      59 -75.1739      60 -75.1955
      61 -75.0525      62 -75.1450      63 -75.0909      64 -75.3427      65 -75.2768
      66 -74.9430      67 -74.8746      68 -75.0238      69 -74.9746      70 -75.0564
      71 -75.0110      72 -75.2733      73 -77.5478      74-107.9534      75-108.0503
      76-108.1486      77-107.9737      78-107.9587      79-108.0673      80-108.0311
      81-108.0232      82-108.0264      83-108.1002      84-108.3509      85-107.9035
      86 -98.8298      87 -98.9915      88 -98.7371      89 -98.9904      90 -98.5962
      91 -98.6787      92 -98.9781      93 -98.7785      94 -99.1651      95 -98.7103
      96 -99.0750      97 -99.1457      98 -98.8234      99 -99.0513     100 -98.7843
```

The point-charge model gives +0.125 eV for the images. Beyond 5.51 Å the 54 far atoms' potentials differ from the model's by −0.041 V, with a scatter of 0.082 V. So E_corr = 0.125 − (+1)(−0.041) = +0.167 eV.

E_defect − E_perfect = −1773.9725 − (−1764.2597) = −9.713 eV.

With the second sampling of k the same atoms gave this.

```
   1 F= -.17739038E+04 E0= -.17739038E+04  d E =-.166446E-18
```

There the difference is −1773.9038 − (−1764.1724) = −9.731 eV. The error bar is √(0.019² + 0.082² + 0.190²), which is rounded to 0.21 eV.

Against the pure elements, with E_F = 0, E_f = −9.713 + (0.167) − (−7.321) + (+1)(3.124) = 0.90 ± 0.21 eV. It becomes 0.90 − (−2.26) = 3.16 eV when fixed by the rival phases.

#### The B-on-Sn antisite, on site Sn2

##### Charge +1

VASP printed this energy after each step of the relaxation, in eV, and then these last iterations.

```
   1 F= -.17439003E+04 E0= -.17439003E+04  d E =-.455925E-09
   1 F= -.17453783E+04 E0= -.17453783E+04  d E =-.174538E+04
   2 F= -.17469215E+04 E0= -.17469215E+04  d E =-.174692E+04
   3 F= -.17485479E+04 E0= -.17485479E+04  d E =-.174855E+04
   4 F= -.17498154E+04 E0= -.17498154E+04  d E =-.174982E+04
   5 F= -.17478330E+04 E0= -.17478330E+04  d E =-.174783E+04
   6 F= -.17499967E+04 E0= -.17499967E+04  d E =-.175000E+04
   7 F= -.17498137E+04 E0= -.17498137E+04  d E =-.174981E+04
   8 F= -.17504973E+04 E0= -.17504973E+04  d E =-.175050E+04
   9 F= -.17506292E+04 E0= -.17506292E+04  d E =-.175063E+04
  10 F= -.17489910E+04 E0= -.17489910E+04  d E =-.174899E+04
  11 F= -.17512712E+04 E0= -.17512712E+04  d E =-.175127E+04
  12 F= -.17508806E+04 E0= -.17508806E+04  d E =-.175088E+04
  13 F= -.17516996E+04 E0= -.17516996E+04  d E =-.175170E+04
  14 F= -.17515961E+04 E0= -.17515961E+04  d E =-.175160E+04
  15 F= -.17522767E+04 E0= -.17522767E+04  d E =-.175228E+04
  16 F= -.17520263E+04 E0= -.17520263E+04  d E =-.175203E+04
  17 F= -.17526775E+04 E0= -.17526775E+04  d E =-.175268E+04
  18 F= -.17524234E+04 E0= -.17524234E+04  d E =-.175242E+04
  19 F= -.17528712E+04 E0= -.17528712E+04  d E =-.175287E+04
  20 F= -.17528591E+04 E0= -.17528591E+04  d E =-.175286E+04
  21 F= -.17521870E+04 E0= -.17521870E+04  d E =-.175219E+04
  22 F= -.17530204E+04 E0= -.17530204E+04  d E =-.175302E+04
  23 F= -.17529529E+04 E0= -.17529529E+04  d E =-.175295E+04
  24 F= -.17531148E+04 E0= -.17531148E+04  d E =-.175311E+04
  25 F= -.17528907E+04 E0= -.17528907E+04  d E =-.175289E+04
  26 F= -.17531594E+04 E0= -.17531594E+04  d E =-.175316E+04
  27 F= -.17529974E+04 E0= -.17529974E+04  d E =-.175300E+04
  28 F= -.17531673E+04 E0= -.17531673E+04  d E =-.175317E+04
  29 F= -.17530955E+04 E0= -.17530955E+04  d E =-.175310E+04
  30 F= -.17532048E+04 E0= -.17532048E+04  d E =-.175320E+04
  31 F= -.17531844E+04 E0= -.17531844E+04  d E =-.175318E+04
  32 F= -.17532231E+04 E0= -.17532231E+04  d E =-.175322E+04
  33 F= -.17531905E+04 E0= -.17531905E+04  d E =-.175319E+04
  34 F= -.17532347E+04 E0= -.17532347E+04  d E =-.175323E+04
  35 F= -.17532071E+04 E0= -.17532071E+04  d E =-.175321E+04
  36 F= -.17532323E+04 E0= -.17532323E+04  d E =-.175323E+04
  37 F= -.17532133E+04 E0= -.17532133E+04  d E =-.175321E+04
  38 F= -.17532071E+04 E0= -.17532071E+04  d E =-.175321E+04
  39 F= -.17531582E+04 E0= -.17531582E+04  d E =-.175316E+04
  40 F= -.17532334E+04 E0= -.17532334E+04  d E =-.175323E+04
  41 F= -.17532012E+04 E0= -.17532012E+04  d E =-.175320E+04
   1 F= -.17532334E+04 E0= -.17532334E+04  d E =-.445139E-25

       N       E                     dE             d eps       ncg     rms          rms(c)
...
DAV:   7    -0.175323638405E+04    0.41453E-02   -0.37055E-02  1112   0.626E-01    0.436E-01
DAV:   8    -0.175323362629E+04    0.27578E-02   -0.56205E-02  1056   0.759E-01    0.221E-01
DAV:   9    -0.175323495414E+04   -0.13278E-02   -0.16474E-02   864   0.286E-01    0.297E-01
DAV:  10    -0.175323383140E+04    0.11227E-02   -0.38618E-03   856   0.148E-01    0.173E-01
DAV:  11    -0.175323338742E+04    0.44399E-03   -0.51118E-03   768   0.167E-01    0.416E-02
DAV:  12    -0.175323340815E+04   -0.20736E-04   -0.82039E-04   608   0.895E-02
   1 F= -.17532334E+04 E0= -.17532334E+04  d E =-.445139E-25

  free  energy   TOTEN  =     -1753.23340815 eV
  energy  without entropy=    -1753.23340815  energy(sigma->0) =    -1753.23340815
```

At this charge every ion could keep its nominal one. It started from the perfect crystal's positions, slightly shaken. In 43 steps F fell by 9.33 eV, E0 ended at −1753.2334 eV, and the largest force ended at 0.431 eV/Å. Its electrons are even in number, and this run had no unpaired spins. The relaxation and the second sampling of k took 86 min of wall time on 16 CPU cores.

Its atoms are B 1 to 19, O 20 to 73, Sn 74 to 84 and Pb 85 to 99. These are the relaxed atoms nearest to the defect, and any others that moved far.

| Atom | From the defect (Å) | Offset x, y, z (Å) | Moved (Å) |
|---|---|---|---|
| B19 (the defect's) | 0.00 | 0.00 0.00 0.00 | 0.88 |
| O56 | 1.37 | −0.46 0.13 1.29 | 0.39 |
| O58 | 1.38 | 1.35 0.02 −0.27 | 0.43 |
| O59 | 1.38 | −0.91 −0.13 −1.03 | 0.53 |
| B13 | 2.63 | 0.00 0.48 2.59 | 0.33 |
| B15 | 2.64 | −2.32 −0.13 −1.24 | 0.30 |
| B3 | 2.65 | 2.27 −0.12 −1.36 | 0.32 |
| O70 | 3.19 | 1.33 0.63 2.83 | 0.31 |
| O26 | 3.20 | 1.81 −0.41 −2.60 | 0.18 |
| O40 | 3.21 | −3.20 0.16 −0.23 | 0.22 |
| B10 | 3.22 | −0.10 3.17 −0.55 | 0.13 |
| O45 | 3.41 | 0.43 3.30 0.73 | 0.04 |
| O55 | 3.47 | 0.73 2.97 −1.63 | 0.17 |
| Pb90 | 3.56 | −0.05 1.30 −3.31 | 0.10 |
| O54 | 3.57 | −1.47 3.17 −0.70 | 0.33 |
| O71 | 3.73 | −0.94 0.71 3.53 | 0.45 |
| O62 | 3.73 | −2.74 −0.36 −2.51 | 0.34 |
| O23 | 3.75 | 3.59 0.10 −1.07 | 0.42 |
| O50 | 6.55 | −2.77 1.37 5.77 | 0.38 |

VASP's levels round the last filled one were these, in eV.

```
 k-point     1 :       0.2300   -0.2300   -0.2080
  band No.  band energies     occupation
    367       2.3964      2.00000
    368       2.4873      2.00000
    369       2.6001      2.00000
    370       2.7226      2.00000
    371       2.7513      2.00000
    372       3.1389      2.00000
    373       5.4531      0.00000
    374       5.6628      0.00000
    375       5.9360      0.00000
    376       6.1417      0.00000
    377       6.3689      0.00000
    378       6.4113      0.00000
```

The mean potential at the atoms differs from the perfect cell's so that +0.180 eV is added to each, and the perfect cell's highest filled level, 3.310 eV, is taken away. The shares are from VASP's projections on the atoms.

| Band | Level (eV) | Filling | Atoms spanned | Largest shares |
|---|---|---|---|---|
| 372 | 0.01 | 1.00 | 30.9 | Sn74 10%, Sn77 6%, Sn84 6% |
| 373 | 2.32 | 0.00 | 43.1 | Pb88 5%, Pb91 5%, Pb93 5% |

VASP's potentials at the atoms were these, in eV.

```
       1 -30.7899       2 -30.5740       3 -31.2577       4 -30.6420       5 -30.7999
       6 -30.7572       7 -30.7608       8 -30.6541       9 -30.8577      10 -30.5731
      11 -30.7841      12 -30.7634      13 -31.1608      14 -30.6063      15 -31.2831
      16 -30.5538      17 -30.7612      18 -30.7768      19 -32.0027      20 -75.3403
      21 -75.2217      22 -75.3794      23 -75.3826      24 -75.3038      25 -75.2488
      26 -75.3627      27 -75.2458      28 -75.2981      29 -75.3555      30 -75.0665
      31 -75.1167      32 -75.3337      33 -75.2086      34 -75.2773      35 -75.3253
      36 -75.1777      37 -75.1442      38 -75.3204      39 -75.2701      40 -75.5293
      41 -75.3802      42 -75.4646      43 -75.3831      44 -75.2020      45 -75.1068
      46 -75.2610      47 -75.2770      48 -75.1456      49 -75.2251      50 -75.2560
      51 -75.2042      52 -75.2310      53 -75.3111      54 -75.0825      55 -75.1052
      56 -76.4296      57 -75.3025      58 -76.4703      59 -76.5239      60 -75.3991
      61 -75.2744      62 -75.3154      63 -75.1668      64 -75.2708      65 -75.2746
      66 -75.0587      67 -75.1037      68 -75.2225      69 -75.1635      70 -75.2950
      71 -75.2862      72 -75.1214      73 -75.0236      74-108.1062      75-108.3338
      76-108.2443      77-108.0809      78-108.2463      79-108.3364      80-108.2103
      81-108.1750      82-108.1723      83-108.1859      84-108.1801      85 -99.1057
      86 -99.2559      87 -98.8695      88 -99.3439      89 -98.9395      90 -99.1046
      91 -99.2609      92 -98.9690      93 -99.2580      94 -99.0416      95 -99.0497
      96 -99.2926      97 -99.0336      98 -99.2095      99 -98.9586
```

The point-charge model gives +0.125 eV for the images. Beyond 5.51 Å the 55 far atoms' potentials differ from the model's by +0.166 V, with a scatter of 0.063 V. So E_corr = 0.125 − (+1)(0.166) = −0.040 eV.

E_defect − E_perfect = −1753.2334 − (−1764.2597) = 11.026 eV.

With the second sampling of k the same atoms gave this.

```
   1 F= -.17531601E+04 E0= -.17531601E+04  d E =-.556348E-28
```

There the difference is −1753.1601 − (−1764.1724) = 11.012 eV. The error bar is √(0.014² + 0.063² + 0.007²), which is rounded to 0.07 eV.

Against the pure elements, with E_F = 0, E_f = 11.026 + (−0.040) + (−24.338) − (−7.321) + (+1)(3.124) = −2.91 ± 0.07 eV. It becomes −2.91 + (0.08) − (−2.26) = −0.57 eV when fixed by the rival phases.

##### Charge 0

VASP printed this energy after each step of the relaxation, in eV, and then these last iterations.

```
   1 F= -.17467156E+04 E0= -.17467156E+04  d E =-.113705E-05  mag=     0.9999
   1 F= -.17445018E+04 E0= -.17445018E+04  d E =-.174450E+04  mag=     1.0000
   2 F= -.17471727E+04 E0= -.17471727E+04  d E =-.174717E+04  mag=     1.0000
   3 F= -.17456563E+04 E0= -.17456563E+04  d E =-.174566E+04  mag=     1.0000
   4 F= -.17474744E+04 E0= -.17474744E+04  d E =-.174747E+04  mag=     1.0000
   5 F= -.17470189E+04 E0= -.17470189E+04  d E =-.174702E+04  mag=     1.0000
   6 F= -.17476715E+04 E0= -.17476715E+04  d E =-.174767E+04  mag=     1.0000
   7 F= -.17470663E+04 E0= -.17470663E+04  d E =-.174707E+04  mag=     0.9999
   8 F= -.17477323E+04 E0= -.17477323E+04  d E =-.174773E+04  mag=     0.9999
   9 F= -.17473588E+04 E0= -.17473588E+04  d E =-.174736E+04  mag=     0.9998
  10 F= -.17477596E+04 E0= -.17477596E+04  d E =-.174776E+04  mag=     0.9999
  11 F= -.17474464E+04 E0= -.17474464E+04  d E =-.174745E+04  mag=     0.9999
  12 F= -.17477894E+04 E0= -.17477894E+04  d E =-.174779E+04  mag=     0.9999
  13 F= -.17477585E+04 E0= -.17477584E+04  d E =-.174776E+04  mag=     0.9999
  14 F= -.17478229E+04 E0= -.17478228E+04  d E =-.174782E+04  mag=     0.9999
  15 F= -.17476826E+04 E0= -.17476826E+04  d E =-.174768E+04  mag=     0.9999
  16 F= -.17478532E+04 E0= -.17478532E+04  d E =-.174785E+04  mag=     0.9999
  17 F= -.17477614E+04 E0= -.17477614E+04  d E =-.174776E+04  mag=     0.9999
  18 F= -.17478612E+04 E0= -.17478612E+04  d E =-.174786E+04  mag=     0.9999
  19 F= -.17478182E+04 E0= -.17478182E+04  d E =-.174782E+04  mag=     0.9999
  20 F= -.17478687E+04 E0= -.17478687E+04  d E =-.174787E+04  mag=     0.9999
  21 F= -.17478429E+04 E0= -.17478429E+04  d E =-.174784E+04  mag=     0.9999
  22 F= -.17478722E+04 E0= -.17478722E+04  d E =-.174787E+04  mag=     0.9999
  23 F= -.17478491E+04 E0= -.17478491E+04  d E =-.174785E+04  mag=     0.9999
  24 F= -.17478691E+04 E0= -.17478691E+04  d E =-.174787E+04  mag=     0.9999
  25 F= -.17478480E+04 E0= -.17478480E+04  d E =-.174785E+04  mag=     0.9999
  26 F= -.17478736E+04 E0= -.17478736E+04  d E =-.174787E+04  mag=     0.9999
  27 F= -.17478474E+04 E0= -.17478474E+04  d E =-.174785E+04  mag=     0.9999
   1 F= -.17478736E+04 E0= -.17478736E+04  d E =-.804307E-05  mag=     0.9999

       N       E                     dE             d eps       ncg     rms          rms(c)
...
DAV:   6    -0.174787893384E+04   -0.88813E-02   -0.23144E-01  1944   0.104E+00    0.521E-01
DAV:   7    -0.174787459279E+04    0.43411E-02   -0.32029E-02  2168   0.682E-01    0.285E-01
DAV:   8    -0.174787501336E+04   -0.42058E-03   -0.41377E-02  2592   0.723E-01    0.280E-01
DAV:   9    -0.174787394821E+04    0.10652E-02   -0.98123E-03  1808   0.300E-01    0.233E-01
DAV:  10    -0.174787360524E+04    0.34297E-03   -0.10821E-02  1640   0.215E-01    0.511E-02
DAV:  11    -0.174787356901E+04    0.36226E-04   -0.11354E-03  1416   0.965E-02
   1 F= -.17478736E+04 E0= -.17478736E+04  d E =-.804307E-05  mag=     0.9999

  free  energy   TOTEN  =     -1747.87356901 eV
  energy  without entropy=    -1747.87356097  energy(sigma->0) =    -1747.87356499
```

It started from PET-MAD's structure, with the bonds round one or two ions bent to hold the extra charge, slightly shaken. In 29 steps F fell by 1.16 eV, E0 ended at −1747.8736 eV, and the largest force ended at 0.269 eV/Å. The cell's moment is 1.00 μB. The relaxation and the second sampling of k took 72 min of wall time on 16 CPU cores.

Its atoms are B 1 to 19, O 20 to 73, Sn 74 to 84 and Pb 85 to 99. These are the relaxed atoms nearest to the defect, and any others that moved far or hold much spin, with the moments that VASP found in their spheres.

| Atom | From the defect (Å) | Offset x, y, z (Å) | Moved (Å) | Moment (μB) |
|---|---|---|---|---|
| B19 (the defect's) | 0.00 | 0.00 0.00 0.00 | 0.89 | 0.00 |
| O56 | 1.37 | −0.46 0.15 1.29 | 0.38 | 0.00 |
| O58 | 1.38 | 1.35 0.02 −0.27 | 0.42 | 0.00 |
| O59 | 1.38 | −0.91 −0.13 −1.03 | 0.54 | 0.00 |
| B13 | 2.64 | −0.01 0.53 2.58 | 0.29 | 0.00 |
| B15 | 2.64 | −2.32 −0.14 −1.25 | 0.31 | 0.00 |
| B3 | 2.65 | 2.27 −0.13 −1.35 | 0.30 | 0.00 |
| O26 | 3.20 | 1.82 −0.45 −2.59 | 0.16 | 0.00 |
| O70 | 3.21 | 1.32 0.70 2.84 | 0.25 | 0.00 |
| O40 | 3.21 | −3.20 0.12 −0.24 | 0.23 | 0.00 |
| B10 | 3.21 | −0.09 3.16 −0.54 | 0.13 | 0.00 |
| O45 | 3.38 | 0.43 3.27 0.74 | 0.04 | 0.00 |
| O55 | 3.45 | 0.74 2.96 −1.62 | 0.19 | 0.01 |
| Pb94 | 3.57 | 2.59 2.19 1.11 | 0.12 | 0.00 |
| O54 | 3.58 | −1.46 3.19 −0.70 | 0.30 | 0.00 |
| O71 | 3.73 | −0.97 0.79 3.51 | 0.39 | 0.00 |
| O62 | 3.74 | −2.73 −0.38 −2.52 | 0.36 | 0.00 |
| O23 | 3.75 | 3.59 0.12 −1.07 | 0.40 | 0.00 |

VASP's levels round the last filled one were these, in eV.

```
 spin component 1
 k-point     1 :       0.2300   -0.2300   -0.2080
  band No.  band energies     occupation
    368       2.4692      1.00000
    369       2.5811      1.00000
    370       2.6612      1.00000
    371       2.7083      1.00000
    372       3.0961      1.00000
    373       5.2856      0.99993
    374       5.5912      0.00000
    375       5.8008      0.00000
    376       6.0746      0.00000
    377       6.2703      0.00000
    378       6.2989      0.00000
    379       6.4052      0.00000
 spin component 2
 k-point     1 :       0.2300   -0.2300   -0.2080
  band No.  band energies     occupation
    367       2.3764      1.00000
    368       2.4863      1.00000
    369       2.6005      1.00000
    370       2.6811      1.00000
    371       2.7322      1.00000
    372       3.1097      1.00000
    373       5.3932      0.00007
    374       5.6369      0.00000
    375       5.8888      0.00000
    376       6.1274      0.00000
    377       6.3472      0.00000
    378       6.3604      0.00000
```

The mean potential at the atoms differs from the perfect cell's so that +0.187 eV is added to each, and the perfect cell's highest filled level, 3.310 eV, is taken away. The shares are from VASP's projections on the atoms.

| Spin | Band | Level (eV) | Filling | Atoms spanned | Largest shares |
|---|---|---|---|---|---|
| up | 373 | 2.16 | 1.00 | 41.3 | Pb93 6%, Pb88 5%, Pb91 5% |
| up | 374 | 2.47 | 0.00 | 42.5 | Pb88 4%, Pb98 4%, Sn78 4% |
| down | 372 | −0.01 | 1.00 | 34.2 | Sn74 9%, Sn77 6%, Sn76 5% |
| down | 373 | 2.27 | 0.00 | 42.4 | Pb93 5%, Pb91 5%, Pb88 4% |

The orbital that holds the electron, or part of it, spans 41.3 atoms and lies near the conduction band's edge, so the electron has gone to the band. From this start the defect doesn't localise that carrier, so this isn't counted as a charge state of its own. The carrier is taken as free, which leaves out any weaker binding.

##### Its transition levels

Only charge +1 counts as a state of its own, so no level is found.

#### The B-on-Pb antisite, on site Pb4

##### Charge +1

VASP printed this energy after each step of the relaxation, in eV, and then these last iterations.

```
   1 F= -.17120501E+04 E0= -.17120501E+04  d E =-.778854E-11
   1 F= -.17132154E+04 E0= -.17132154E+04  d E =-.171322E+04
   2 F= -.17144893E+04 E0= -.17144893E+04  d E =-.171449E+04
   3 F= -.17159710E+04 E0= -.17159710E+04  d E =-.171597E+04
   4 F= -.17173705E+04 E0= -.17173705E+04  d E =-.171737E+04
   5 F= -.17180834E+04 E0= -.17180834E+04  d E =-.171808E+04
   6 F= -.17175315E+04 E0= -.17175315E+04  d E =-.171753E+04
   7 F= -.17189133E+04 E0= -.17189133E+04  d E =-.171891E+04
   8 F= -.17197054E+04 E0= -.17197054E+04  d E =-.171971E+04
   9 F= -.17196281E+04 E0= -.17196281E+04  d E =-.171963E+04
  10 F= -.17203031E+04 E0= -.17203031E+04  d E =-.172030E+04
  11 F= -.17209790E+04 E0= -.17209790E+04  d E =-.172098E+04
  12 F= -.17204934E+04 E0= -.17204934E+04  d E =-.172049E+04
  13 F= -.17214782E+04 E0= -.17214782E+04  d E =-.172148E+04
  14 F= -.17210248E+04 E0= -.17210248E+04  d E =-.172102E+04
  15 F= -.17216847E+04 E0= -.17216847E+04  d E =-.172168E+04
  16 F= -.17214282E+04 E0= -.17214282E+04  d E =-.172143E+04
  17 F= -.17217514E+04 E0= -.17217514E+04  d E =-.172175E+04
  18 F= -.17215848E+04 E0= -.17215848E+04  d E =-.172158E+04
  19 F= -.17218636E+04 E0= -.17218636E+04  d E =-.172186E+04
  20 F= -.17213226E+04 E0= -.17213226E+04  d E =-.172132E+04
  21 F= -.17218250E+04 E0= -.17218250E+04  d E =-.172183E+04
  22 F= -.17219351E+04 E0= -.17219351E+04  d E =-.172194E+04
  23 F= -.17218789E+04 E0= -.17218789E+04  d E =-.172188E+04
  24 F= -.17219633E+04 E0= -.17219633E+04  d E =-.172196E+04
  25 F= -.17218789E+04 E0= -.17218789E+04  d E =-.172188E+04
  26 F= -.17219663E+04 E0= -.17219663E+04  d E =-.172197E+04
  27 F= -.17219206E+04 E0= -.17219206E+04  d E =-.172192E+04
  28 F= -.17219810E+04 E0= -.17219810E+04  d E =-.172198E+04
  29 F= -.17219309E+04 E0= -.17219309E+04  d E =-.172193E+04
  30 F= -.17219798E+04 E0= -.17219798E+04  d E =-.172198E+04
  31 F= -.17219646E+04 E0= -.17219646E+04  d E =-.172196E+04
  32 F= -.17219408E+04 E0= -.17219408E+04  d E =-.172194E+04
  33 F= -.17219887E+04 E0= -.17219887E+04  d E =-.172199E+04
  34 F= -.17219379E+04 E0= -.17219379E+04  d E =-.172194E+04
  35 F= -.17219905E+04 E0= -.17219905E+04  d E =-.172199E+04
  36 F= -.17219634E+04 E0= -.17219634E+04  d E =-.172196E+04
  37 F= -.17219859E+04 E0= -.17219859E+04  d E =-.172199E+04
  38 F= -.17219709E+04 E0= -.17219709E+04  d E =-.172197E+04
  39 F= -.17219556E+04 E0= -.17219556E+04  d E =-.172196E+04
  40 F= -.17219009E+04 E0= -.17219009E+04  d E =-.172190E+04
   1 F= -.17219556E+04 E0= -.17219556E+04  d E =-.187150E-31
   1 F= -.17219905E+04 E0= -.17219905E+04  d E =-.531238E-11

       N       E                     dE             d eps       ncg     rms          rms(c)
...
DAV:   7    -0.172199395203E+04    0.26954E-02   -0.23808E-02   968   0.433E-01    0.434E-01
DAV:   8    -0.172199006692E+04    0.38851E-02   -0.37105E-02  1024   0.598E-01    0.139E-01
DAV:   9    -0.172199152022E+04   -0.14533E-02   -0.15725E-02   848   0.258E-01    0.240E-01
DAV:  10    -0.172199084393E+04    0.67629E-03   -0.20324E-03   848   0.112E-01    0.165E-01
DAV:  11    -0.172199043903E+04    0.40490E-03   -0.50310E-03   704   0.165E-01    0.425E-02
DAV:  12    -0.172199049928E+04   -0.60250E-04   -0.99421E-04   688   0.939E-02
   1 F= -.17219905E+04 E0= -.17219905E+04  d E =-.531238E-11

  free  energy   TOTEN  =     -1721.99049928 eV
  energy  without entropy=    -1721.99049928  energy(sigma->0) =    -1721.99049928
```

At this charge every ion could keep its nominal one. It started from the perfect crystal's positions, slightly shaken. In 43 steps F fell by 9.94 eV, E0 ended at −1721.9905 eV, and the largest force ended at 0.221 eV/Å. Its electrons are even in number, and this run had no unpaired spins. The relaxation and the second sampling of k took 87 min of wall time on 16 CPU cores.

Its atoms are B 1 to 19, O 20 to 73, Sn 74 to 85 and Pb 86 to 99. These are the relaxed atoms nearest to the defect, and any others that moved far.

| Atom | From the defect (Å) | Offset x, y, z (Å) | Moved (Å) |
|---|---|---|---|
| B19 (the defect's) | 0.00 | 0.00 0.00 0.00 | 1.19 |
| O73 | 1.37 | −1.35 0.03 0.24 | 0.45 |
| O36 | 1.38 | 0.89 0.18 1.03 | 0.47 |
| O33 | 1.38 | 0.48 −0.28 −1.26 | 0.46 |
| B16 | 2.61 | −2.22 0.20 1.37 | 0.34 |
| B4 | 2.62 | 2.31 0.14 1.22 | 0.32 |
| B6 | 2.64 | 0.05 −0.44 −2.61 | 0.33 |
| B9 | 3.16 | 0.13 −3.10 0.59 | 0.06 |
| O63 | 3.16 | −1.72 0.21 2.64 | 0.26 |
| O37 | 3.17 | 3.16 −0.11 0.19 | 0.20 |
| O60 | 3.21 | −1.28 −0.50 −2.90 | 0.26 |
| O22 | 3.34 | −0.74 −2.83 1.63 | 0.13 |
| O41 | 3.39 | 1.49 −2.94 0.78 | 0.08 |
| Pb96 | 3.48 | −2.58 −1.99 −1.23 | 0.22 |
| O27 | 3.72 | 2.73 0.33 2.50 | 0.47 |
| O25 | 3.73 | 1.03 −0.64 −3.53 | 0.42 |
| O72 | 3.73 | −3.55 0.28 1.14 | 0.43 |
| O21 | 6.59 | 2.89 −1.17 −5.80 | 0.36 |
| O30 | 6.61 | 3.55 0.75 5.52 | 0.35 |
| O56 | 6.62 | −0.69 5.55 3.55 | 0.45 |

VASP's levels round the last filled one were these, in eV.

```
 k-point     1 :       0.2300   -0.2300   -0.2080
  band No.  band energies     occupation
    367       2.4366      2.00000
    368       2.4918      2.00000
    369       2.6063      2.00000
    370       2.6710      2.00000
    371       2.7803      2.00000
    372       3.0780      2.00000
    373       5.4735      0.00000
    374       5.6560      0.00000
    375       5.9208      0.00000
    376       6.1815      0.00000
    377       6.3964      0.00000
    378       6.4335      0.00000
```

The mean potential at the atoms differs from the perfect cell's so that +0.203 eV is added to each, and the perfect cell's highest filled level, 3.310 eV, is taken away. The shares are from VASP's projections on the atoms.

| Band | Level (eV) | Filling | Atoms spanned | Largest shares |
|---|---|---|---|---|
| 372 | −0.03 | 1.00 | 34.4 | Sn78 8%, Sn81 7%, Sn82 7% |
| 373 | 2.37 | 0.00 | 42.8 | Pb87 4%, Sn80 4%, Pb92 4% |

VASP's potentials at the atoms were these, in eV.

```
       1 -30.8614       2 -30.6359       3 -30.8041       4 -31.0388       5 -30.9156
       6 -31.2594       7 -30.8873       8 -30.5375       9 -30.9280      10 -30.4924
      11 -30.8173      12 -30.7172      13 -30.8382      14 -30.6181      15 -30.9349
      16 -31.0102      17 -30.7779      18 -30.7003      19 -31.9416      20 -75.3572
      21 -75.2598      22 -75.4634      23 -75.4535      24 -75.3246      25 -75.3777
      26 -75.2294      27 -75.0976      28 -75.2160      29 -75.4966      30 -75.1616
      31 -75.0521      32 -75.4080      33 -76.5263      34 -75.4472      35 -75.3589
      36 -76.4558      37 -75.2313      38 -75.3903      39 -75.1807      40 -75.4986
      41 -75.4227      42 -75.2528      43 -75.2047      44 -75.3550      45 -74.9925
      46 -75.3912      47 -75.4292      48 -75.0446      49 -75.0310      50 -75.3330
      51 -75.1694      52 -75.2862      53 -75.4846      54 -75.0841      55 -75.0132
      56 -75.3339      57 -75.2704      58 -75.3045      59 -75.3939      60 -75.4297
      61 -75.2452      62 -75.4956      63 -75.1854      64 -75.2859      65 -75.2622
      66 -75.1355      67 -75.0859      68 -75.3401      69 -75.2092      70 -75.3988
      71 -75.3253      72 -75.0577      73 -76.4301      74-108.2470      75-108.2947
      76-108.2036      77-108.3000      78-108.1061      79-108.3112      80-108.2480
      81-108.1523      82-108.1759      83-108.1845      84-108.1716      85-108.2379
      86 -99.1923      87 -99.3100      88 -98.8302      89 -99.3018      90 -99.0854
      91 -98.9296      92 -99.1701      93 -99.1769      94 -99.3111      95 -98.9288
      96 -99.2163      97 -99.2807      98 -98.9587      99 -99.0310
```

The point-charge model gives +0.125 eV for the images. Beyond 5.51 Å the 55 far atoms' potentials differ from the model's by +0.180 V, with a scatter of 0.093 V. So E_corr = 0.125 − (+1)(0.180) = −0.055 eV.

E_defect − E_perfect = −1721.9905 − (−1764.2597) = 42.269 eV.

With the second sampling of k the same atoms gave this.

```
   1 F= -.17219305E+04 E0= -.17219305E+04  d E =-.144970E-21
```

There the difference is −1721.9305 − (−1764.1724) = 42.242 eV. The error bar is √(0.027² + 0.093² + 0.006²), which is rounded to 0.10 eV.

Against the pure elements, with E_F = 0, E_f = 42.269 + (−0.055) − (−7.321) + (−55.900) + (+1)(3.124) = −3.24 ± 0.10 eV. It becomes −3.24 − (−2.26) + (0.08) = −0.90 eV when fixed by the rival phases.

##### Charge 0

VASP printed this energy after each step of the relaxation, in eV, and then these last iterations.

```
   1 F= -.17154541E+04 E0= -.17154541E+04  d E =-.276136E-04  mag=     1.0012
   1 F= -.17137945E+04 E0= -.17137945E+04  d E =-.171379E+04  mag=     1.0000
   2 F= -.17158782E+04 E0= -.17158782E+04  d E =-.171588E+04  mag=     0.9998
   3 F= -.17141751E+04 E0= -.17141750E+04  d E =-.171418E+04  mag=     0.9978
   4 F= -.17161781E+04 E0= -.17161781E+04  d E =-.171618E+04  mag=     0.9997
   5 F= -.17158902E+04 E0= -.17158902E+04  d E =-.171589E+04  mag=     0.9999
   6 F= -.17163612E+04 E0= -.17163612E+04  d E =-.171636E+04  mag=     0.9995
   7 F= -.17162551E+04 E0= -.17162550E+04  d E =-.171626E+04  mag=     0.9996
   8 F= -.17164575E+04 E0= -.17164575E+04  d E =-.171646E+04  mag=     0.9997
   9 F= -.17164037E+04 E0= -.17164037E+04  d E =-.171640E+04  mag=     0.9997
  10 F= -.17165068E+04 E0= -.17165067E+04  d E =-.171651E+04  mag=     0.9997
  11 F= -.17163288E+04 E0= -.17163288E+04  d E =-.171633E+04  mag=     0.9998
  12 F= -.17165392E+04 E0= -.17165391E+04  d E =-.171654E+04  mag=     0.9996
  13 F= -.17164051E+04 E0= -.17164050E+04  d E =-.171641E+04  mag=     0.9998
  14 F= -.17165677E+04 E0= -.17165677E+04  d E =-.171657E+04  mag=     0.9997
  15 F= -.17164708E+04 E0= -.17164708E+04  d E =-.171647E+04  mag=     0.9997
  16 F= -.17165833E+04 E0= -.17165833E+04  d E =-.171658E+04  mag=     0.9997
  17 F= -.17165470E+04 E0= -.17165470E+04  d E =-.171655E+04  mag=     0.9997
  18 F= -.17165949E+04 E0= -.17165949E+04  d E =-.171659E+04  mag=     0.9997
  19 F= -.17165654E+04 E0= -.17165654E+04  d E =-.171657E+04  mag=     0.9997
  20 F= -.17166022E+04 E0= -.17166022E+04  d E =-.171660E+04  mag=     0.9997
  21 F= -.17165903E+04 E0= -.17165903E+04  d E =-.171659E+04  mag=     0.9997
  22 F= -.17165886E+04 E0= -.17165886E+04  d E =-.171659E+04  mag=     0.9998
  23 F= -.17165407E+04 E0= -.17165407E+04  d E =-.171654E+04  mag=     0.9998
  24 F= -.17166079E+04 E0= -.17166079E+04  d E =-.171661E+04  mag=     0.9997
  25 F= -.17165526E+04 E0= -.17165526E+04  d E =-.171655E+04  mag=     0.9999
  26 F= -.17166183E+04 E0= -.17166183E+04  d E =-.171662E+04  mag=     0.9998
  27 F= -.17166011E+04 E0= -.17166011E+04  d E =-.171660E+04  mag=     0.9999
  28 F= -.17166017E+04 E0= -.17166017E+04  d E =-.171660E+04  mag=     0.9999
  29 F= -.17165550E+04 E0= -.17165550E+04  d E =-.171656E+04  mag=     0.9998
  30 F= -.17166153E+04 E0= -.17166153E+04  d E =-.171662E+04  mag=     0.9999
  31 F= -.17165943E+04 E0= -.17165943E+04  d E =-.171659E+04  mag=     0.9999
  32 F= -.17166213E+04 E0= -.17166213E+04  d E =-.171662E+04  mag=     0.9999
  33 F= -.17165978E+04 E0= -.17165978E+04  d E =-.171660E+04  mag=     0.9999
   1 F= -.17166213E+04 E0= -.17166213E+04  d E =-.715689E-05  mag=     0.9999

       N       E                     dE             d eps       ncg     rms          rms(c)
...
DAV:   7    -0.171662636668E+04    0.63036E-02   -0.33490E-02  2152   0.636E-01    0.521E-01
DAV:   8    -0.171662245253E+04    0.39141E-02   -0.94913E-02  2208   0.976E-01    0.326E-01
DAV:   9    -0.171662415784E+04   -0.17053E-02   -0.27198E-02  1672   0.353E-01    0.416E-01
DAV:  10    -0.171662210448E+04    0.20534E-02   -0.58546E-03  1720   0.175E-01    0.250E-01
DAV:  11    -0.171662121605E+04    0.88843E-03   -0.67219E-03  1616   0.185E-01    0.618E-02
DAV:  12    -0.171662128210E+04   -0.66050E-04   -0.13493E-03  1464   0.922E-02
   1 F= -.17166213E+04 E0= -.17166213E+04  d E =-.715689E-05  mag=     0.9999

  free  energy   TOTEN  =     -1716.62128210 eV
  energy  without entropy=    -1716.62127494  energy(sigma->0) =    -1716.62127852
```

It started from PET-MAD's structure, with the bonds round one or two ions bent to hold the extra charge, slightly shaken. In 35 steps F fell by 1.17 eV, E0 ended at −1716.6213 eV, and the largest force ended at 0.221 eV/Å. The cell's moment is 1.00 μB. The relaxation and the second sampling of k took 107 min of wall time on 16 CPU cores.

Its atoms are B 1 to 19, O 20 to 73, Sn 74 to 85 and Pb 86 to 99. These are the relaxed atoms nearest to the defect, and any others that moved far or hold much spin, with the moments that VASP found in their spheres.

| Atom | From the defect (Å) | Offset x, y, z (Å) | Moved (Å) | Moment (μB) |
|---|---|---|---|---|
| B19 (the defect's) | 0.00 | 0.00 0.00 0.00 | 1.15 | 0.00 |
| O73 | 1.37 | −1.35 0.02 0.25 | 0.46 | 0.00 |
| O36 | 1.37 | 0.90 0.17 1.03 | 0.47 | 0.00 |
| O33 | 1.38 | 0.47 −0.25 −1.27 | 0.49 | 0.00 |
| B4 | 2.62 | 2.32 0.11 1.22 | 0.32 | 0.00 |
| B16 | 2.62 | −2.22 0.17 1.38 | 0.34 | 0.00 |
| B6 | 2.64 | 0.02 −0.49 −2.59 | 0.34 | 0.00 |
| O63 | 3.16 | −1.72 0.23 2.64 | 0.30 | 0.00 |
| O37 | 3.17 | 3.16 −0.16 0.19 | 0.21 | 0.00 |
| B9 | 3.18 | 0.12 −3.13 0.57 | 0.07 | 0.00 |
| O60 | 3.21 | −1.31 −0.62 −2.87 | 0.32 | 0.00 |
| O22 | 3.40 | −0.78 −2.89 1.59 | 0.13 | 0.00 |
| O44 | 3.45 | −0.34 −3.36 −0.71 | 0.31 | 0.00 |
| O41 | 3.45 | 1.48 −3.01 0.81 | 0.11 | 0.00 |
| O27 | 3.72 | 2.74 0.31 2.50 | 0.47 | 0.00 |
| O25 | 3.73 | 0.98 −0.69 −3.53 | 0.40 | 0.00 |
| O72 | 3.73 | −3.56 0.17 1.13 | 0.45 | 0.00 |
| O23 | 5.01 | −3.62 −3.39 0.75 | 0.42 | 0.00 |
| O21 | 6.59 | 2.90 −1.18 −5.79 | 0.34 | 0.00 |
| O56 | 6.61 | −0.67 5.53 3.55 | 0.47 | 0.00 |
| O30 | 6.63 | 3.55 0.77 5.54 | 0.30 | 0.00 |

VASP's levels round the last filled one were these, in eV.

```
 spin component 1
 k-point     1 :       0.2300   -0.2300   -0.2080
  band No.  band energies     occupation
    368       2.4398      1.00000
    369       2.5746      1.00000
    370       2.6398      1.00000
    371       2.7397      1.00000
    372       3.0600      1.00000
    373       5.2896      0.99994
    374       5.5959      0.00000
    375       5.7685      0.00000
    376       6.1042      0.00000
    377       6.2600      0.00000
    378       6.2995      0.00000
    379       6.3841      0.00000
 spin component 2
 k-point     1 :       0.2300   -0.2300   -0.2080
  band No.  band energies     occupation
    367       2.4088      1.00000
    368       2.4588      1.00000
    369       2.5945      1.00000
    370       2.6600      1.00000
    371       2.7594      1.00000
    372       3.0736      1.00000
    373       5.3981      0.00006
    374       5.6467      0.00000
    375       5.8536      0.00000
    376       6.1537      0.00000
    377       6.3363      0.00000
    378       6.3751      0.00000
```

The mean potential at the atoms differs from the perfect cell's so that +0.206 eV is added to each, and the perfect cell's highest filled level, 3.310 eV, is taken away. The shares are from VASP's projections on the atoms.

| Spin | Band | Level (eV) | Filling | Atoms spanned | Largest shares |
|---|---|---|---|---|---|
| up | 373 | 2.19 | 1.00 | 40.8 | Pb87 5%, Sn80 5%, Sn79 5% |
| up | 374 | 2.49 | 0.00 | 41.2 | Pb87 5%, Sn81 5%, Sn77 4% |
| down | 372 | −0.03 | 1.00 | 33.9 | Sn78 9%, Sn77 6%, Sn74 6% |
| down | 373 | 2.29 | 0.00 | 41.7 | Pb87 5%, Sn80 4%, Pb89 4% |

The orbital that holds the electron, or part of it, spans 40.8 atoms and lies near the conduction band's edge, so the electron has gone to the band. From this start the defect doesn't localise that carrier, so this isn't counted as a charge state of its own. The carrier is taken as free, which leaves out any weaker binding.

##### Its transition levels

Only charge +1 counts as a state of its own, so no level is found.

#### The Pb vacancy, on site Pb4

##### Charge 0

VASP printed this energy after each step of the relaxation, in eV, and then these last iterations.

```
   1 F= -.17030990E+04 E0= -.17030990E+04  d E =-.171976E-04  mag=     0.0008
   1 F= -.17020199E+04 E0= -.17020199E+04  d E =-.170202E+04  mag=    -0.0000
   2 F= -.17034893E+04 E0= -.17034893E+04  d E =-.170349E+04  mag=    -0.0000
   3 F= -.17005237E+04 E0= -.17005237E+04  d E =-.170052E+04  mag=     0.0000
   4 F= -.17037258E+04 E0= -.17037258E+04  d E =-.170373E+04  mag=    -0.0000
   5 F= -.17024267E+04 E0= -.17024267E+04  d E =-.170243E+04  mag=     0.0000
   6 F= -.17038791E+04 E0= -.17038791E+04  d E =-.170388E+04  mag=     0.0000
   7 F= -.17033596E+04 E0= -.17033596E+04  d E =-.170336E+04  mag=    -0.0000
   8 F= -.17039474E+04 E0= -.17039474E+04  d E =-.170395E+04  mag=     0.0000
   9 F= -.17036568E+04 E0= -.17036568E+04  d E =-.170366E+04  mag=     0.0000
  10 F= -.17040316E+04 E0= -.17040316E+04  d E =-.170403E+04  mag=     0.0000
  11 F= -.17039749E+04 E0= -.17039749E+04  d E =-.170397E+04  mag=    -0.0000
  12 F= -.17040871E+04 E0= -.17040871E+04  d E =-.170409E+04  mag=     0.0000
  13 F= -.17040011E+04 E0= -.17040011E+04  d E =-.170400E+04  mag=    -0.0000
  14 F= -.17041208E+04 E0= -.17041208E+04  d E =-.170412E+04  mag=    -0.0000
  15 F= -.17041203E+04 E0= -.17041203E+04  d E =-.170412E+04  mag=     0.0000
  16 F= -.17040558E+04 E0= -.17040558E+04  d E =-.170406E+04  mag=     0.0000
  17 F= -.17041476E+04 E0= -.17041476E+04  d E =-.170415E+04  mag=    -0.0000
  18 F= -.17041248E+04 E0= -.17041248E+04  d E =-.170412E+04  mag=     0.0000
  19 F= -.17041659E+04 E0= -.17041659E+04  d E =-.170417E+04  mag=    -0.0000
  20 F= -.17041711E+04 E0= -.17041711E+04  d E =-.170417E+04  mag=    -0.0000
  21 F= -.17041332E+04 E0= -.17041332E+04  d E =-.170413E+04  mag=     0.0000
  22 F= -.17041809E+04 E0= -.17041809E+04  d E =-.170418E+04  mag=     0.0000
  23 F= -.17041535E+04 E0= -.17041535E+04  d E =-.170415E+04  mag=    -0.0000
  24 F= -.17041873E+04 E0= -.17041873E+04  d E =-.170419E+04  mag=    -0.0000
  25 F= -.17041813E+04 E0= -.17041813E+04  d E =-.170418E+04  mag=    -0.0000
  26 F= -.17041711E+04 E0= -.17041711E+04  d E =-.170417E+04  mag=     0.0000
  27 F= -.17041548E+04 E0= -.17041548E+04  d E =-.170415E+04  mag=     0.0000
  28 F= -.17041248E+04 E0= -.17041248E+04  d E =-.170412E+04  mag=     0.0000
  29 F= -.17041788E+04 E0= -.17041788E+04  d E =-.170418E+04  mag=     0.0000
  30 F= -.17041655E+04 E0= -.17041655E+04  d E =-.170417E+04  mag=    -0.0000
  31 F= -.17041390E+04 E0= -.17041390E+04  d E =-.170414E+04  mag=    -0.0000
   1 F= -.17041655E+04 E0= -.17041655E+04  d E =-.237746E-23  mag=    -0.0000
   1 F= -.17041874E+04 E0= -.17041874E+04  d E =-.896433E-28  mag=    -0.0000

       N       E                     dE             d eps       ncg     rms          rms(c)
...
DAV:   9    -0.170418989312E+04   -0.21302E-02   -0.46450E-02  1648   0.493E-01    0.485E-01
DAV:  10    -0.170418728698E+04    0.26061E-02   -0.16843E-02  1984   0.272E-01    0.225E-01
DAV:  11    -0.170418721635E+04    0.70628E-04   -0.10295E-02  1632   0.230E-01    0.123E-01
DAV:  12    -0.170418754200E+04   -0.32565E-03   -0.19571E-03  1664   0.138E-01    0.119E-01
DAV:  13    -0.170418728268E+04    0.25932E-03   -0.15426E-03  1312   0.119E-01    0.460E-02
DAV:  14    -0.170418735530E+04   -0.72618E-04   -0.91800E-04  1248   0.750E-02
   1 F= -.17041874E+04 E0= -.17041874E+04  d E =-.896433E-28  mag=    -0.0000

  free  energy   TOTEN  =     -1704.18735530 eV
  energy  without entropy=    -1704.18735530  energy(sigma->0) =    -1704.18735530
```

It started from PET-MAD's structure, with the bonds round one or two ions bent to hold the extra charge, slightly shaken. In 34 steps F fell by 1.09 eV, E0 ended at −1704.1874 eV, and the largest force ended at 0.160 eV/Å. The cell's moment is 0.00 μB. The relaxation and the second sampling of k took 85 min of wall time on 16 CPU cores.

Its atoms are B 1 to 18, O 19 to 72, Sn 73 to 84 and Pb 85 to 98. These are the relaxed atoms nearest to the defect, and any others that moved far or hold much spin, with the moments that VASP found in their spheres.

| Atom | From the defect (Å) | Offset x, y, z (Å) | Moved (Å) | Moment (μB) |
|---|---|---|---|---|
| O72 | 2.44 | −1.69 −1.50 0.92 | 0.40 | 0.00 |
| O35 | 2.49 | 1.44 −0.42 1.99 | 0.54 | 0.00 |
| O32 | 2.67 | 0.31 −2.30 −1.32 | 0.68 | 0.00 |
| B6 | 3.16 | 0.10 −1.84 −2.57 | 0.17 | 0.00 |
| B16 | 3.32 | −2.57 −1.05 1.83 | 0.10 | 0.00 |
| B4 | 3.40 | 2.69 −0.92 1.86 | 0.19 | 0.00 |
| O59 | 3.53 | −1.22 −1.55 −2.93 | 0.14 | 0.00 |
| Pb98 | 3.58 | −0.01 −2.02 2.96 | 0.55 | 0.00 |
| Sn82 | 3.59 | −0.05 2.76 2.29 | 0.15 | 0.00 |
| O36 | 3.60 | 3.29 −1.31 0.66 | 0.11 | 0.00 |
| Sn75 | 3.60 | 2.42 1.98 −1.78 | 0.04 | 0.00 |
| Pb95 | 3.66 | −2.15 −2.84 −0.83 | 0.31 | 0.00 |
| Sn83 | 3.76 | −2.61 2.01 −1.82 | 0.02 | 0.00 |
| O62 | 3.88 | −2.11 −0.87 3.14 | 0.27 | 0.00 |
| O26 | 4.70 | 3.45 −0.98 3.04 | 0.32 | 0.00 |
| B9 | 4.75 | 0.12 −4.68 0.82 | 0.39 | 0.00 |
| O21 | 4.90 | −0.69 −4.46 1.91 | 0.38 | 0.00 |
| O66 | 4.94 | 0.65 −0.52 4.87 | 0.36 | 0.00 |
| O43 | 5.29 | −0.41 −5.27 −0.30 | 0.53 | 0.00 |
| O33 | 6.57 | −1.04 −3.73 5.31 | 0.31 | 0.00 |

VASP's levels round the last filled one were these, in eV. The second spin's were the same.

```
 spin component 1
 k-point     1 :       0.2300   -0.2300   -0.2080
  band No.  band energies     occupation
    366       2.3897      1.00000
    367       2.4592      1.00000
    368       2.4930      1.00000
    369       2.5981      1.00000
    370       2.6406      1.00000
    371       2.6826      1.00000
    372       3.1356      0.00000
    373       5.3846      0.00000
    374       5.5803      0.00000
    375       5.8902      0.00000
    376       6.2147      0.00000
    377       6.2975      0.00000
```

The mean potential at the atoms differs from the perfect cell's so that +0.267 eV is added to each, and the perfect cell's highest filled level, 3.310 eV, is taken away. The shares are from VASP's projections on the atoms.

| Band | Level (eV) | Filling | Atoms spanned | Largest shares |
|---|---|---|---|---|
| 371 | −0.36 | 1.00 | 36.5 | Sn73 8%, Sn84 6%, Sn75 6% |
| 372 | 0.09 | 0.00 | 27.1 | Sn77 10%, Sn79 8%, Sn73 6% |

The orbital that holds the hole, or part of it, spans 27.1 atoms and lies near the valence band's edge, so the hole has gone to the band. From this start the defect doesn't localise that carrier, so this isn't counted as a charge state of its own. The carrier is taken as free, which leaves out any weaker binding.

##### Charge −1

VASP printed this energy after each step of the relaxation, in eV, and then these last iterations.

```
   1 F= -.16993767E+04 E0= -.16993754E+04  d E =-.264924E-02  mag=     0.9996
   1 F= -.16999649E+04 E0= -.16999649E+04  d E =-.169996E+04  mag=     1.0007
   2 F= -.16991786E+04 E0= -.16991786E+04  d E =-.169918E+04  mag=     0.9995
   3 F= -.17004343E+04 E0= -.17004343E+04  d E =-.170043E+04  mag=     0.9997
   4 F= -.16999186E+04 E0= -.16999186E+04  d E =-.169992E+04  mag=     1.0011
   5 F= -.17006371E+04 E0= -.17006371E+04  d E =-.170064E+04  mag=     1.0002
   6 F= -.17007776E+04 E0= -.17007776E+04  d E =-.170078E+04  mag=     0.9997
   7 F= -.17001331E+04 E0= -.17001331E+04  d E =-.170013E+04  mag=     1.0001
   8 F= -.17008235E+04 E0= -.17008235E+04  d E =-.170082E+04  mag=     1.0000
   9 F= -.17004134E+04 E0= -.17004134E+04  d E =-.170041E+04  mag=     0.9996
  10 F= -.17009106E+04 E0= -.17009106E+04  d E =-.170091E+04  mag=     0.9999
  11 F= -.17008618E+04 E0= -.17008618E+04  d E =-.170086E+04  mag=     0.9998
  12 F= -.17009582E+04 E0= -.17009582E+04  d E =-.170096E+04  mag=     1.0000
  13 F= -.17009502E+04 E0= -.17009502E+04  d E =-.170095E+04  mag=     0.9998
  14 F= -.17009123E+04 E0= -.17009123E+04  d E =-.170091E+04  mag=     0.9999
  15 F= -.17009988E+04 E0= -.17009988E+04  d E =-.170100E+04  mag=     1.0001
  16 F= -.17009397E+04 E0= -.17009397E+04  d E =-.170094E+04  mag=     1.0000
  17 F= -.17010294E+04 E0= -.17010294E+04  d E =-.170103E+04  mag=     1.0000
  18 F= -.17010568E+04 E0= -.17010568E+04  d E =-.170106E+04  mag=     1.0001
  19 F= -.17010278E+04 E0= -.17010278E+04  d E =-.170103E+04  mag=     1.0000
  20 F= -.17010799E+04 E0= -.17010799E+04  d E =-.170108E+04  mag=     0.9999
  21 F= -.17010388E+04 E0= -.17010388E+04  d E =-.170104E+04  mag=     1.0000
  22 F= -.17010984E+04 E0= -.17010984E+04  d E =-.170110E+04  mag=     1.0000
  23 F= -.17011047E+04 E0= -.17011047E+04  d E =-.170110E+04  mag=     1.0000
  24 F= -.17010802E+04 E0= -.17010802E+04  d E =-.170108E+04  mag=     1.0000
  25 F= -.17011186E+04 E0= -.17011186E+04  d E =-.170112E+04  mag=     1.0000
  26 F= -.17010851E+04 E0= -.17010851E+04  d E =-.170109E+04  mag=     1.0000
  27 F= -.17011262E+04 E0= -.17011262E+04  d E =-.170113E+04  mag=     1.0000
  28 F= -.17011269E+04 E0= -.17011269E+04  d E =-.170113E+04  mag=     1.0000
  29 F= -.17011150E+04 E0= -.17011150E+04  d E =-.170111E+04  mag=     1.0000
  30 F= -.17011223E+04 E0= -.17011223E+04  d E =-.170112E+04  mag=     1.0000
  31 F= -.17010389E+04 E0= -.17010389E+04  d E =-.170104E+04  mag=     1.0000
  32 F= -.17011233E+04 E0= -.17011233E+04  d E =-.170112E+04  mag=     1.0000
  33 F= -.17010745E+04 E0= -.17010745E+04  d E =-.170107E+04  mag=     1.0000
  34 F= -.17011325E+04 E0= -.17011325E+04  d E =-.170113E+04  mag=     1.0000
  35 F= -.17010962E+04 E0= -.17010962E+04  d E =-.170110E+04  mag=     1.0000
   1 F= -.17011325E+04 E0= -.17011325E+04  d E =-.409182E-07  mag=     1.0000

       N       E                     dE             d eps       ncg     rms          rms(c)
...
DAV:   7    -0.170113366151E+04    0.35110E-02   -0.22503E-02  2192   0.503E-01    0.318E-01
DAV:   8    -0.170113261293E+04    0.10486E-02   -0.30543E-02  2184   0.532E-01    0.174E-01
DAV:   9    -0.170113312593E+04   -0.51300E-03   -0.87387E-03  1600   0.215E-01    0.210E-01
DAV:  10    -0.170113254174E+04    0.58419E-03   -0.31295E-03  1472   0.129E-01    0.909E-02
DAV:  11    -0.170113249017E+04    0.51568E-04   -0.20309E-03  1616   0.109E-01    0.324E-02
DAV:  12    -0.170113250538E+04   -0.15206E-04   -0.30371E-04   944   0.641E-02
   1 F= -.17011325E+04 E0= -.17011325E+04  d E =-.409182E-07  mag=     1.0000

  free  energy   TOTEN  =     -1701.13250538 eV
  energy  without entropy=    -1701.13250534  energy(sigma->0) =    -1701.13250536
```

It started from the perfect crystal's positions, with the bonds round one or two ions bent to hold the extra charge, slightly shaken. In 37 steps F fell by 1.76 eV, E0 ended at −1701.1325 eV, and the largest force ended at 0.167 eV/Å. The cell's moment is 1.00 μB. The relaxation and the second sampling of k took 152 min of wall time on 16 CPU cores.

Its atoms are B 1 to 18, O 19 to 72, Sn 73 to 84 and Pb 85 to 98. These are the relaxed atoms nearest to the defect, and any others that moved far or hold much spin, with the moments that VASP found in their spheres.

| Atom | From the defect (Å) | Offset x, y, z (Å) | Moved (Å) | Moment (μB) |
|---|---|---|---|---|
| O72 | 2.48 | −1.67 −1.57 0.94 | 0.47 | 0.00 |
| O35 | 2.50 | 1.47 −0.41 1.98 | 0.56 | 0.00 |
| O32 | 2.61 | 0.31 −2.25 −1.29 | 0.64 | 0.01 |
| B6 | 3.16 | 0.11 −1.84 −2.56 | 0.17 | 0.00 |
| B16 | 3.32 | −2.55 −1.08 1.83 | 0.11 | 0.00 |
| B4 | 3.42 | 2.71 −0.93 1.87 | 0.20 | 0.00 |
| Sn82 | 3.58 | −0.05 2.75 2.29 | 0.16 | 0.00 |
| O59 | 3.58 | −1.20 −1.62 −2.96 | 0.17 | 0.01 |
| Sn75 | 3.59 | 2.42 1.98 −1.77 | 0.06 | 0.02 |
| Pb98 | 3.61 | −0.01 −2.04 2.98 | 0.52 | 0.00 |
| O36 | 3.64 | 3.32 −1.32 0.68 | 0.13 | 0.01 |
| Pb95 | 3.68 | −2.13 −2.88 −0.85 | 0.29 | 0.00 |
| Sn83 | 3.73 | −2.59 2.01 −1.79 | 0.03 | 0.02 |
| O62 | 3.91 | −2.11 −0.94 3.15 | 0.25 | 0.01 |
| O26 | 4.71 | 3.44 −1.00 3.06 | 0.31 | 0.00 |
| B9 | 4.72 | 0.10 −4.64 0.86 | 0.35 | 0.00 |
| O66 | 4.89 | 0.61 −0.47 4.83 | 0.32 | 0.00 |
| O21 | 4.99 | −0.66 −4.53 1.99 | 0.45 | 0.01 |
| O43 | 5.11 | −0.46 −5.08 −0.30 | 0.36 | 0.02 |
| O55 | 5.53 | −0.51 3.71 4.07 | 0.31 | 0.00 |

VASP's levels round the last filled one were these, in eV.

```
 spin component 1
 k-point     1 :       0.2300   -0.2300   -0.2080
  band No.  band energies     occupation
    367       2.4435      1.00000
    368       2.4777      1.00000
    369       2.5710      1.00000
    370       2.6120      1.00000
    371       2.6380      1.00000
    372       2.9777      1.00000
    373       5.3706      0.00000
    374       5.5555      0.00000
    375       5.8700      0.00000
    376       6.2376      0.00000
    377       6.2666      0.00000
    378       6.3418      0.00000
 spin component 2
 k-point     1 :       0.2300   -0.2300   -0.2080
  band No.  band energies     occupation
    366       2.4115      1.00000
    367       2.4793      1.00000
    368       2.4970      1.00000
    369       2.6348      1.00000
    370       2.6688      1.00000
    371       2.7037      1.00000
    372       3.1193      0.00000
    373       5.3916      0.00000
    374       5.5793      0.00000
    375       5.8884      0.00000
    376       6.2580      0.00000
    377       6.2864      0.00000
```

The mean potential at the atoms differs from the perfect cell's so that +0.243 eV is added to each, and the perfect cell's highest filled level, 3.310 eV, is taken away. The shares are from VASP's projections on the atoms.

| Spin | Band | Level (eV) | Filling | Atoms spanned | Largest shares |
|---|---|---|---|---|---|
| up | 372 | −0.09 | 1.00 | 36.6 | Sn77 7%, Sn73 6%, Sn79 6% |
| up | 373 | 2.30 | 0.00 | 41.2 | Pb91 5%, Sn80 5%, Sn77 4% |
| down | 371 | −0.36 | 1.00 | 29.5 | Sn73 10%, Sn84 7%, Sn79 6% |
| down | 372 | 0.05 | 0.00 | 28.5 | Sn77 10%, Sn79 8%, Sn73 6% |

The orbital that holds the hole, or part of it, spans 28.5 atoms and lies near the valence band's edge, so the hole has gone to the band. From this start the defect doesn't localise that carrier, so this isn't counted as a charge state of its own. The carrier is taken as free, which leaves out any weaker binding.

##### Charge −2

VASP printed this energy after each step of the relaxation, in eV, and then these last iterations.

```
   1 F= -.16963204E+04 E0= -.16963204E+04  d E =-.152256E-24
   1 F= -.16972188E+04 E0= -.16972188E+04  d E =-.169722E+04
   2 F= -.16953707E+04 E0= -.16953707E+04  d E =-.169537E+04
   3 F= -.16975407E+04 E0= -.16975407E+04  d E =-.169754E+04
   4 F= -.16969280E+04 E0= -.16969280E+04  d E =-.169693E+04
   5 F= -.16977021E+04 E0= -.16977021E+04  d E =-.169770E+04
   6 F= -.16977595E+04 E0= -.16977595E+04  d E =-.169776E+04
   7 F= -.16971688E+04 E0= -.16971688E+04  d E =-.169717E+04
   8 F= -.16977988E+04 E0= -.16977988E+04  d E =-.169780E+04
   9 F= -.16974676E+04 E0= -.16974676E+04  d E =-.169747E+04
  10 F= -.16978753E+04 E0= -.16978753E+04  d E =-.169788E+04
  11 F= -.16979138E+04 E0= -.16979138E+04  d E =-.169791E+04
  12 F= -.16977605E+04 E0= -.16977605E+04  d E =-.169776E+04
  13 F= -.16979704E+04 E0= -.16979704E+04  d E =-.169797E+04
  14 F= -.16979828E+04 E0= -.16979828E+04  d E =-.169798E+04
  15 F= -.16978668E+04 E0= -.16978668E+04  d E =-.169787E+04
  16 F= -.16980129E+04 E0= -.16980129E+04  d E =-.169801E+04
  17 F= -.16977919E+04 E0= -.16977919E+04  d E =-.169779E+04
  18 F= -.16980558E+04 E0= -.16980558E+04  d E =-.169806E+04
  19 F= -.16980145E+04 E0= -.16980145E+04  d E =-.169801E+04
  20 F= -.16980803E+04 E0= -.16980803E+04  d E =-.169808E+04
  21 F= -.16980368E+04 E0= -.16980368E+04  d E =-.169804E+04
  22 F= -.16980939E+04 E0= -.16980939E+04  d E =-.169809E+04
  23 F= -.16980288E+04 E0= -.16980288E+04  d E =-.169803E+04
  24 F= -.16980971E+04 E0= -.16980971E+04  d E =-.169810E+04
  25 F= -.16980685E+04 E0= -.16980685E+04  d E =-.169807E+04
  26 F= -.16980997E+04 E0= -.16980997E+04  d E =-.169810E+04
  27 F= -.16980723E+04 E0= -.16980723E+04  d E =-.169807E+04
  28 F= -.16980940E+04 E0= -.16980940E+04  d E =-.169809E+04
  29 F= -.16980766E+04 E0= -.16980766E+04  d E =-.169808E+04
   1 F= -.16980766E+04 E0= -.16980766E+04  d E =-.108229E-23
   1 F= -.16980997E+04 E0= -.16980997E+04  d E =-.237297E-25

       N       E                     dE             d eps       ncg     rms          rms(c)
...
DAV:   7    -0.169810188157E+04    0.36630E-02   -0.24164E-02  1048   0.511E-01    0.375E-01
DAV:   8    -0.169810076470E+04    0.11169E-02   -0.53407E-02  1024   0.726E-01    0.268E-01
DAV:   9    -0.169810109455E+04   -0.32985E-03   -0.13932E-02   808   0.267E-01    0.310E-01
DAV:  10    -0.169809977017E+04    0.13244E-02   -0.60021E-03   720   0.171E-01    0.137E-01
DAV:  11    -0.169809963378E+04    0.13640E-03   -0.32517E-03   880   0.123E-01    0.296E-02
DAV:  12    -0.169809965181E+04   -0.18034E-04   -0.30037E-04   456   0.557E-02
   1 F= -.16980997E+04 E0= -.16980997E+04  d E =-.237297E-25

  free  energy   TOTEN  =     -1698.09965181 eV
  energy  without entropy=    -1698.09965181  energy(sigma->0) =    -1698.09965181
```

At this charge every ion could keep its nominal one. It started from the perfect crystal's positions, slightly shaken. In 32 steps F fell by 1.78 eV, E0 ended at −1698.0997 eV, and the largest force ended at 0.182 eV/Å. Its electrons are even in number, and this run had no unpaired spins. The relaxation and the second sampling of k took 50 min of wall time on 16 CPU cores.

Its atoms are B 1 to 18, O 19 to 72, Sn 73 to 84 and Pb 85 to 98. These are the relaxed atoms nearest to the defect, and any others that moved far.

| Atom | From the defect (Å) | Offset x, y, z (Å) | Moved (Å) |
|---|---|---|---|
| O72 | 2.49 | −1.66 −1.59 0.95 | 0.50 |
| O35 | 2.50 | 1.50 −0.33 1.97 | 0.63 |
| O32 | 2.57 | 0.31 −2.21 −1.27 | 0.60 |
| B6 | 3.15 | 0.12 −1.83 −2.55 | 0.16 |
| B16 | 3.31 | −2.53 −1.09 1.84 | 0.11 |
| B4 | 3.43 | 2.72 −0.91 1.87 | 0.23 |
| Sn82 | 3.54 | −0.06 2.71 2.27 | 0.20 |
| Pb98 | 3.58 | 0.02 −1.99 2.98 | 0.52 |
| Sn75 | 3.58 | 2.39 1.99 −1.76 | 0.07 |
| O59 | 3.61 | −1.19 −1.66 −2.98 | 0.19 |
| Sn83 | 3.66 | −2.56 1.95 −1.74 | 0.11 |
| O36 | 3.66 | 3.34 −1.32 0.70 | 0.14 |
| Pb95 | 3.68 | −2.13 −2.88 −0.87 | 0.29 |
| O62 | 3.93 | −2.11 −0.98 3.17 | 0.25 |
| O26 | 4.72 | 3.42 −1.03 3.08 | 0.30 |
| O21 | 5.00 | −0.65 −4.51 2.05 | 0.45 |
| O55 | 5.50 | −0.51 3.66 4.07 | 0.36 |

VASP's levels round the last filled one were these, in eV.

```
 k-point     1 :       0.2300   -0.2300   -0.2080
  band No.  band energies     occupation
    367       2.4366      2.00000
    368       2.4500      2.00000
    369       2.5954      2.00000
    370       2.6177      2.00000
    371       2.6474      2.00000
    372       2.9699      2.00000
    373       5.3849      0.00000
    374       5.5731      0.00000
    375       5.8760      0.00000
    376       6.2212      0.00000
    377       6.2698      0.00000
    378       6.3409      0.00000
```

The mean potential at the atoms differs from the perfect cell's so that +0.216 eV is added to each, and the perfect cell's highest filled level, 3.310 eV, is taken away. The shares are from VASP's projections on the atoms.

| Band | Level (eV) | Filling | Atoms spanned | Largest shares |
|---|---|---|---|---|
| 372 | −0.12 | 1.00 | 37.9 | Sn77 6%, Sn73 6%, Sn79 6% |
| 373 | 2.29 | 0.00 | 41.7 | Pb93 5%, Sn80 5%, Sn79 4% |

VASP's potentials at the atoms were these, in eV.

```
       1 -30.8748       2 -30.7584       3 -30.9034       4 -30.2279       5 -30.8364
       6 -30.5804       7 -30.9533       8 -30.8209       9 -30.9860      10 -30.8344
      11 -31.0557      12 -30.9410      13 -30.9705      14 -30.7324      15 -30.9794
      16 -30.3756      17 -30.9993      18 -30.9071      19 -75.2906      20 -75.4278
      21 -75.3671      22 -75.3006      23 -75.4084      24 -75.3000      25 -75.3536
      26 -75.0902      27 -75.4257      28 -75.1674      29 -75.0864      30 -75.2236
      31 -75.4255      32 -74.5706      33 -75.2067      34 -75.5119      35 -74.1209
      36 -75.0020      37 -75.3380      38 -75.4741      39 -75.5498      40 -75.6473
      41 -75.5121      42 -75.5149      43 -75.4069      44 -75.4311      45 -75.3343
      46 -75.5182      47 -75.3763      48 -75.2187      49 -75.5482      50 -75.3823
      51 -75.4838      52 -75.5455      53 -75.2225      54 -75.3016      55 -75.2681
      56 -75.4660      57 -75.4369      58 -75.4581      59 -75.2900      60 -75.4357
      61 -75.3221      62 -75.2003      63 -75.4623      64 -75.4987      65 -75.2283
      66 -75.1059      67 -75.5096      68 -75.2299      69 -75.4297      70 -75.5658
      71 -75.0977      72 -74.5090      73-108.3400      74-108.3379      75-108.2556
      76-108.3672      77-108.4631      78-108.4467      79-108.4359      80-108.4961
      81-108.3355      82-108.3557      83-108.4167      84-108.4591      85 -99.1289
      86 -99.2170      87 -99.1700      88 -99.4205      89 -99.0005      90 -99.2579
      91 -99.5121      92 -99.2294      93 -99.4598      94 -99.1991      95 -98.9102
      96 -99.3809      97 -99.2967      98 -98.8658
```

The point-charge model gives +0.501 eV for the images. Beyond 5.51 Å the 56 far atoms' potentials differ from the model's by +0.208 V, with a scatter of 0.088 V. So E_corr = 0.501 − (−2)(0.208) = +0.917 eV.

E_defect − E_perfect = −1698.0997 − (−1764.2597) = 66.160 eV.

With the second sampling of k the same atoms gave this.

```
   1 F= -.16980384E+04 E0= -.16980384E+04  d E =-.585215E-15
```

There the difference is −1698.0384 − (−1764.1724) = 66.134 eV. The error bar is √(0.026² + 0.177² + 0.006²), which is rounded to 0.18 eV.

Against the pure elements, with E_F = 0, E_f = 66.160 + (0.917) + (−55.900) + (−2)(3.124) = 4.93 ± 0.18 eV. It becomes 4.93 + (0.08) = 5.01 eV when fixed by the rival phases.

##### Its transition levels

Only charge −2 counts as a state of its own, so no level is found.

#### The Pb interstitial, from void 4

##### Charge +2

VASP printed this energy after each step of the relaxation, in eV, and then these last iterations.

```
   1 F= -.18265762E+04 E0= -.18265762E+04  d E =-.307844E-17
   1 F= -.18242339E+04 E0= -.18242339E+04  d E =-.182423E+04
   2 F= -.18267043E+04 E0= -.18267043E+04  d E =-.182670E+04
   3 F= -.18262859E+04 E0= -.18262859E+04  d E =-.182629E+04
   4 F= -.18267893E+04 E0= -.18267893E+04  d E =-.182679E+04
   5 F= -.18259685E+04 E0= -.18259685E+04  d E =-.182597E+04
   6 F= -.18268463E+04 E0= -.18268463E+04  d E =-.182685E+04
   7 F= -.18264634E+04 E0= -.18264634E+04  d E =-.182646E+04
   8 F= -.18269391E+04 E0= -.18269391E+04  d E =-.182694E+04
   9 F= -.18268106E+04 E0= -.18268106E+04  d E =-.182681E+04
  10 F= -.18269905E+04 E0= -.18269905E+04  d E =-.182699E+04
  11 F= -.18269876E+04 E0= -.18269876E+04  d E =-.182699E+04
  12 F= -.18268768E+04 E0= -.18268768E+04  d E =-.182688E+04
  13 F= -.18270111E+04 E0= -.18270111E+04  d E =-.182701E+04
  14 F= -.18269431E+04 E0= -.18269431E+04  d E =-.182694E+04
  15 F= -.18270372E+04 E0= -.18270372E+04  d E =-.182704E+04
  16 F= -.18270138E+04 E0= -.18270138E+04  d E =-.182701E+04
  17 F= -.18270545E+04 E0= -.18270545E+04  d E =-.182705E+04
  18 F= -.18270335E+04 E0= -.18270335E+04  d E =-.182703E+04
  19 F= -.18270641E+04 E0= -.18270641E+04  d E =-.182706E+04
  20 F= -.18270189E+04 E0= -.18270189E+04  d E =-.182702E+04
  21 F= -.18270750E+04 E0= -.18270750E+04  d E =-.182708E+04
  22 F= -.18270355E+04 E0= -.18270355E+04  d E =-.182704E+04
  23 F= -.18270812E+04 E0= -.18270812E+04  d E =-.182708E+04
  24 F= -.18270460E+04 E0= -.18270460E+04  d E =-.182705E+04
  25 F= -.18270861E+04 E0= -.18270861E+04  d E =-.182709E+04
  26 F= -.18270717E+04 E0= -.18270717E+04  d E =-.182707E+04
  27 F= -.18270687E+04 E0= -.18270687E+04  d E =-.182707E+04
  28 F= -.18270142E+04 E0= -.18270142E+04  d E =-.182701E+04
  29 F= -.18270866E+04 E0= -.18270866E+04  d E =-.182709E+04
  30 F= -.18270052E+04 E0= -.18270052E+04  d E =-.182701E+04
   1 F= -.18270866E+04 E0= -.18270866E+04  d E =-.111927E-19

       N       E                     dE             d eps       ncg     rms          rms(c)
...
DAV:   7    -0.182708955520E+04    0.58471E-02   -0.54992E-02  1064   0.756E-01    0.466E-01
DAV:   8    -0.182708671589E+04    0.28393E-02   -0.54227E-02  1248   0.838E-01    0.222E-01
DAV:   9    -0.182708818292E+04   -0.14670E-02   -0.18795E-02   904   0.299E-01    0.309E-01
DAV:  10    -0.182708689675E+04    0.12862E-02   -0.58138E-03   928   0.181E-01    0.161E-01
DAV:  11    -0.182708656295E+04    0.33381E-03   -0.50950E-03   864   0.173E-01    0.462E-02
DAV:  12    -0.182708657701E+04   -0.14062E-04   -0.90760E-04   632   0.919E-02
   1 F= -.18270866E+04 E0= -.18270866E+04  d E =-.111927E-19

  free  energy   TOTEN  =     -1827.08657701 eV
  energy  without entropy=    -1827.08657701  energy(sigma->0) =    -1827.08657701
```

At this charge every ion could keep its nominal one. It started from PET-MAD's structure, slightly shaken. In 32 steps F fell by 0.51 eV, E0 ended at −1827.0866 eV, and the largest force ended at 0.222 eV/Å. Its electrons are even in number, and this run had no unpaired spins. The relaxation and the second sampling of k took 54 min of wall time on 16 CPU cores.

Its atoms are B 1 to 18, O 19 to 72, Sn 73 to 84 and Pb 85 to 100. These are the relaxed atoms nearest to the defect, and any others that moved far.

| Atom | From the defect (Å) | Offset x, y, z (Å) | Moved (Å) |
|---|---|---|---|
| Pb100 (the defect's) | 0.00 | 0.00 0.00 0.00 |  |
| O59 | 2.37 | −0.97 −2.15 0.31 | 0.26 |
| B6 | 2.83 | 0.23 −2.72 0.76 | 0.47 |
| B17 | 2.91 | 0.00 2.90 −0.18 | 0.53 |
| O67 | 3.03 | −0.36 2.61 −1.49 | 0.47 |
| Sn84 | 3.04 | −0.11 1.03 −2.86 | 0.25 |
| Sn73 | 3.09 | 2.49 −1.58 −0.91 | 0.35 |
| Sn81 | 3.17 | −2.60 −1.49 −1.04 | 0.25 |
| Sn83 | 3.25 | −2.41 1.63 1.44 | 0.30 |
| Sn75 | 3.26 | 2.45 1.67 1.34 | 0.27 |
| O64 | 3.26 | −0.97 3.01 0.79 | 0.54 |
| O27 | 3.30 | 1.34 3.01 0.14 | 0.48 |
| O24 | 3.32 | 1.22 −3.09 −0.14 | 0.66 |
| Pb98 | 3.44 | 0.16 −0.77 3.35 | 0.30 |
| O32 | 3.46 | 0.47 −2.71 2.10 | 0.48 |
| O33 | 5.88 | 3.82 1.50 −4.21 | 0.34 |
| O52 | 7.30 | −0.84 −6.40 −3.41 | 0.34 |
| O54 | 7.74 | 0.57 6.66 3.91 | 0.33 |

These pairs are much closer than any of their kind in the perfect crystal: Sn–Pb at 3.04 Å.

VASP's levels round the last filled one were these, in eV.

```
 k-point     1 :       0.2300   -0.2300   -0.2080
  band No.  band energies     occupation
    379       2.8208      2.00000
    380       2.8642      2.00000
    381       2.9465      2.00000
    382       3.0260      2.00000
    383       3.0822      2.00000
    384       3.4958      2.00000
    385       5.0837      0.00000
    386       5.4147      0.00000
    387       5.7422      0.00000
    388       6.0259      0.00000
    389       6.2412      0.00000
    390       6.5419      0.00000
```

The mean potential at the atoms differs from the perfect cell's so that −0.195 eV is added to each, and the perfect cell's highest filled level, 3.310 eV, is taken away. The shares are from VASP's projections on the atoms.

| Band | Level (eV) | Filling | Atoms spanned | Largest shares |
|---|---|---|---|---|
| 384 | −0.01 | 1.00 | 17.5 | Sn77 17%, Sn79 10%, Sn80 10% |
| 385 | 1.58 | 0.00 | 7 | Pb100 34%, Sn84 12%, Sn75 6% |
| 386 | 1.91 | 0.00 | 7.3 | Pb100 31%, Sn73 16%, Sn83 10% |

VASP's potentials at the atoms were these, in eV.

```
       1 -30.3740       2 -30.3026       3 -30.4901       4 -30.2467       5 -30.5614
       6 -30.8801       7 -30.3822       8 -30.1742       9 -30.4059      10 -30.0716
      11 -30.4010      12 -30.3669      13 -30.4681      14 -30.2711      15 -30.4791
      16 -30.0775      17 -30.8064      18 -30.5111      19 -74.8055      20 -75.3870
      21 -74.9754      22 -75.0546      23 -75.1410      24 -75.2185      25 -75.0176
      26 -74.7931      27 -75.1809      28 -75.2994      29 -74.7575      30 -74.6725
      31 -74.9667      32 -75.0559      33 -74.8313      34 -75.2197      35 -74.9713
      36 -74.7174      37 -74.8470      38 -74.8559      39 -75.0084      40 -75.0013
      41 -74.9592      42 -74.8269      43 -74.8115      44 -74.6456      45 -75.0245
      46 -74.8599      47 -74.7776      48 -74.5764      49 -74.9394      50 -74.7742
      51 -74.8674      52 -74.9272      53 -74.6016      54 -74.6117      55 -74.8714
      56 -75.1298      57 -74.9791      58 -74.9186      59 -75.5400      60 -75.3696
      61 -75.1433      62 -74.5769      63 -74.9929      64 -75.1576      65 -74.7887
      66 -74.6626      67 -75.2866      68 -74.7819      69 -75.2721      70 -74.9186
      71 -74.6524      72 -74.7342      73-108.3656      74-107.8055      75-108.1509
      76-107.7772      77-107.6788      78-107.7812      79-107.7395      80-107.7648
      81-108.3308      82-107.8130      83-108.1511      84-108.4058      85 -98.5796
      86 -98.8113      87 -98.6523      88 -98.7932      89 -98.4196      90 -98.5577
      91 -98.8139      92 -98.6987      93 -98.8015      94 -98.3609      95 -98.6897
      96 -98.7495      97 -98.6152      98 -99.0427      99 -98.3546     100-100.1688
```

The point-charge model gives +0.501 eV for the images. Beyond 5.51 Å the 58 far atoms' potentials differ from the model's by −0.227 V, with a scatter of 0.061 V. So E_corr = 0.501 − (+2)(−0.227) = +0.954 eV.

E_defect − E_perfect = −1827.0866 − (−1764.2597) = −62.827 eV.

With the second sampling of k the same atoms gave this.

```
   1 F= -.18270074E+04 E0= -.18270074E+04  d E =-.436615E-16
```

There the difference is −1827.0074 − (−1764.1724) = −62.835 eV. The error bar is √(0.008² + 0.122² + 0.006²), which is rounded to 0.12 eV.

Against the pure elements, with E_F = 0, E_f = −62.827 + (0.954) − (−55.900) + (+2)(3.124) = 0.28 ± 0.12 eV. It becomes 0.28 − (0.08) = 0.19 eV when fixed by the rival phases.

##### Charge +1

VASP printed this energy after each step of the relaxation, in eV, and then these last iterations.

```
   1 F= -.18213844E+04 E0= -.18213844E+04  d E =-.254790E-20  mag=     1.0000
   1 F= -.18197870E+04 E0= -.18197870E+04  d E =-.181979E+04  mag=     0.9999
   2 F= -.18217445E+04 E0= -.18217445E+04  d E =-.182174E+04  mag=     1.0000
   3 F= -.18198361E+04 E0= -.18198361E+04  d E =-.181984E+04  mag=     1.0000
   4 F= -.18218112E+04 E0= -.18218112E+04  d E =-.182181E+04  mag=     1.0000
   5 F= -.18205722E+04 E0= -.18205722E+04  d E =-.182057E+04  mag=     1.0000
   6 F= -.18218276E+04 E0= -.18218276E+04  d E =-.182183E+04  mag=     1.0000
   7 F= -.18213467E+04 E0= -.18213467E+04  d E =-.182135E+04  mag=     1.0000
   8 F= -.18219862E+04 E0= -.18219862E+04  d E =-.182199E+04  mag=     1.0000
   9 F= -.18212343E+04 E0= -.18212343E+04  d E =-.182123E+04  mag=     1.0000
  10 F= -.18220394E+04 E0= -.18220394E+04  d E =-.182204E+04  mag=     1.0000
  11 F= -.18219219E+04 E0= -.18219219E+04  d E =-.182192E+04  mag=     1.0000
  12 F= -.18221136E+04 E0= -.18221136E+04  d E =-.182211E+04  mag=     1.0000
  13 F= -.18218755E+04 E0= -.18218755E+04  d E =-.182188E+04  mag=     1.0000
  14 F= -.18221145E+04 E0= -.18221145E+04  d E =-.182211E+04  mag=     1.0000
  15 F= -.18219306E+04 E0= -.18219306E+04  d E =-.182193E+04  mag=     1.0000
  16 F= -.18221407E+04 E0= -.18221407E+04  d E =-.182214E+04  mag=     1.0000
  17 F= -.18220518E+04 E0= -.18220518E+04  d E =-.182205E+04  mag=     1.0000
  18 F= -.18222069E+04 E0= -.18222069E+04  d E =-.182221E+04  mag=     1.0000
  19 F= -.18220770E+04 E0= -.18220770E+04  d E =-.182208E+04  mag=     1.0000
  20 F= -.18222480E+04 E0= -.18222480E+04  d E =-.182225E+04  mag=     1.0000
  21 F= -.18222416E+04 E0= -.18222416E+04  d E =-.182224E+04  mag=     1.0000
  22 F= -.18221917E+04 E0= -.18221917E+04  d E =-.182219E+04  mag=     1.0000
  23 F= -.18222665E+04 E0= -.18222665E+04  d E =-.182227E+04  mag=     1.0000
  24 F= -.18221934E+04 E0= -.18221934E+04  d E =-.182219E+04  mag=     1.0000
  25 F= -.18222912E+04 E0= -.18222912E+04  d E =-.182229E+04  mag=     1.0000
  26 F= -.18222988E+04 E0= -.18222988E+04  d E =-.182230E+04  mag=     1.0000
  27 F= -.18222555E+04 E0= -.18222555E+04  d E =-.182226E+04  mag=     1.0000
  28 F= -.18223124E+04 E0= -.18223124E+04  d E =-.182231E+04  mag=     1.0000
  29 F= -.18222970E+04 E0= -.18222970E+04  d E =-.182230E+04  mag=     1.0000
  30 F= -.18222887E+04 E0= -.18222887E+04  d E =-.182229E+04  mag=     1.0000
  31 F= -.18222384E+04 E0= -.18222384E+04  d E =-.182224E+04  mag=     1.0000
  32 F= -.18223135E+04 E0= -.18223135E+04  d E =-.182231E+04  mag=     1.0000
  33 F= -.18222812E+04 E0= -.18222812E+04  d E =-.182228E+04  mag=     1.0000
  34 F= -.18223299E+04 E0= -.18223299E+04  d E =-.182233E+04  mag=     1.0000
  35 F= -.18223293E+04 E0= -.18223293E+04  d E =-.182233E+04  mag=     1.0000
  36 F= -.18223049E+04 E0= -.18223049E+04  d E =-.182230E+04  mag=     1.0000
  37 F= -.18223241E+04 E0= -.18223241E+04  d E =-.182232E+04  mag=     1.0000
  38 F= -.18223025E+04 E0= -.18223025E+04  d E =-.182230E+04  mag=     1.0000
  39 F= -.18223330E+04 E0= -.18223330E+04  d E =-.182233E+04  mag=     1.0000
  40 F= -.18222870E+04 E0= -.18222870E+04  d E =-.182229E+04  mag=     1.0000
  41 F= -.18223311E+04 E0= -.18223311E+04  d E =-.182233E+04  mag=     1.0000
   1 F= -.18223311E+04 E0= -.18223311E+04  d E =-.403396E-22  mag=     1.0000

       N       E                     dE             d eps       ncg     rms          rms(c)
DAV:   1    -0.182233113888E+04   -0.18223E+04   -0.25142E-04   928   0.113E-01    0.158E-02
DAV:   2    -0.182233114116E+04   -0.22791E-05   -0.18923E-04   848   0.506E-02    0.164E-02
DAV:   3    -0.182233113807E+04    0.30855E-05   -0.40669E-05   848   0.209E-02    0.140E-02
DAV:   4    -0.182233112927E+04    0.87999E-05   -0.18994E-05   848   0.400E-02
   1 F= -.18223311E+04 E0= -.18223311E+04  d E =-.403396E-22  mag=     1.0000

  free  energy   TOTEN  =     -1822.33112927 eV
  energy  without entropy=    -1822.33112927  energy(sigma->0) =    -1822.33112927
```

It has 1 electron more than the nominal charges would give. It started from PET-MAD's structure, with the bonds round one or two ions bent to hold the extra charge, slightly shaken. In 43 steps F fell by 0.95 eV, E0 ended at −1822.3311 eV, and the largest force ended at 0.191 eV/Å. The cell's moment is 1.00 μB. The relaxation and the second sampling of k took 125 min of wall time on 16 CPU cores.

Its atoms are B 1 to 18, O 19 to 72, Sn 73 to 84 and Pb 85 to 100. These are the relaxed atoms nearest to the defect, and any others that moved far or hold much spin, with the moments that VASP found in their spheres.

| Atom | From the defect (Å) | Offset x, y, z (Å) | Moved (Å) | Moment (μB) |
|---|---|---|---|---|
| Pb100 (the defect's) | 0.00 | 0.00 0.00 0.00 |  | 0.22 |
| O59 | 2.42 | −0.98 −2.21 0.11 | 0.16 | 0.00 |
| B6 | 2.78 | 0.27 −2.71 0.52 | 0.42 | 0.00 |
| B17 | 2.87 | 0.11 2.82 −0.49 | 0.50 | 0.00 |
| Sn83 | 3.10 | −2.36 1.65 1.14 | 0.31 | 0.00 |
| O64 | 3.12 | −0.88 2.96 0.47 | 0.55 | 0.00 |
| Sn73 | 3.20 | 2.58 −1.52 −1.14 | 0.29 | 0.00 |
| O67 | 3.20 | −0.20 2.63 −1.82 | 0.56 | 0.01 |
| Sn81 | 3.21 | −2.52 −1.49 −1.32 | 0.25 | 0.02 |
| O27 | 3.22 | 1.44 2.88 −0.10 | 0.38 | 0.00 |
| Sn84 | 3.27 | −0.08 0.95 −3.13 | 0.26 | 0.04 |
| Sn75 | 3.29 | 2.61 1.63 1.14 | 0.26 | 0.02 |
| O24 | 3.31 | 1.25 −3.03 −0.41 | 0.57 | 0.01 |
| O32 | 3.36 | 0.53 −2.74 1.87 | 0.49 | 0.01 |
| Pb98 | 3.37 | 0.32 −0.81 3.25 | 0.41 | 0.04 |
| O72 | 4.20 | −1.78 −1.49 3.51 | 0.38 | 0.01 |
| O34 | 4.40 | 1.77 1.68 −3.67 | 0.32 | 0.01 |
| O69 | 5.08 | −1.18 2.07 −4.48 | 0.34 | 0.03 |
| O35 | 5.47 | 1.24 −1.97 4.95 | 0.64 | 0.03 |
| B1 | 5.49 | 2.60 1.23 −4.68 | 0.39 | 0.00 |
| Sn76 | 5.83 | 5.10 0.61 −2.77 | 0.40 | 0.00 |
| O33 | 5.99 | 3.92 0.95 −4.43 | 0.86 | 0.00 |
| O66 | 6.10 | −1.48 −3.27 −4.94 | 0.30 | 0.00 |
| O62 | 6.31 | −1.78 −1.32 5.90 | 0.33 | 0.00 |

VASP's levels round the last filled one were these, in eV.

```
 spin component 1
 k-point     1 :       0.2300   -0.2300   -0.2080
  band No.  band energies     occupation
    380       2.8364      1.00000
    381       2.9121      1.00000
    382       3.0419      1.00000
    383       3.0635      1.00000
    384       3.5186      1.00000
    385       4.5623      1.00000
    386       5.4384      0.00000
    387       5.8254      0.00000
    388       6.0073      0.00000
    389       6.1372      0.00000
    390       6.5201      0.00000
    391       6.6206      0.00000
 spin component 2
 k-point     1 :       0.2300   -0.2300   -0.2080
  band No.  band energies     occupation
    379       2.8221      1.00000
    380       2.8480      1.00000
    381       2.9366      1.00000
    382       3.0505      1.00000
    383       3.0775      1.00000
    384       3.5265      1.00000
    385       5.2221      0.00000
    386       5.5648      0.00000
    387       5.9424      0.00000
    388       6.0520      0.00000
    389       6.1674      0.00000
    390       6.5361      0.00000
```

The mean potential at the atoms differs from the perfect cell's so that −0.200 eV is added to each, and the perfect cell's highest filled level, 3.310 eV, is taken away. The shares are from VASP's projections on the atoms.

| Spin | Band | Level (eV) | Filling | Atoms spanned | Largest shares |
|---|---|---|---|---|---|
| up | 385 | 1.05 | 1.00 | 6.9 | Pb100 34%, Sn84 10%, Pb98 8% |
| up | 386 | 1.93 | 0.00 | 7.2 | Pb100 30%, Sn83 14%, Sn73 14% |
| down | 384 | 0.02 | 1.00 | 16.7 | Sn77 18%, Sn79 10%, Sn80 7% |
| down | 385 | 1.71 | 0.00 | 7.4 | Pb100 33%, Sn84 10%, Pb98 8% |
| down | 386 | 2.06 | 0.00 | 7.4 | Pb100 30%, Sn83 14%, Sn73 13% |

VASP's potentials at the atoms were these, in eV.

```
       1 -30.2865       2 -30.2716       3 -30.5655       4 -30.2059       5 -30.5367
       6 -30.7854       7 -30.4202       8 -30.2188       9 -30.4226      10 -30.1758
      11 -30.5032      12 -30.3728      13 -30.4162      14 -30.2837      15 -30.5562
      16 -30.1304      17 -30.7504      18 -30.4942      19 -74.8350      20 -75.2497
      21 -74.9992      22 -75.1313      23 -75.0331      24 -75.1435      25 -75.0258
      26 -74.7676      27 -75.1559      28 -75.1108      29 -74.7401      30 -74.6520
      31 -74.9675      32 -74.9034      33 -74.7607      34 -74.9151      35 -74.7807
      36 -74.7251      37 -74.9200      38 -74.8666      39 -75.0215      40 -75.0075
      41 -74.9676      42 -74.8513      43 -74.8106      44 -74.6453      45 -75.0638
      46 -74.9857      47 -74.8117      48 -74.6426      49 -74.9676      50 -74.7861
      51 -74.9116      52 -74.8698      53 -74.7360      54 -74.7094      55 -74.8821
      56 -75.0967      57 -75.0943      58 -75.0009      59 -75.3695      60 -75.1778
      61 -75.2324      62 -74.6040      63 -75.1159      64 -75.2021      65 -74.7769
      66 -74.6647      67 -75.0661      68 -74.8679      69 -74.9350      70 -74.8920
      71 -74.7251      72 -74.7882      73-108.1780      74-107.8873      75-108.0102
      76-107.7898      77-107.7170      78-107.9089      79-107.7970      80-107.8157
      81-108.1578      82-107.8994      83-108.2668      84-107.9601      85 -98.6033
      86 -98.8834      87 -98.6437      88 -98.8280      89 -98.4684      90 -98.6525
      91 -98.8920      92 -98.7105      93 -98.8594      94 -98.4460      95 -98.6547
      96 -98.8517      97 -98.6410      98 -98.9561      99 -98.4334     100 -99.5210
```

The point-charge model gives +0.125 eV for the images. Beyond 5.51 Å the 56 far atoms' potentials differ from the model's by −0.224 V, with a scatter of 0.057 V. So E_corr = 0.125 − (+1)(−0.224) = +0.349 eV.

E_defect − E_perfect = −1822.3311 − (−1764.2597) = −58.071 eV.

With the second sampling of k the same atoms gave this.

```
   1 F= -.18222360E+04 E0= -.18222360E+04  d E =-.244628E-15  mag=     1.0000
```

There the difference is −1822.2360 − (−1764.1724) = −58.064 eV. The error bar is √(0.008² + 0.057² + 0.008²), which is rounded to 0.06 eV.

Against the pure elements, with E_F = 0, E_f = −58.071 + (0.349) − (−55.900) + (+1)(3.124) = 1.30 ± 0.06 eV. It becomes 1.30 − (0.08) = 1.22 eV when fixed by the rival phases.

##### Charge 0

VASP printed this energy after each step of the relaxation, in eV, and then these last iterations.

```
   1 F= -.18161558E+04 E0= -.18161555E+04  d E =-.645829E-03
   1 F= -.18154956E+04 E0= -.18154956E+04  d E =-.181550E+04
   2 F= -.18165618E+04 E0= -.18165618E+04  d E =-.181656E+04
   3 F= -.18160041E+04 E0= -.18160041E+04  d E =-.181600E+04
   4 F= -.18167538E+04 E0= -.18167538E+04  d E =-.181675E+04
   5 F= -.18159236E+04 E0= -.18159236E+04  d E =-.181592E+04
   6 F= -.18169025E+04 E0= -.18169025E+04  d E =-.181690E+04
   7 F= -.18163650E+04 E0= -.18163650E+04  d E =-.181636E+04
   8 F= -.18169578E+04 E0= -.18169578E+04  d E =-.181696E+04
   9 F= -.18165778E+04 E0= -.18165778E+04  d E =-.181658E+04
  10 F= -.18170539E+04 E0= -.18170539E+04  d E =-.181705E+04
  11 F= -.18169243E+04 E0= -.18169243E+04  d E =-.181692E+04
  12 F= -.18171234E+04 E0= -.18171234E+04  d E =-.181712E+04
  13 F= -.18171158E+04 E0= -.18171158E+04  d E =-.181712E+04
  14 F= -.18170153E+04 E0= -.18170153E+04  d E =-.181702E+04
  15 F= -.18171866E+04 E0= -.18171866E+04  d E =-.181719E+04
  16 F= -.18170869E+04 E0= -.18170869E+04  d E =-.181709E+04
  17 F= -.18172277E+04 E0= -.18172277E+04  d E =-.181723E+04
  18 F= -.18172610E+04 E0= -.18172610E+04  d E =-.181726E+04
  19 F= -.18171843E+04 E0= -.18171843E+04  d E =-.181718E+04
  20 F= -.18172828E+04 E0= -.18172828E+04  d E =-.181728E+04
  21 F= -.18172507E+04 E0= -.18172507E+04  d E =-.181725E+04
  22 F= -.18173047E+04 E0= -.18173047E+04  d E =-.181730E+04
  23 F= -.18172842E+04 E0= -.18172842E+04  d E =-.181728E+04
  24 F= -.18173154E+04 E0= -.18173154E+04  d E =-.181732E+04
  25 F= -.18172609E+04 E0= -.18172609E+04  d E =-.181726E+04
  26 F= -.18173190E+04 E0= -.18173190E+04  d E =-.181732E+04
  27 F= -.18172833E+04 E0= -.18172833E+04  d E =-.181728E+04
  28 F= -.18172986E+04 E0= -.18172986E+04  d E =-.181730E+04
  29 F= -.18173263E+04 E0= -.18173263E+04  d E =-.181733E+04
  30 F= -.18172971E+04 E0= -.18172971E+04  d E =-.181730E+04
  31 F= -.18173323E+04 E0= -.18173323E+04  d E =-.181733E+04
  32 F= -.18173073E+04 E0= -.18173073E+04  d E =-.181731E+04
  33 F= -.18173281E+04 E0= -.18173281E+04  d E =-.181733E+04
  34 F= -.18173194E+04 E0= -.18173194E+04  d E =-.181732E+04
  35 F= -.18173091E+04 E0= -.18173091E+04  d E =-.181731E+04
  36 F= -.18172644E+04 E0= -.18172644E+04  d E =-.181726E+04
  37 F= -.18173234E+04 E0= -.18173234E+04  d E =-.181732E+04
  38 F= -.18172878E+04 E0= -.18172878E+04  d E =-.181729E+04
   1 F= -.18173234E+04 E0= -.18173234E+04  d E =-.156804E-32

       N       E                     dE             d eps       ncg     rms          rms(c)
...
DAV:   6    -0.181732890923E+04   -0.86186E-02   -0.29126E-01  1008   0.113E+00    0.542E-01
DAV:   7    -0.181732572590E+04    0.31833E-02   -0.38498E-02  1120   0.623E-01    0.352E-01
DAV:   8    -0.181732400766E+04    0.17182E-02   -0.45160E-02  1288   0.737E-01    0.233E-01
DAV:   9    -0.181732434711E+04   -0.33944E-03   -0.12215E-02   864   0.249E-01    0.274E-01
DAV:  10    -0.181732337078E+04    0.97632E-03   -0.82154E-03   768   0.190E-01    0.896E-02
DAV:  11    -0.181732336232E+04    0.84648E-05   -0.17693E-03   824   0.953E-02
   1 F= -.18173234E+04 E0= -.18173234E+04  d E =-.156804E-32

  free  energy   TOTEN  =     -1817.32336232 eV
  energy  without entropy=    -1817.32336232  energy(sigma->0) =    -1817.32336232
```

It has 2 electrons more than the nominal charges would give. It started from PET-MAD's structure, slightly shaken. In 40 steps F fell by 1.17 eV, E0 ended at −1817.3234 eV, and the largest force ended at 0.303 eV/Å. Its electrons are even in number, and this run had no unpaired spins. The relaxation and the second sampling of k took 70 min of wall time on 16 CPU cores.

Its atoms are B 1 to 18, O 19 to 72, Sn 73 to 84 and Pb 85 to 100. These are the relaxed atoms nearest to the defect, and any others that moved far.

| Atom | From the defect (Å) | Offset x, y, z (Å) | Moved (Å) |
|---|---|---|---|
| Pb100 (the defect's) | 0.00 | 0.00 0.00 0.00 |  |
| O59 | 2.62 | −1.20 −2.33 0.13 | 0.16 |
| B6 | 2.76 | 0.09 −2.71 0.51 | 0.40 |
| B17 | 2.78 | −0.04 2.73 −0.55 | 0.45 |
| O27 | 2.79 | 1.26 2.49 −0.13 | 0.04 |
| Sn83 | 3.10 | −2.42 1.59 1.10 | 0.34 |
| Sn73 | 3.13 | 2.49 −1.53 −1.14 | 0.27 |
| O24 | 3.19 | 1.07 −2.97 −0.45 | 0.46 |
| O64 | 3.20 | −1.04 3.01 0.37 | 0.66 |
| Sn81 | 3.24 | −2.54 −1.47 −1.38 | 0.15 |
| Sn75 | 3.30 | 2.63 1.56 1.22 | 0.31 |
| Pb98 | 3.30 | 0.26 −0.74 3.21 | 0.40 |
| Sn84 | 3.31 | −0.20 0.93 −3.17 | 0.27 |
| O67 | 3.32 | −0.32 2.69 −1.91 | 0.67 |
| O32 | 3.36 | 0.37 −2.78 1.85 | 0.51 |
| O72 | 4.15 | −1.89 −1.38 3.43 | 0.52 |
| O34 | 4.37 | 1.68 1.67 −3.67 | 0.31 |
| O28 | 5.07 | 4.13 2.88 0.59 | 0.47 |
| O69 | 5.18 | −1.30 2.16 −4.52 | 0.46 |
| O35 | 5.43 | 1.16 −2.15 4.85 | 0.75 |
| B1 | 5.44 | 2.50 1.20 −4.68 | 0.39 |
| B16 | 5.46 | −2.55 −1.33 4.63 | 0.35 |
| B5 | 5.63 | 4.97 2.61 −0.47 | 0.32 |
| Sn76 | 5.77 | 5.02 0.61 −2.78 | 0.40 |

These pairs are much closer than any of their kind in the perfect crystal: Pb–Pb at 3.30 Å.

VASP's levels round the last filled one were these, in eV.

```
 k-point     1 :       0.2300   -0.2300   -0.2080
  band No.  band energies     occupation
    380       2.8394      2.00000
    381       2.9350      2.00000
    382       3.0692      2.00000
    383       3.1001      2.00000
    384       3.5038      2.00000
    385       4.7847      2.00000
    386       5.5557      0.00000
    387       5.9479      0.00000
    388       5.9858      0.00000
    389       6.1584      0.00000
    390       6.4570      0.00000
    391       6.5937      0.00000
```

The mean potential at the atoms differs from the perfect cell's so that −0.201 eV is added to each, and the perfect cell's highest filled level, 3.310 eV, is taken away. The shares are from VASP's projections on the atoms.

| Band | Level (eV) | Filling | Atoms spanned | Largest shares |
|---|---|---|---|---|
| 385 | 1.27 | 1.00 | 7.5 | Pb100 32%, Pb98 10%, Sn84 9% |
| 386 | 2.05 | 0.00 | 8.1 | Pb100 28%, Sn83 13%, Sn73 13% |

E_defect − E_perfect = −1817.3234 − (−1764.2597) = −53.064 eV.

With the second sampling of k the same atoms gave this.

```
   1 F= -.18171865E+04 E0= -.18171865E+04  d E =-.261054E-26
```

There the difference is −1817.1865 − (−1764.1724) = −53.014 eV. The error bar is √(0.050² + 0.015²), which is rounded to 0.05 eV.

Against the pure elements, with E_F = 0, E_f = −53.064 − (−55.900) = 2.84 ± 0.05 eV. It becomes 2.84 − (0.08) = 2.75 eV when fixed by the rival phases.

##### Its transition levels

Its lowest states cross where E_F = (1.30 − (0.28))/1 = 1.03 eV, from +2 to +1 and E_F = (2.84 − (1.30))/1 = 1.53 eV, from +1 to 0.

#### The Pb-on-Sn antisite, on site Sn1

##### Charge +2, started with one Pb oxidised by two

VASP printed this energy after each step of the relaxation, in eV, and then these last iterations.

```
   1 F= -.17817534E+04 E0= -.17817534E+04  d E =-.749932E-11
   1 F= -.17876298E+04 E0= -.17876298E+04  d E =-.178763E+04
   2 F= -.17929894E+04 E0= -.17929892E+04  d E =-.179299E+04
   3 F= -.17964358E+04 E0= -.17964358E+04  d E =-.179644E+04
   4 F= -.17981798E+04 E0= -.17981798E+04  d E =-.179818E+04
   5 F= -.17989994E+04 E0= -.17989994E+04  d E =-.179900E+04
   6 F= -.17994882E+04 E0= -.17994882E+04  d E =-.179949E+04
   7 F= -.17988059E+04 E0= -.17988059E+04  d E =-.179881E+04
   8 F= -.17999373E+04 E0= -.17999373E+04  d E =-.179994E+04
   9 F= -.18001057E+04 E0= -.18001057E+04  d E =-.180011E+04
  10 F= -.17998498E+04 E0= -.17998498E+04  d E =-.179985E+04
  11 F= -.18005221E+04 E0= -.18005221E+04  d E =-.180052E+04
  12 F= -.17999933E+04 E0= -.17999933E+04  d E =-.179999E+04
  13 F= -.18008047E+04 E0= -.18008047E+04  d E =-.180080E+04
  14 F= -.18007868E+04 E0= -.18007868E+04  d E =-.180079E+04
  15 F= -.17997806E+04 E0= -.17997806E+04  d E =-.179978E+04
  16 F= -.18010388E+04 E0= -.18010388E+04  d E =-.180104E+04
  17 F= -.17997961E+04 E0= -.17997961E+04  d E =-.179980E+04
  18 F= -.18011939E+04 E0= -.18011939E+04  d E =-.180119E+04
  19 F= -.18004857E+04 E0= -.18004857E+04  d E =-.180049E+04
  20 F= -.18013596E+04 E0= -.18013596E+04  d E =-.180136E+04
  21 F= -.18013984E+04 E0= -.18013984E+04  d E =-.180140E+04
  22 F= -.18011377E+04 E0= -.18011377E+04  d E =-.180114E+04
  23 F= -.18015267E+04 E0= -.18015267E+04  d E =-.180153E+04
  24 F= -.18011700E+04 E0= -.18011700E+04  d E =-.180117E+04
  25 F= -.18016164E+04 E0= -.18016164E+04  d E =-.180162E+04
  26 F= -.18017015E+04 E0= -.18017015E+04  d E =-.180170E+04
  27 F= -.18017053E+04 E0= -.18017053E+04  d E =-.180171E+04
  28 F= -.18015684E+04 E0= -.18015684E+04  d E =-.180157E+04
  29 F= -.18018277E+04 E0= -.18018277E+04  d E =-.180183E+04
  30 F= -.18013326E+04 E0= -.18013326E+04  d E =-.180133E+04
  31 F= -.18019085E+04 E0= -.18019085E+04  d E =-.180191E+04
  32 F= -.18019894E+04 E0= -.18019894E+04  d E =-.180199E+04
  33 F= -.18017630E+04 E0= -.18017630E+04  d E =-.180176E+04
  34 F= -.18020273E+04 E0= -.18020273E+04  d E =-.180203E+04
  35 F= -.18017967E+04 E0= -.18017967E+04  d E =-.180180E+04
  36 F= -.18020097E+04 E0= -.18020097E+04  d E =-.180201E+04
  37 F= -.18019798E+04 E0= -.18019798E+04  d E =-.180198E+04
  38 F= -.18018285E+04 E0= -.18018285E+04  d E =-.180183E+04
  39 F= -.18020842E+04 E0= -.18020842E+04  d E =-.180208E+04
  40 F= -.18021567E+04 E0= -.18021567E+04  d E =-.180216E+04
  41 F= -.18021674E+04 E0= -.18021674E+04  d E =-.180217E+04
  42 F= -.18020671E+04 E0= -.18020671E+04  d E =-.180207E+04
  43 F= -.18021917E+04 E0= -.18021917E+04  d E =-.180219E+04
  44 F= -.18020802E+04 E0= -.18020802E+04  d E =-.180208E+04
  45 F= -.18022143E+04 E0= -.18022143E+04  d E =-.180221E+04
  46 F= -.18021922E+04 E0= -.18021922E+04  d E =-.180219E+04
  47 F= -.18022358E+04 E0= -.18022358E+04  d E =-.180224E+04
  48 F= -.18022453E+04 E0= -.18022453E+04  d E =-.180225E+04
  49 F= -.18021938E+04 E0= -.18021938E+04  d E =-.180219E+04
  50 F= -.18022656E+04 E0= -.18022656E+04  d E =-.180227E+04
  51 F= -.18022397E+04 E0= -.18022397E+04  d E =-.180224E+04
  52 F= -.18022797E+04 E0= -.18022797E+04  d E =-.180228E+04
  53 F= -.18022811E+04 E0= -.18022811E+04  d E =-.180228E+04
  54 F= -.18022537E+04 E0= -.18022537E+04  d E =-.180225E+04
  55 F= -.18022899E+04 E0= -.18022899E+04  d E =-.180229E+04
  56 F= -.18022373E+04 E0= -.18022373E+04  d E =-.180224E+04
  57 F= -.18022861E+04 E0= -.18022861E+04  d E =-.180229E+04
  58 F= -.18022614E+04 E0= -.18022614E+04  d E =-.180226E+04
  59 F= -.18022878E+04 E0= -.18022878E+04  d E =-.180229E+04
   1 F= -.18022878E+04 E0= -.18022878E+04  d E =-.102816E-20

       N       E                     dE             d eps       ncg     rms          rms(c)
DAV:   1    -0.180228779521E+04   -0.18023E+04   -0.35410E-04   488   0.789E-02    0.227E-02
DAV:   2    -0.180228778423E+04    0.10977E-04   -0.14404E-04   416   0.472E-02    0.186E-02
DAV:   3    -0.180228777286E+04    0.11374E-04   -0.12575E-04   424   0.424E-02    0.589E-03
DAV:   4    -0.180228777654E+04   -0.36791E-05   -0.59774E-05   416   0.260E-02
   1 F= -.18022878E+04 E0= -.18022878E+04  d E =-.102816E-20

  free  energy   TOTEN  =     -1802.28777654 eV
  energy  without entropy=    -1802.28777654  energy(sigma->0) =    -1802.28777654
```

It started from the atoms of charge 0, with that cation's neighbours drawn in. In 61 steps F fell by 20.53 eV, E0 ended at −1802.2878 eV, and the largest force ended at 0.280 eV/Å. The relaxation hadn't ended, with about 0.14 eV still to gain, so the energy is an upper bound. Its electrons are even in number, and this run had no unpaired spins. The relaxation and the second sampling of k took 100 min of wall time on 16 CPU cores.

Its atoms are B 1 to 18, O 19 to 72, Sn 73 to 83 and Pb 84 to 99. These are the relaxed atoms nearest to the defect, and any others that moved far.

| Atom | From the defect (Å) | Offset x, y, z (Å) | Moved (Å) |
|---|---|---|---|
| Pb94 (the defect's) | 0.00 | 0.00 0.00 0.00 | 0.20 |
| O56 | 2.22 | 0.71 −1.55 −1.42 | 0.15 |
| O59 | 2.23 | 1.31 −0.98 1.51 | 0.05 |
| O60 | 2.28 | −1.69 −1.41 0.62 | 0.23 |
| B14 | 3.18 | 0.11 −1.78 −2.63 | 0.12 |
| B18 | 3.24 | −2.54 −1.12 1.67 | 0.17 |
| B6 | 3.33 | 2.66 −1.06 1.70 | 0.08 |
| O65 | 3.53 | −1.27 −1.88 −2.71 | 0.16 |
| O70 | 3.56 | −0.89 2.60 −2.27 | 0.56 |
| Sn83 | 3.60 | 2.57 1.95 −1.60 | 0.25 |
| Sn82 | 3.65 | −0.15 2.74 2.41 | 0.18 |
| Sn80 | 3.69 | −2.72 1.91 −1.60 | 0.29 |
| O24 | 3.75 | 3.53 −1.14 0.60 | 0.22 |
| O68 | 3.81 | −2.08 −1.19 2.96 | 0.13 |
| B13 | 4.15 | −0.03 2.45 −3.35 | 0.30 |
| O69 | 4.23 | 1.34 2.49 −3.15 | 0.42 |
| O63 | 4.35 | −1.26 4.00 1.15 | 0.33 |
| O49 | 4.71 | −2.95 3.64 −0.49 | 0.36 |
| O51 | 5.61 | −3.82 2.57 −3.21 | 0.33 |
| O52 | 5.99 | 1.69 −5.24 −2.36 | 0.32 |
| Sn76 | 6.44 | 0.10 −6.25 −1.55 | 0.35 |
| O62 | 6.51 | −1.83 −2.45 −5.74 | 0.33 |
| O33 | 6.91 | −1.09 −6.03 −3.18 | 0.88 |
| O19 | 7.10 | 4.65 2.54 −4.72 | 0.30 |

VASP's levels round the last filled one were these, in eV.

```
 k-point     1 :       0.2300   -0.2300   -0.2080
  band No.  band energies     occupation
    372       2.4987      2.00000
    373       2.5676      2.00000
    374       2.6731      2.00000
    375       2.7521      2.00000
    376       2.8576      2.00000
    377       2.9295      2.00000
    378       3.4993      0.00000
    379       5.6066      0.00000
    380       5.8132      0.00000
    381       6.1098      0.00000
    382       6.4023      0.00000
    383       6.5055      0.00000
```

The mean potential at the atoms differs from the perfect cell's so that +0.027 eV is added to each, and the perfect cell's highest filled level, 3.310 eV, is taken away. The shares are from VASP's projections on the atoms.

| Band | Level (eV) | Filling | Atoms spanned | Largest shares |
|---|---|---|---|---|
| 377 | −0.35 | 1.00 | 30.3 | Sn75 9%, Sn73 8%, Sn77 7% |
| 378 | 0.22 | 0.00 | 19.8 | Sn76 12%, Sn77 11%, Sn73 10% |

The orbital that holds the hole, or part of it, spans 19.8 atoms and lies near the valence band's edge, so the hole has gone to the band. From this start the defect doesn't localise that carrier, so this isn't counted as a charge state of its own. The carrier is taken as free, which leaves out any weaker binding.

##### Charge 0

VASP printed this energy after each step of the relaxation, in eV, and then these last iterations.

```
   1 F= -.17953701E+04 E0= -.17953701E+04  d E =-.675576E-25
   1 F= -.17946895E+04 E0= -.17946895E+04  d E =-.179469E+04
   2 F= -.17951273E+04 E0= -.17951273E+04  d E =-.179513E+04
   3 F= -.17954414E+04 E0= -.17954414E+04  d E =-.179544E+04
   4 F= -.17953759E+04 E0= -.17953759E+04  d E =-.179538E+04
   5 F= -.17954788E+04 E0= -.17954788E+04  d E =-.179548E+04
   6 F= -.17953281E+04 E0= -.17953281E+04  d E =-.179533E+04
   7 F= -.17954986E+04 E0= -.17954986E+04  d E =-.179550E+04
   8 F= -.17953670E+04 E0= -.17953670E+04  d E =-.179537E+04
   9 F= -.17955011E+04 E0= -.17955011E+04  d E =-.179550E+04
  10 F= -.17954809E+04 E0= -.17954809E+04  d E =-.179548E+04
  11 F= -.17955022E+04 E0= -.17955022E+04  d E =-.179550E+04
  12 F= -.17954756E+04 E0= -.17954756E+04  d E =-.179548E+04
  13 F= -.17955084E+04 E0= -.17955084E+04  d E =-.179551E+04
  14 F= -.17954696E+04 E0= -.17954696E+04  d E =-.179547E+04
  15 F= -.17955027E+04 E0= -.17955027E+04  d E =-.179550E+04
  16 F= -.17954862E+04 E0= -.17954862E+04  d E =-.179549E+04
  17 F= -.17954594E+04 E0= -.17954594E+04  d E =-.179546E+04
  18 F= -.17955094E+04 E0= -.17955094E+04  d E =-.179551E+04
  19 F= -.17954546E+04 E0= -.17954546E+04  d E =-.179545E+04
  20 F= -.17955030E+04 E0= -.17955030E+04  d E =-.179550E+04
   1 F= -.17955030E+04 E0= -.17955030E+04  d E =-.157932E-25

       N       E                     dE             d eps       ncg     rms          rms(c)
DAV:   1    -0.179550298838E+04   -0.17955E+04   -0.14862E-04   440   0.107E-01    0.102E-02
DAV:   2    -0.179550299851E+04   -0.10126E-04   -0.15589E-04   416   0.465E-02    0.125E-02
DAV:   3    -0.179550300204E+04   -0.35358E-05   -0.41497E-05   416   0.196E-02    0.139E-02
DAV:   4    -0.179550300667E+04   -0.46221E-05   -0.18230E-05   416   0.147E-02
   1 F= -.17955030E+04 E0= -.17955030E+04  d E =-.157932E-25

  free  energy   TOTEN  =     -1795.50300667 eV
  energy  without entropy=    -1795.50300667  energy(sigma->0) =    -1795.50300667
```

At this charge every ion could keep its nominal one. It started from PET-MAD's structure, slightly shaken. In 22 steps F fell by 0.13 eV, E0 ended at −1795.5030 eV, and the largest force ended at 0.282 eV/Å. Its electrons are even in number, and this run had no unpaired spins. The relaxation and the second sampling of k took 59 min of wall time on 16 CPU cores.

Its atoms are B 1 to 18, O 19 to 72, Sn 73 to 83 and Pb 84 to 99. These are the relaxed atoms nearest to the defect, and any others that moved far.

| Atom | From the defect (Å) | Offset x, y, z (Å) | Moved (Å) |
|---|---|---|---|
| Pb94 (the defect's) | 0.00 | 0.00 0.00 0.00 | 0.09 |
| O59 | 2.22 | 1.30 −0.80 1.60 | 0.13 |
| O56 | 2.23 | 0.66 −1.63 −1.37 | 0.10 |
| O60 | 2.24 | −1.59 −1.39 0.74 | 0.12 |
| B14 | 3.08 | −0.01 −1.69 −2.57 | 0.04 |
| B18 | 3.24 | −2.48 −1.11 1.75 | 0.07 |
| B6 | 3.34 | 2.65 −1.01 1.76 | 0.05 |
| O65 | 3.35 | −1.39 −1.65 −2.56 | 0.07 |
| Sn83 | 3.67 | 2.44 2.04 −1.84 | 0.03 |
| Sn82 | 3.67 | −0.17 2.69 2.49 | 0.02 |
| O24 | 3.78 | 3.50 −1.23 0.70 | 0.02 |
| Sn80 | 3.79 | −2.63 2.03 −1.83 | 0.03 |
| O68 | 3.84 | −2.04 −1.10 3.06 | 0.04 |
| O67 | 3.86 | 1.89 3.35 −0.32 | 0.09 |

VASP's levels round the last filled one were these, in eV.

```
 k-point     1 :       0.2300   -0.2300   -0.2080
  band No.  band energies     occupation
    373       2.5661      2.00000
    374       2.7057      2.00000
    375       2.7136      2.00000
    376       2.8262      2.00000
    377       2.8823      2.00000
    378       3.2547      2.00000
    379       5.5587      0.00000
    380       5.7223      0.00000
    381       6.0624      0.00000
    382       6.4518      0.00000
    383       6.4859      0.00000
    384       6.5271      0.00000
```

The mean potential at the atoms differs from the perfect cell's so that −0.019 eV is added to each, and the perfect cell's highest filled level, 3.310 eV, is taken away. The shares are from VASP's projections on the atoms.

| Band | Level (eV) | Filling | Atoms spanned | Largest shares |
|---|---|---|---|---|
| 378 | −0.07 | 1.00 | 39.3 | Sn73 8%, Sn77 6%, Sn76 6% |
| 379 | 2.23 | 0.00 | 46.1 | Pb94 4%, Pb92 4%, Pb96 4% |

E_defect − E_perfect = −1795.5030 − (−1764.2597) = −31.243 eV.

With the second sampling of k the same atoms gave this.

```
   1 F= -.17954149E+04 E0= -.17954149E+04  d E =-.289236E-17
```

There the difference is −1795.4149 − (−1764.1724) = −31.243 eV. The error bar is √(0.001² + 0.012²), which is rounded to 0.01 eV.

Against the pure elements, with E_F = 0, E_f = −31.243 + (−24.338) − (−55.900) = 0.32 ± 0.01 eV. It becomes 0.32 + (0.08) − (0.08) = 0.32 eV when fixed by the rival phases.

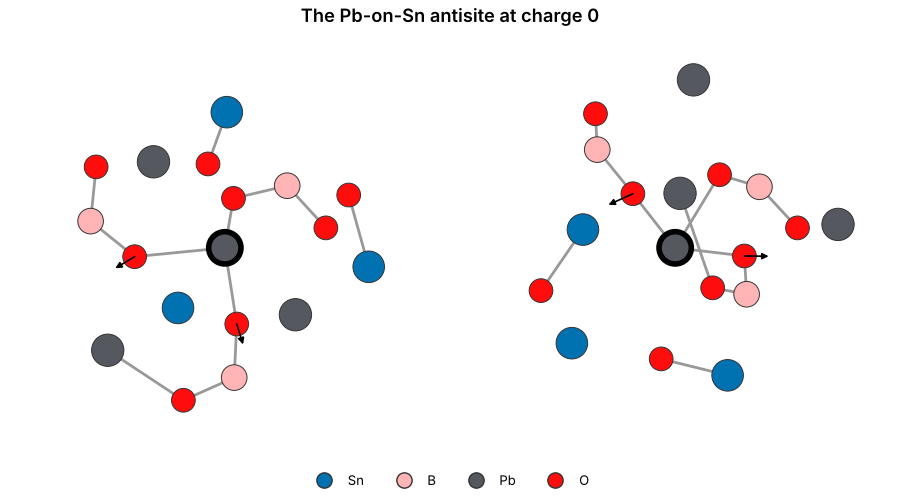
The relaxed atoms within 4.1 Å of the Pb-on-Sn antisite at charge 0, in two views. The defect's own atom has a thick black ring. An arrow starts at an atom's new place and shows the move that brought it there, 6 times enlarged, where that is over 0.1 Å.

##### Charge −1

VASP printed this energy after each step of the relaxation, in eV, and then these last iterations.

```
   1 F= -.17896616E+04 E0= -.17896615E+04  d E =-.266143E-03  mag=     0.9939
   1 F= -.17893224E+04 E0= -.17893223E+04  d E =-.178932E+04  mag=     0.9971
   2 F= -.17897459E+04 E0= -.17897458E+04  d E =-.178975E+04  mag=     0.9932
   3 F= -.17888685E+04 E0= -.17888684E+04  d E =-.178887E+04  mag=     0.9972
   4 F= -.17898872E+04 E0= -.17898871E+04  d E =-.178989E+04  mag=     0.9938
   5 F= -.17894809E+04 E0= -.17894808E+04  d E =-.178948E+04  mag=     0.9952
   6 F= -.17899145E+04 E0= -.17899144E+04  d E =-.178991E+04  mag=     0.9946
   7 F= -.17896496E+04 E0= -.17896495E+04  d E =-.178965E+04  mag=     0.9952
   8 F= -.17899874E+04 E0= -.17899873E+04  d E =-.178999E+04  mag=     0.9942
   9 F= -.17899090E+04 E0= -.17899089E+04  d E =-.178991E+04  mag=     0.9942
  10 F= -.17900049E+04 E0= -.17900048E+04  d E =-.179000E+04  mag=     0.9939
  11 F= -.17899050E+04 E0= -.17899049E+04  d E =-.178991E+04  mag=     0.9945
  12 F= -.17900321E+04 E0= -.17900320E+04  d E =-.179003E+04  mag=     0.9943
  13 F= -.17899629E+04 E0= -.17899628E+04  d E =-.178996E+04  mag=     0.9944
  14 F= -.17900372E+04 E0= -.17900371E+04  d E =-.179004E+04  mag=     0.9942
  15 F= -.17899927E+04 E0= -.17899926E+04  d E =-.178999E+04  mag=     0.9942
  16 F= -.17900352E+04 E0= -.17900350E+04  d E =-.179004E+04  mag=     0.9945
  17 F= -.17900083E+04 E0= -.17900082E+04  d E =-.179001E+04  mag=     0.9952
  18 F= -.17900372E+04 E0= -.17900371E+04  d E =-.179004E+04  mag=     0.9943
  19 F= -.17900107E+04 E0= -.17900106E+04  d E =-.179001E+04  mag=     0.9947
   1 F= -.17900372E+04 E0= -.17900371E+04  d E =-.246947E-03  mag=     0.9943

       N       E                     dE             d eps       ncg     rms          rms(c)
...
DAV:   7    -0.179003852049E+04    0.37718E-02   -0.25983E-02  2168   0.510E-01    0.289E-01
DAV:   8    -0.179003725535E+04    0.12651E-02   -0.27226E-02  2392   0.555E-01    0.159E-01
DAV:   9    -0.179003782893E+04   -0.57358E-03   -0.85845E-03  1640   0.210E-01    0.204E-01
DAV:  10    -0.179003730673E+04    0.52220E-03   -0.28001E-03  1624   0.120E-01    0.987E-02
DAV:  11    -0.179003722080E+04    0.85922E-04   -0.20722E-03  1600   0.111E-01    0.348E-02
DAV:  12    -0.179003718356E+04    0.37243E-04   -0.36517E-04   912   0.883E-02
   1 F= -.17900372E+04 E0= -.17900371E+04  d E =-.246947E-03  mag=     0.9943

  free  energy   TOTEN  =     -1790.03718356 eV
  energy  without entropy=    -1790.03693661  energy(sigma->0) =    -1790.03706009
```

It started from the perfect crystal's positions, with the bonds round one or two ions bent to hold the extra charge, slightly shaken. In 21 steps F fell by 0.38 eV, E0 ended at −1790.0371 eV, and the largest force ended at 0.227 eV/Å. The cell's moment is 0.99 μB. The relaxation and the second sampling of k took 80 min of wall time on 16 CPU cores.

Its atoms are B 1 to 18, O 19 to 72, Sn 73 to 83 and Pb 84 to 99. These are the relaxed atoms nearest to the defect, and any others that moved far or hold much spin, with the moments that VASP found in their spheres.

| Atom | From the defect (Å) | Offset x, y, z (Å) | Moved (Å) | Moment (μB) |
|---|---|---|---|---|
| Pb94 (the defect's) | 0.00 | 0.00 0.00 0.00 | 0.13 | 0.01 |
| O59 | 2.22 | 1.27 −0.89 1.58 | 0.10 | 0.00 |
| O56 | 2.22 | 0.64 −1.62 −1.37 | 0.06 | 0.00 |
| O60 | 2.25 | −1.61 −1.40 0.71 | 0.11 | 0.00 |
| B14 | 3.10 | −0.01 −1.72 −2.58 | 0.04 | 0.00 |
| B18 | 3.24 | −2.50 −1.14 1.73 | 0.07 | 0.00 |
| B6 | 3.32 | 2.62 −1.04 1.75 | 0.05 | 0.00 |
| O65 | 3.41 | −1.39 −1.72 −2.59 | 0.04 | 0.00 |
| Sn83 | 3.64 | 2.47 1.98 −1.81 | 0.03 | 0.01 |
| Sn82 | 3.65 | −0.14 2.63 2.52 | 0.05 | 0.01 |
| Sn80 | 3.74 | −2.62 1.97 −1.81 | 0.03 | 0.01 |
| O24 | 3.75 | 3.47 −1.24 0.68 | 0.06 | 0.00 |
| O68 | 3.81 | −2.04 −1.08 3.03 | 0.06 | 0.00 |
| O67 | 3.89 | 1.90 3.37 −0.36 | 0.02 | 0.00 |

VASP's levels round the last filled one were these, in eV.

```
 spin component 1
 k-point     1 :       0.2300   -0.2300   -0.2080
  band No.  band energies     occupation
    374       2.6605      1.00000
    375       2.7007      1.00000
    376       2.8048      1.00000
    377       2.8385      1.00000
    378       3.2550      1.00000
    379       5.3758      0.99715
    380       5.6118      0.00000
    381       5.8835      0.00000
    382       6.3658      0.00000
    383       6.3844      0.00000
    384       6.4257      0.00000
    385       6.4706      0.00000
 spin component 2
 k-point     1 :       0.2300   -0.2300   -0.2080
  band No.  band energies     occupation
    373       2.5356      1.00000
    374       2.6807      1.00000
    375       2.7165      1.00000
    376       2.8225      1.00000
    377       2.8603      1.00000
    378       3.2674      1.00000
    379       5.4540      0.00285
    380       5.6757      0.00000
    381       5.9605      0.00000
    382       6.4396      0.00000
    383       6.4459      0.00000
    384       6.4914      0.00000
```

The mean potential at the atoms differs from the perfect cell's so that −0.019 eV is added to each, and the perfect cell's highest filled level, 3.310 eV, is taken away. The shares are from VASP's projections on the atoms.

| Spin | Band | Level (eV) | Filling | Atoms spanned | Largest shares |
|---|---|---|---|---|---|
| up | 379 | 2.05 | 1.00 | 46 | Pb94 4%, Pb92 4%, Pb87 4% |
| up | 380 | 2.28 | 0.00 | 47 | Pb94 4%, Pb92 4%, Sn82 4% |
| down | 378 | −0.06 | 1.00 | 40 | Sn77 7%, Sn73 7%, Sn76 6% |
| down | 379 | 2.12 | 0.00 | 45.7 | Pb94 4%, Pb92 4%, Pb87 4% |

The orbital that holds the electron, or part of it, spans 46 atoms and lies near the conduction band's edge, so the electron has gone to the band. From this start the defect doesn't localise that carrier, so this isn't counted as a charge state of its own. The carrier is taken as free, which leaves out any weaker binding.

##### Its transition levels

Only charge 0 counts as a state of its own, so no level is found.

#### The Pb-on-B antisite, on site B6

##### Charge +1, from the atoms of charge 0

VASP printed this energy after each step of the relaxation, in eV, and then these last iterations.

```
   1 F= -.18114682E+04 E0= -.18114682E+04  d E =-.154190E-15
   1 F= -.18079574E+04 E0= -.18079574E+04  d E =-.180796E+04
   2 F= -.18113891E+04 E0= -.18113891E+04  d E =-.181139E+04
   3 F= -.18115294E+04 E0= -.18115294E+04  d E =-.181153E+04
   4 F= -.18115515E+04 E0= -.18115515E+04  d E =-.181155E+04
   5 F= -.18113585E+04 E0= -.18113585E+04  d E =-.181136E+04
   6 F= -.18115715E+04 E0= -.18115715E+04  d E =-.181157E+04
   7 F= -.18114441E+04 E0= -.18114441E+04  d E =-.181144E+04
   8 F= -.18115864E+04 E0= -.18115864E+04  d E =-.181159E+04
   9 F= -.18114739E+04 E0= -.18114739E+04  d E =-.181147E+04
  10 F= -.18116127E+04 E0= -.18116127E+04  d E =-.181161E+04
  11 F= -.18115639E+04 E0= -.18115639E+04  d E =-.181156E+04
  12 F= -.18116265E+04 E0= -.18116265E+04  d E =-.181163E+04
  13 F= -.18116023E+04 E0= -.18116023E+04  d E =-.181160E+04
  14 F= -.18116362E+04 E0= -.18116362E+04  d E =-.181164E+04
  15 F= -.18116069E+04 E0= -.18116069E+04  d E =-.181161E+04
  16 F= -.18116424E+04 E0= -.18116424E+04  d E =-.181164E+04
  17 F= -.18116274E+04 E0= -.18116274E+04  d E =-.181163E+04
  18 F= -.18116306E+04 E0= -.18116306E+04  d E =-.181163E+04
  19 F= -.18115518E+04 E0= -.18115518E+04  d E =-.181155E+04
  20 F= -.18116413E+04 E0= -.18116413E+04  d E =-.181164E+04
  21 F= -.18115965E+04 E0= -.18115965E+04  d E =-.181160E+04
  22 F= -.18116477E+04 E0= -.18116477E+04  d E =-.181165E+04
  23 F= -.18116218E+04 E0= -.18116218E+04  d E =-.181162E+04
   1 F= -.18116477E+04 E0= -.18116477E+04  d E =-.113942E-12

       N       E                     dE             d eps       ncg     rms          rms(c)
...
DAV:   7    -0.181164911608E+04    0.23294E-02   -0.36165E-02  1296   0.536E-01    0.339E-01
DAV:   8    -0.181164761533E+04    0.15007E-02   -0.24963E-02  1256   0.535E-01    0.166E-01
DAV:   9    -0.181164823605E+04   -0.62073E-03   -0.99588E-03   856   0.221E-01    0.187E-01
DAV:  10    -0.181164776627E+04    0.46978E-03   -0.26619E-03   816   0.119E-01    0.998E-02
DAV:  11    -0.181164773739E+04    0.28885E-04   -0.30788E-03   776   0.138E-01    0.630E-02
DAV:  12    -0.181164773342E+04    0.39641E-05   -0.51308E-04   552   0.746E-02
   1 F= -.18116477E+04 E0= -.18116477E+04  d E =-.113942E-12

  free  energy   TOTEN  =     -1811.64773342 eV
  energy  without entropy=    -1811.64773342  energy(sigma->0) =    -1811.64773342
```

It has 2 holes more than the nominal charges would give. It started from an earlier relaxed structure of charge 0, whose atoms had ended in other places. In 25 steps F fell by 0.18 eV, E0 ended at −1811.6477 eV, and the largest force ended at 0.249 eV/Å. Its electrons are even in number, and this run had no unpaired spins. The relaxation and the second sampling of k took 66 min of wall time on 16 CPU cores.

Its atoms are B 1 to 17, O 18 to 71, Sn 72 to 83 and Pb 84 to 99. These are the relaxed atoms nearest to the defect, and any others that moved far.

| Atom | From the defect (Å) | Offset x, y, z (Å) | Moved (Å) |
|---|---|---|---|
| Pb94 (the defect's) | 0.00 | 0.00 0.00 0.00 | 1.47 |
| O67 | 2.19 | 0.30 −1.33 1.72 | 0.43 |
| O40 | 2.19 | −1.69 −1.33 −0.43 | 0.56 |
| O59 | 2.22 | 1.32 −1.41 −1.11 | 0.43 |
| Pb92 | 3.22 | −0.03 0.28 3.21 | 0.53 |
| Sn80 | 3.41 | 2.92 −0.32 −1.73 | 0.37 |
| Sn76 | 3.43 | −2.89 −0.44 −1.78 | 0.48 |
| B11 | 3.51 | −0.07 3.43 −0.72 | 0.20 |
| Sn82 | 3.61 | 2.50 2.46 0.84 | 0.21 |
| Sn79 | 3.61 | −0.12 1.57 −3.25 | 0.23 |
| Pb89 | 3.72 | −2.26 −2.47 1.61 | 0.31 |
| O45 | 3.72 | −1.04 3.57 0.25 | 0.24 |
| Pb95 | 3.77 | 2.31 −2.49 1.64 | 0.39 |
| Sn78 | 3.79 | −2.74 2.49 0.77 | 0.25 |
| Pb86 | 3.79 | 0.08 −2.99 −2.33 | 0.52 |
| O53 | 3.81 | −2.13 −0.51 3.12 | 0.56 |
| O37 | 4.03 | −1.91 −1.61 −3.16 | 0.41 |
| O41 | 4.88 | −4.42 −1.72 −1.19 | 0.47 |
| O70 | 4.89 | 1.10 −0.98 4.66 | 0.53 |
| O69 | 4.92 | 1.65 2.37 −3.98 | 0.50 |
| O55 | 4.93 | 3.42 −1.79 −3.07 | 0.30 |
| O44 | 5.33 | −3.86 3.63 −0.60 | 0.33 |
| O63 | 5.50 | 4.10 3.66 0.31 | 0.32 |
| O30 | 5.57 | 2.03 −4.73 −2.13 | 0.35 |

These pairs are much closer than any of their kind in the perfect crystal: Pb–Pb at 3.22 Å.

VASP's levels round the last filled one were these, in eV.

```
 k-point     1 :       0.2300   -0.2300   -0.2080
  band No.  band energies     occupation
    378       2.7345      2.00000
    379       2.8236      2.00000
    380       2.9607      2.00000
    381       3.0311      2.00000
    382       3.1087      2.00000
    383       3.2354      2.00000
    384       3.9045      0.00000
    385       5.8394      0.00000
    386       5.9771      0.00000
    387       6.1997      0.00000
    388       6.3744      0.00000
    389       6.3998      0.00000
```

The mean potential at the atoms differs from the perfect cell's so that −0.134 eV is added to each, and the perfect cell's highest filled level, 3.310 eV, is taken away. The shares are from VASP's projections on the atoms.

| Band | Level (eV) | Filling | Atoms spanned | Largest shares |
|---|---|---|---|---|
| 383 | −0.21 | 1.00 | 22.6 | Sn76 12%, Sn80 9%, Sn75 7% |
| 384 | 0.46 | 0.00 | 17.9 | Sn72 12%, Sn83 11%, Sn75 9% |

VASP's potentials at the atoms were these, in eV.

```
       1 -30.6057       2 -30.4377       3 -30.4921       4 -30.2077       5 -30.6731
       6 -30.5053       7 -30.6231       8 -30.3676       9 -30.4268      10 -30.1469
      11 -30.6753      12 -30.5537      13 -30.5303      14 -30.4527      15 -30.4237
      16 -30.2938      17 -30.6578      18 -75.1078      19 -75.3048      20 -75.0401
      21 -75.0459      22 -75.2188      23 -75.2535      24 -74.9584      25 -74.6871
      26 -75.0671      27 -75.0968      28 -74.9116      29 -74.8530      30 -75.2455
      31 -74.8471      32 -75.1730      33 -74.9969      34 -74.8630      35 -74.6869
      36 -75.0290      37 -75.2098      38 -75.0875      39 -75.0519      40 -74.4059
      41 -75.1571      42 -74.7746      43 -74.7144      44 -75.1396      45 -75.0953
      46 -74.8760      47 -74.8196      48 -75.2366      49 -74.8149      50 -75.0807
      51 -75.1583      52 -74.8031      53 -74.7348      54 -74.8521      55 -75.2379
      56 -75.0232      57 -74.7632      58 -75.0744      59 -74.5864      60 -74.9268
      61 -74.7961      62 -75.1156      63 -75.0334      64 -74.9878      65 -74.7843
      66 -75.4164      67 -74.1139      68 -75.1175      69 -75.0383      70 -74.8651
      71 -74.8534      72-108.5848      73-107.9315      74-108.0318      75-108.4710
      76-108.0983      77-107.9410      78-107.9475      79-108.1425      80-108.1549
      81-107.8061      82-107.9638      83-108.5410      84 -98.5925      85 -98.9050
      86 -98.8348      87 -98.9421      88 -98.5422      89 -98.4796      90 -99.0020
      91 -99.0082      92 -98.7272      93 -98.5626      94 -98.6327      95 -98.5040
      96 -98.9807      97 -98.9074      98 -98.9522      99 -98.5127
```

The point-charge model gives +0.125 eV for the images. Beyond 5.51 Å the 54 far atoms' potentials differ from the model's by −0.068 V, with a scatter of 0.206 V. So E_corr = 0.125 − (+1)(−0.068) = +0.193 eV.

E_defect − E_perfect = −1811.6477 − (−1764.2597) = −47.388 eV.

With the second sampling of k the same atoms gave this.

```
   1 F= -.18113837E+04 E0= -.18113837E+04  d E =-.179057E-11
```

There the difference is −1811.3837 − (−1764.1724) = −47.211 eV. The error bar is √(0.177² + 0.206² + 0.006²), which is rounded to 0.27 eV.

Against the pure elements, with E_F = 0, E_f = −47.388 + (0.193) + (−7.321) − (−55.900) + (+1)(3.124) = 4.51 ± 0.27 eV. It becomes 4.51 + (−2.26) − (0.08) = 2.17 eV when fixed by the rival phases.

##### Charge +1, another start

VASP printed this energy after each step of the relaxation, in eV, and then these last iterations.

```
   1 F= -.17696852E+04 E0= -.17696852E+04  d E =-.355681E-38  mag=     0.0000
   1 F= -.17986099E+04 E0= -.17986099E+04  d E =-.179861E+04  mag=     0.0000
   2 F= -.18029843E+04 E0= -.18029843E+04  d E =-.180298E+04  mag=     0.0000
   3 F= -.18058758E+04 E0= -.18058758E+04  d E =-.180588E+04  mag=    -0.0000
   4 F= -.18080052E+04 E0= -.18080052E+04  d E =-.180801E+04  mag=    -0.0000
   5 F= -.18090888E+04 E0= -.18090888E+04  d E =-.180909E+04  mag=     0.0000
   6 F= -.18093761E+04 E0= -.18093761E+04  d E =-.180938E+04  mag=    -0.0000
   7 F= -.18095411E+04 E0= -.18095411E+04  d E =-.180954E+04  mag=    -0.0000
   8 F= -.18090591E+04 E0= -.18090591E+04  d E =-.180906E+04  mag=    -0.0000
   9 F= -.18098840E+04 E0= -.18098840E+04  d E =-.180988E+04  mag=    -0.0000
  10 F= -.18100697E+04 E0= -.18100697E+04  d E =-.181007E+04  mag=     0.0000
  11 F= -.18092694E+04 E0= -.18092694E+04  d E =-.180927E+04  mag=    -0.0000
  12 F= -.18101439E+04 E0= -.18101439E+04  d E =-.181014E+04  mag=     0.0000
  13 F= -.18091495E+04 E0= -.18091495E+04  d E =-.180915E+04  mag=    -0.0000
  14 F= -.18103098E+04 E0= -.18103098E+04  d E =-.181031E+04  mag=     0.0000
  15 F= -.18096487E+04 E0= -.18096487E+04  d E =-.180965E+04  mag=    -0.0000
  16 F= -.18103756E+04 E0= -.18103756E+04  d E =-.181038E+04  mag=    -0.0000
  17 F= -.18101815E+04 E0= -.18101815E+04  d E =-.181018E+04  mag=     0.0000
  18 F= -.18104352E+04 E0= -.18104352E+04  d E =-.181044E+04  mag=    -0.0000
  19 F= -.18102706E+04 E0= -.18102706E+04  d E =-.181027E+04  mag=    -0.0000
  20 F= -.18104697E+04 E0= -.18104697E+04  d E =-.181047E+04  mag=    -0.0000
  21 F= -.18104494E+04 E0= -.18104494E+04  d E =-.181045E+04  mag=     0.0000
  22 F= -.18104887E+04 E0= -.18104887E+04  d E =-.181049E+04  mag=     0.0000
  23 F= -.18104995E+04 E0= -.18104995E+04  d E =-.181050E+04  mag=    -0.0000
  24 F= -.18104517E+04 E0= -.18104517E+04  d E =-.181045E+04  mag=     0.0000
  25 F= -.18105102E+04 E0= -.18105102E+04  d E =-.181051E+04  mag=    -0.0000
  26 F= -.18104788E+04 E0= -.18104788E+04  d E =-.181048E+04  mag=     0.0000
  27 F= -.18105166E+04 E0= -.18105166E+04  d E =-.181052E+04  mag=    -0.0000
  28 F= -.18105054E+04 E0= -.18105054E+04  d E =-.181051E+04  mag=     0.0000
  29 F= -.18104994E+04 E0= -.18104994E+04  d E =-.181050E+04  mag=     0.0000
  30 F= -.18104489E+04 E0= -.18104489E+04  d E =-.181045E+04  mag=     0.0000
  31 F= -.18105037E+04 E0= -.18105037E+04  d E =-.181050E+04  mag=     0.0000
  32 F= -.18104662E+04 E0= -.18104662E+04  d E =-.181047E+04  mag=     0.0000
  33 F= -.18105237E+04 E0= -.18105237E+04  d E =-.181052E+04  mag=    -0.0000
  34 F= -.18105194E+04 E0= -.18105194E+04  d E =-.181052E+04  mag=     0.0000
  35 F= -.18104754E+04 E0= -.18104754E+04  d E =-.181048E+04  mag=     0.0000
  36 F= -.18105323E+04 E0= -.18105323E+04  d E =-.181053E+04  mag=     0.0000
  37 F= -.18104984E+04 E0= -.18104984E+04  d E =-.181050E+04  mag=    -0.0000
  38 F= -.18105319E+04 E0= -.18105319E+04  d E =-.181053E+04  mag=    -0.0000
  39 F= -.18105102E+04 E0= -.18105102E+04  d E =-.181051E+04  mag=    -0.0000
  40 F= -.18105327E+04 E0= -.18105327E+04  d E =-.181053E+04  mag=     0.0000
  41 F= -.18105123E+04 E0= -.18105123E+04  d E =-.181051E+04  mag=     0.0000
  42 F= -.18105383E+04 E0= -.18105383E+04  d E =-.181054E+04  mag=     0.0000
  43 F= -.18105065E+04 E0= -.18105065E+04  d E =-.181051E+04  mag=     0.0000
   1 F= -.18105383E+04 E0= -.18105383E+04  d E =-.160716E-13  mag=    -0.0000

       N       E                     dE             d eps       ncg     rms          rms(c)
...
DAV:   7    -0.181053932899E+04    0.22005E-02   -0.20867E-02  2192   0.434E-01    0.280E-01
DAV:   8    -0.181053809391E+04    0.12351E-02   -0.16053E-02  2112   0.442E-01    0.104E-01
DAV:   9    -0.181053867036E+04   -0.57646E-03   -0.66745E-03  1776   0.176E-01    0.155E-01
DAV:  10    -0.181053837384E+04    0.29653E-03   -0.10633E-03  1232   0.887E-02    0.964E-02
DAV:  11    -0.181053825749E+04    0.11635E-03   -0.20114E-03  1520   0.111E-01    0.328E-02
DAV:  12    -0.181053827125E+04   -0.13760E-04   -0.42981E-04  1008   0.541E-02
   1 F= -.18105383E+04 E0= -.18105383E+04  d E =-.160716E-13  mag=    -0.0000

  free  energy   TOTEN  =     -1810.53827125 eV
  energy  without entropy=    -1810.53827125  energy(sigma->0) =    -1810.53827125
```

It has 2 holes more than the nominal charges would give. It started from the perfect crystal's positions, with the bonds round one or two ions bent to hold the extra charge, slightly shaken. In 45 steps F fell by 40.85 eV, E0 ended at −1810.5383 eV, and the largest force ended at 0.396 eV/Å. The cell's moment is 0.00 μB. The relaxation and the second sampling of k took 165 min of wall time on 16 CPU cores.

Its atoms are B 1 to 17, O 18 to 71, Sn 72 to 83 and Pb 84 to 99. These are the relaxed atoms nearest to the defect, and any others that moved far or hold much spin, with the moments that VASP found in their spheres.

| Atom | From the defect (Å) | Offset x, y, z (Å) | Moved (Å) | Moment (μB) |
|---|---|---|---|---|
| Pb94 (the defect's) | 0.00 | 0.00 0.00 0.00 | 0.78 | 0.00 |
| O59 | 2.02 | 1.82 −0.39 −0.78 | 0.79 | 0.00 |
| O40 | 2.03 | −1.32 1.54 0.19 | 1.02 | 0.00 |
| O67 | 2.11 | 0.68 0.07 1.99 | 0.48 | 0.00 |
| O26 | 2.27 | −0.76 −2.13 −0.07 | 0.69 | 0.00 |
| O37 | 2.75 | −1.49 0.16 −2.30 | 0.37 | 0.00 |
| Pb89 | 3.31 | −2.26 −0.73 2.30 | 0.28 | 0.00 |
| Pb86 | 3.32 | 0.58 −1.82 −2.71 | 0.65 | 0.00 |
| B17 | 3.33 | −2.09 −2.55 −0.43 | 0.43 | 0.00 |
| Sn76 | 3.42 | −2.63 1.66 −1.41 | 0.57 | 0.00 |
| Sn80 | 3.46 | 2.90 1.36 −1.32 | 0.11 | 0.00 |
| Pb95 | 3.65 | 2.92 −0.81 2.03 | 0.04 | 0.00 |
| Pb92 | 3.66 | 0.37 2.04 3.02 | 0.18 | 0.00 |
| O27 | 3.68 | 2.07 −2.95 0.73 | 0.10 | 0.00 |
| B8 | 4.08 | −1.97 −0.20 −3.57 | 0.34 | 0.00 |
| O66 | 4.08 | −2.33 −2.87 −1.73 | 0.43 | 0.00 |
| O47 | 4.69 | −1.08 −0.67 −4.51 | 0.76 | 0.00 |
| O55 | 4.71 | 3.80 0.19 −2.78 | 0.41 | 0.00 |
| B14 | 5.02 | 3.09 0.02 −3.95 | 0.31 | 0.00 |
| O33 | 5.40 | −0.57 −3.85 −3.74 | 0.51 | 0.00 |
| Sn83 | 5.90 | −2.24 −4.65 −2.86 | 0.31 | 0.00 |
| O29 | 7.95 | −6.30 −0.49 −4.83 | 0.37 | 0.00 |

These pairs are much closer than any of their kind in the perfect crystal: Pb–Pb at 3.31 Å and Pb–Pb at 3.32 Å.

VASP's levels round the last filled one were these, in eV. The second spin's were the same.

```
 spin component 1
 k-point     1 :       0.2300   -0.2300   -0.2080
  band No.  band energies     occupation
    378       2.7303      1.00000
    379       2.8805      1.00000
    380       2.9510      1.00000
    381       3.0040      1.00000
    382       3.1417      1.00000
    383       3.5304      1.00000
    384       4.5224      0.00000
    385       5.7988      0.00000
    386       5.9268      0.00000
    387       6.2910      0.00000
    388       6.5501      0.00000
    389       6.5939      0.00000
```

The mean potential at the atoms differs from the perfect cell's so that −0.147 eV is added to each, and the perfect cell's highest filled level, 3.310 eV, is taken away. The shares are from VASP's projections on the atoms.

| Band | Level (eV) | Filling | Atoms spanned | Largest shares |
|---|---|---|---|---|
| 383 | 0.07 | 1.00 | 28.3 | Sn72 9%, Sn75 8%, Sn76 7% |
| 384 | 1.06 | 0.00 | 6.4 | Pb94 28%, O40 20%, O59 16% |

VASP's potentials at the atoms were these, in eV.

```
       1 -30.6347       2 -30.3649       3 -30.5783       4 -30.1593       5 -30.5938
       6 -30.3457       7 -30.4360       8 -30.4751       9 -30.4877      10 -30.2121
      11 -30.5203      12 -30.4731      13 -30.4038      14 -30.3338      15 -30.6391
      16 -30.2230      17 -30.9371      18 -75.0146      19 -75.1451      20 -75.0764
      21 -75.0618      22 -74.9286      23 -74.9276      24 -74.9760      25 -74.7332
      26 -75.9281      27 -75.1423      28 -74.8645      29 -74.8001      30 -75.1502
      31 -74.8206      32 -75.2421      33 -75.1138      34 -74.6905      35 -74.6808
      36 -74.9107      37 -75.1337      38 -75.1329      39 -75.0576      40 -75.2350
      41 -74.9986      42 -74.9076      43 -74.7597      44 -74.9237      45 -74.9956
      46 -74.8629      47 -74.9163      48 -75.0054      49 -74.9878      50 -74.8568
      51 -75.0306      52 -74.7485      53 -74.7791      54 -74.9456      55 -75.0116
      56 -75.1780      57 -75.4052      58 -74.8629      59 -75.1404      60 -74.9704
      61 -74.8724      62 -75.1085      63 -75.2126      64 -74.9770      65 -74.7833
      66 -75.1212      67 -74.5345      68 -74.9250      69 -74.9363      70 -74.7557
      71 -74.7223      72-107.8097      73-107.9600      74-108.1694      75-108.0168
      76-107.9530      77-107.9590      78-107.7845      79-107.8297      80-107.8165
      81-108.0770      82-107.9459      83-107.9261      84 -98.5839      85 -98.8814
      86 -98.9845      87 -98.9000      88 -98.5257      89 -98.8960      90 -99.0164
      91 -98.7303      92 -98.7743      93 -98.6660      94 -99.6676      95 -98.6358
      96 -99.1238      97 -98.8386      98 -98.8547      99 -98.4956
```

The point-charge model gives +0.125 eV for the images. Beyond 5.51 Å the 53 far atoms' potentials differ from the model's by −0.137 V, with a scatter of 0.104 V. So E_corr = 0.125 − (+1)(−0.137) = +0.262 eV.

E_defect − E_perfect = −1810.5383 − (−1764.2597) = −46.279 eV.

With the second sampling of k the same atoms gave this.

```
   1 F= -.18104566E+04 E0= -.18104566E+04  d E =-.500158E-11  mag=    -0.0000
```

There the difference is −1810.4566 − (−1764.1724) = −46.284 eV. The error bar is √(0.006² + 0.104² + 0.006²), which is rounded to 0.11 eV.

Against the pure elements, with E_F = 0, E_f = −46.279 + (0.262) + (−7.321) − (−55.900) + (+1)(3.124) = 5.69 ± 0.11 eV. It becomes 5.69 + (−2.26) − (0.08) = 3.35 eV when fixed by the rival phases. The first start shown for this charge has a formation energy lower by 1.178 eV, and that one counts.

##### Charge 0

VASP printed this energy after each step of the relaxation, in eV, and then these last iterations.

```
   1 F= -.18068578E+04 E0= -.18068578E+04  d E =-.584946E-05  mag=     1.0000
   1 F= -.18067219E+04 E0= -.18067219E+04  d E =-.180672E+04  mag=     1.0002
   2 F= -.18071459E+04 E0= -.18071459E+04  d E =-.180715E+04  mag=     1.0001
   3 F= -.18069042E+04 E0= -.18069042E+04  d E =-.180690E+04  mag=     1.0001
   4 F= -.18073858E+04 E0= -.18073858E+04  d E =-.180739E+04  mag=     1.0000
   5 F= -.18071897E+04 E0= -.18071897E+04  d E =-.180719E+04  mag=     1.0000
   6 F= -.18075160E+04 E0= -.18075160E+04  d E =-.180752E+04  mag=     1.0000
   7 F= -.18073921E+04 E0= -.18073921E+04  d E =-.180739E+04  mag=     1.0000
   8 F= -.18075903E+04 E0= -.18075903E+04  d E =-.180759E+04  mag=     1.0000
   9 F= -.18075971E+04 E0= -.18075971E+04  d E =-.180760E+04  mag=     1.0000
  10 F= -.18073459E+04 E0= -.18073459E+04  d E =-.180735E+04  mag=     1.0000
  11 F= -.18075910E+04 E0= -.18075910E+04  d E =-.180759E+04  mag=     1.0000
  12 F= -.18074549E+04 E0= -.18074549E+04  d E =-.180745E+04  mag=     1.0000
  13 F= -.18076430E+04 E0= -.18076430E+04  d E =-.180764E+04  mag=     1.0000
  14 F= -.18074749E+04 E0= -.18074749E+04  d E =-.180747E+04  mag=     1.0000
  15 F= -.18077007E+04 E0= -.18077007E+04  d E =-.180770E+04  mag=     1.0000
  16 F= -.18076903E+04 E0= -.18076903E+04  d E =-.180769E+04  mag=     1.0000
  17 F= -.18076074E+04 E0= -.18076074E+04  d E =-.180761E+04  mag=     1.0000
  18 F= -.18077435E+04 E0= -.18077435E+04  d E =-.180774E+04  mag=     1.0000
  19 F= -.18077103E+04 E0= -.18077103E+04  d E =-.180771E+04  mag=     1.0000
  20 F= -.18077735E+04 E0= -.18077735E+04  d E =-.180777E+04  mag=     1.0000
  21 F= -.18077906E+04 E0= -.18077906E+04  d E =-.180779E+04  mag=     1.0000
  22 F= -.18076962E+04 E0= -.18076962E+04  d E =-.180770E+04  mag=     1.0000
  23 F= -.18078005E+04 E0= -.18078005E+04  d E =-.180780E+04  mag=     1.0000
  24 F= -.18077492E+04 E0= -.18077492E+04  d E =-.180775E+04  mag=     1.0000
  25 F= -.18078150E+04 E0= -.18078150E+04  d E =-.180782E+04  mag=     1.0000
  26 F= -.18077754E+04 E0= -.18077754E+04  d E =-.180778E+04  mag=     1.0000
  27 F= -.18078314E+04 E0= -.18078314E+04  d E =-.180783E+04  mag=     1.0000
  28 F= -.18078012E+04 E0= -.18078012E+04  d E =-.180780E+04  mag=     1.0000
  29 F= -.18078404E+04 E0= -.18078404E+04  d E =-.180784E+04  mag=     1.0000
  30 F= -.18077943E+04 E0= -.18077943E+04  d E =-.180779E+04  mag=     1.0000
  31 F= -.18078481E+04 E0= -.18078481E+04  d E =-.180785E+04  mag=     1.0000
  32 F= -.18078113E+04 E0= -.18078113E+04  d E =-.180781E+04  mag=     1.0000
  33 F= -.18078539E+04 E0= -.18078539E+04  d E =-.180785E+04  mag=     1.0000
  34 F= -.18078405E+04 E0= -.18078405E+04  d E =-.180784E+04  mag=     1.0000
  35 F= -.18078427E+04 E0= -.18078427E+04  d E =-.180784E+04  mag=     1.0000
  36 F= -.18077917E+04 E0= -.18077917E+04  d E =-.180779E+04  mag=     1.0000
  37 F= -.18078526E+04 E0= -.18078526E+04  d E =-.180785E+04  mag=     1.0000
  38 F= -.18077940E+04 E0= -.18077940E+04  d E =-.180779E+04  mag=     1.0000
   1 F= -.18078526E+04 E0= -.18078526E+04  d E =-.372893E-13  mag=     1.0000

       N       E                     dE             d eps       ncg     rms          rms(c)
...
DAV:   7    -0.180785441254E+04    0.25136E-02   -0.37551E-02  2304   0.562E-01    0.365E-01
DAV:   8    -0.180785241057E+04    0.20020E-02   -0.25330E-02  2296   0.521E-01    0.129E-01
DAV:   9    -0.180785324190E+04   -0.83132E-03   -0.10305E-02  1816   0.227E-01    0.183E-01
DAV:  10    -0.180785274891E+04    0.49299E-03   -0.21673E-03  1728   0.117E-01    0.101E-01
DAV:  11    -0.180785268797E+04    0.60933E-04   -0.32273E-03  1416   0.134E-01    0.599E-02
DAV:  12    -0.180785262039E+04    0.67583E-04   -0.52291E-04  1000   0.866E-02
   1 F= -.18078526E+04 E0= -.18078526E+04  d E =-.372893E-13  mag=     1.0000

  free  energy   TOTEN  =     -1807.85262039 eV
  energy  without entropy=    -1807.85262039  energy(sigma->0) =    -1807.85262039
```

It has 1 hole more than the nominal charges would give. It started from PET-MAD's structure, with the bonds round one or two ions bent to hold the extra charge, slightly shaken. In 40 steps F fell by 0.99 eV, E0 ended at −1807.8526 eV, and the largest force ended at 0.284 eV/Å. The cell's moment is 1.00 μB. The relaxation and the second sampling of k took 144 min of wall time on 16 CPU cores.

Its atoms are B 1 to 17, O 18 to 71, Sn 72 to 83 and Pb 84 to 99. These are the relaxed atoms nearest to the defect, and any others that moved far or hold much spin, with the moments that VASP found in their spheres.

| Atom | From the defect (Å) | Offset x, y, z (Å) | Moved (Å) | Moment (μB) |
|---|---|---|---|---|
| Pb94 (the defect's) | 0.00 | 0.00 0.00 0.00 | 1.35 | 0.00 |
| O40 | 2.18 | −1.68 −1.34 −0.37 | 0.53 | 0.02 |
| O59 | 2.20 | 1.30 −1.45 −1.02 | 0.36 | 0.04 |
| O67 | 2.20 | 0.29 −1.26 1.78 | 0.40 | 0.00 |
| Pb92 | 3.24 | −0.01 0.41 3.21 | 0.49 | 0.00 |
| Sn80 | 3.32 | 2.83 −0.28 −1.70 | 0.33 | 0.06 |
| Sn76 | 3.33 | −2.86 −0.34 −1.68 | 0.38 | 0.04 |
| B11 | 3.54 | −0.11 3.48 −0.64 | 0.13 | 0.00 |
| Sn79 | 3.67 | −0.12 1.67 −3.27 | 0.18 | 0.02 |
| Sn82 | 3.68 | 2.46 2.58 0.94 | 0.20 | 0.01 |
| Pb89 | 3.71 | −2.29 −2.38 1.69 | 0.30 | 0.00 |
| Pb95 | 3.75 | 2.32 −2.41 1.69 | 0.32 | 0.00 |
| Pb86 | 3.76 | 0.02 −3.01 −2.25 | 0.40 | 0.01 |
| O45 | 3.80 | −1.08 3.63 0.32 | 0.17 | 0.00 |
| O53 | 3.85 | −2.11 −0.37 3.20 | 0.52 | 0.00 |
| O37 | 3.98 | −1.97 −1.56 −3.08 | 0.33 | 0.01 |
| O41 | 4.85 | −4.44 −1.58 −1.13 | 0.44 | 0.00 |
| O70 | 4.90 | 1.04 −0.84 4.71 | 0.52 | 0.00 |
| O69 | 5.02 | 1.59 2.60 −3.98 | 0.39 | 0.01 |
| O63 | 5.52 | −3.39 −4.34 0.35 | 0.31 | 0.00 |
| O43 | 5.96 | −2.05 −0.27 5.59 | 0.37 | 0.00 |
| B13 | 5.96 | 2.48 2.19 −4.96 | 0.41 | 0.00 |
| Sn83 | 6.19 | 5.08 1.74 −3.09 | 0.33 | 0.10 |
| O68 | 6.31 | 3.79 1.89 −4.68 | 0.87 | 0.02 |
| Sn72 | 7.71 | 7.55 −0.22 −1.55 | 0.10 | 0.11 |

These pairs are much closer than any of their kind in the perfect crystal: Pb–Pb at 3.24 Å.

VASP's levels round the last filled one were these, in eV.

```
 spin component 1
 k-point     1 :       0.2300   -0.2300   -0.2080
  band No.  band energies     occupation
    379       2.8088      1.00000
    380       2.9125      1.00000
    381       2.9773      1.00000
    382       3.0759      1.00000
    383       3.1466      1.00000
    384       3.6342      1.00000
    385       5.7933      0.00000
    386       5.9020      0.00000
    387       6.1962      0.00000
    388       6.3386      0.00000
    389       6.4097      0.00000
    390       6.6029      0.00000
 spin component 2
 k-point     1 :       0.2300   -0.2300   -0.2080
  band No.  band energies     occupation
    378       2.7491      1.00000
    379       2.8396      1.00000
    380       2.9354      1.00000
    381       3.0254      1.00000
    382       3.1234      1.00000
    383       3.2682      1.00000
    384       3.8738      0.00000
    385       5.8217      0.00000
    386       5.9222      0.00000
    387       6.2201      0.00000
    388       6.3683      0.00000
    389       6.4265      0.00000
```

The mean potential at the atoms differs from the perfect cell's so that −0.157 eV is added to each, and the perfect cell's highest filled level, 3.310 eV, is taken away. The shares are from VASP's projections on the atoms.

| Spin | Band | Level (eV) | Filling | Atoms spanned | Largest shares |
|---|---|---|---|---|---|
| up | 384 | 0.17 | 1.00 | 24.3 | Sn72 10%, Sn83 9%, Sn75 8% |
| up | 385 | 2.33 | 0.00 | 41.4 | Pb90 6%, Sn72 5%, Sn75 5% |
| down | 383 | −0.20 | 1.00 | 20.8 | Sn76 14%, Sn80 8%, Sn83 7% |
| down | 384 | 0.41 | 0.00 | 17.8 | Sn72 13%, Sn83 12%, Sn80 8% |

E_defect − E_perfect = −1807.8526 − (−1764.2597) = −43.593 eV.

With the second sampling of k the same atoms gave this.

```
   1 F= -.18077118E+04 E0= -.18077118E+04  d E =-.132439E-18  mag=     1.0000
```

There the difference is −1807.7118 − (−1764.1724) = −43.539 eV. The error bar is √(0.053² + 0.007²), which is rounded to 0.06 eV.

Against the pure elements, with E_F = 0, E_f = −43.593 + (−7.321) − (−55.900) = 4.99 ± 0.06 eV. It becomes 4.99 + (−2.26) − (0.08) = 2.65 eV when fixed by the rival phases.

##### Charge 0, another start, from the atoms of charge +1

VASP printed this energy after each step of the relaxation, in eV, and then these last iterations.

```
   1 F= -.18058062E+04 E0= -.18058062E+04  d E =-.152980E-23  mag=     1.0000
   1 F= -.18061989E+04 E0= -.18061989E+04  d E =-.180620E+04  mag=     1.0000
   2 F= -.18059684E+04 E0= -.18059684E+04  d E =-.180597E+04  mag=     1.0000
   3 F= -.18064083E+04 E0= -.18064083E+04  d E =-.180641E+04  mag=     1.0000
   4 F= -.18063794E+04 E0= -.18063794E+04  d E =-.180638E+04  mag=     1.0000
   5 F= -.18065677E+04 E0= -.18065677E+04  d E =-.180657E+04  mag=     1.0000
   6 F= -.18067863E+04 E0= -.18067863E+04  d E =-.180679E+04  mag=     1.0000
   7 F= -.18067049E+04 E0= -.18067049E+04  d E =-.180670E+04  mag=     1.0000
   8 F= -.18068241E+04 E0= -.18068241E+04  d E =-.180682E+04  mag=     1.0000
   9 F= -.18065964E+04 E0= -.18065964E+04  d E =-.180660E+04  mag=     1.0000
  10 F= -.18069824E+04 E0= -.18069824E+04  d E =-.180698E+04  mag=     1.0000
  11 F= -.18067090E+04 E0= -.18067090E+04  d E =-.180671E+04  mag=     1.0000
  12 F= -.18070343E+04 E0= -.18070343E+04  d E =-.180703E+04  mag=     1.0000
  13 F= -.18065424E+04 E0= -.18065424E+04  d E =-.180654E+04  mag=     1.0000
  14 F= -.18069608E+04 E0= -.18069608E+04  d E =-.180696E+04  mag=     1.0000
  15 F= -.18071394E+04 E0= -.18071394E+04  d E =-.180714E+04  mag=     1.0000
  16 F= -.18070504E+04 E0= -.18070504E+04  d E =-.180705E+04  mag=     1.0000
  17 F= -.18071866E+04 E0= -.18071866E+04  d E =-.180719E+04  mag=     1.0000
  18 F= -.18069946E+04 E0= -.18069946E+04  d E =-.180699E+04  mag=     1.0000
  19 F= -.18072042E+04 E0= -.18072042E+04  d E =-.180720E+04  mag=     1.0000
  20 F= -.18070864E+04 E0= -.18070864E+04  d E =-.180709E+04  mag=     1.0000
  21 F= -.18072205E+04 E0= -.18072205E+04  d E =-.180722E+04  mag=     1.0000
  22 F= -.18071222E+04 E0= -.18071222E+04  d E =-.180712E+04  mag=     1.0000
  23 F= -.18072229E+04 E0= -.18072229E+04  d E =-.180722E+04  mag=     1.0000
  24 F= -.18072173E+04 E0= -.18072173E+04  d E =-.180722E+04  mag=     1.0000
  25 F= -.18071248E+04 E0= -.18071248E+04  d E =-.180712E+04  mag=     1.0000
  26 F= -.18072377E+04 E0= -.18072377E+04  d E =-.180724E+04  mag=     1.0000
  27 F= -.18071724E+04 E0= -.18071724E+04  d E =-.180717E+04  mag=     1.0000
  28 F= -.18072538E+04 E0= -.18072538E+04  d E =-.180725E+04  mag=     1.0000
  29 F= -.18071706E+04 E0= -.18071706E+04  d E =-.180717E+04  mag=     1.0000
  30 F= -.18072594E+04 E0= -.18072594E+04  d E =-.180726E+04  mag=     1.0000
  31 F= -.18072284E+04 E0= -.18072284E+04  d E =-.180723E+04  mag=     1.0000
  32 F= -.18072613E+04 E0= -.18072613E+04  d E =-.180726E+04  mag=     1.0000
  33 F= -.18072159E+04 E0= -.18072159E+04  d E =-.180722E+04  mag=     1.0000
  34 F= -.18072658E+04 E0= -.18072658E+04  d E =-.180727E+04  mag=     1.0000
  35 F= -.18072325E+04 E0= -.18072325E+04  d E =-.180723E+04  mag=     1.0000
  36 F= -.18072658E+04 E0= -.18072658E+04  d E =-.180727E+04  mag=     1.0000
  37 F= -.18072320E+04 E0= -.18072320E+04  d E =-.180723E+04  mag=     1.0000
  38 F= -.18072721E+04 E0= -.18072721E+04  d E =-.180727E+04  mag=     1.0000
  39 F= -.18072411E+04 E0= -.18072411E+04  d E =-.180724E+04  mag=     1.0000
  40 F= -.18072801E+04 E0= -.18072801E+04  d E =-.180728E+04  mag=     1.0000
  41 F= -.18072452E+04 E0= -.18072452E+04  d E =-.180725E+04  mag=     1.0000
  42 F= -.18072839E+04 E0= -.18072839E+04  d E =-.180728E+04  mag=     1.0000
  43 F= -.18072592E+04 E0= -.18072592E+04  d E =-.180726E+04  mag=     1.0000
  44 F= -.18072840E+04 E0= -.18072840E+04  d E =-.180728E+04  mag=     1.0000
  45 F= -.18072715E+04 E0= -.18072715E+04  d E =-.180727E+04  mag=     1.0000
  46 F= -.18072681E+04 E0= -.18072681E+04  d E =-.180727E+04  mag=     1.0000
  47 F= -.18072221E+04 E0= -.18072221E+04  d E =-.180722E+04  mag=     1.0000
   1 F= -.18072681E+04 E0= -.18072681E+04  d E =-.122646E-11  mag=     1.0000
   1 F= -.18072840E+04 E0= -.18072840E+04  d E =-.857078E-33  mag=     1.0000

       N       E                     dE             d eps       ncg     rms          rms(c)
...
DAV:   7    -0.180728706383E+04    0.44423E-02   -0.33739E-02  1952   0.612E-01    0.401E-01
DAV:   8    -0.180728456888E+04    0.24949E-02   -0.53369E-02  2568   0.909E-01    0.259E-01
DAV:   9    -0.180728556869E+04   -0.99981E-03   -0.18701E-02  1736   0.331E-01    0.329E-01
DAV:  10    -0.180728453274E+04    0.10359E-02   -0.47236E-03  1968   0.153E-01    0.202E-01
DAV:  11    -0.180728391602E+04    0.61672E-03   -0.51459E-03  1576   0.164E-01    0.558E-02
DAV:  12    -0.180728395511E+04   -0.39090E-04   -0.96162E-04  1288   0.111E-01
   1 F= -.18072840E+04 E0= -.18072840E+04  d E =-.857078E-33  mag=     1.0000

  free  energy   TOTEN  =     -1807.28395511 eV
  energy  without entropy=    -1807.28395511  energy(sigma->0) =    -1807.28395511
```

It has 1 hole more than the nominal charges would give. It started from an earlier relaxed structure of charge +1, whose atoms had ended in other places. In 50 steps F fell by 1.48 eV, E0 ended at −1807.2840 eV, and the largest force ended at 0.155 eV/Å. The cell's moment is 1.00 μB. The relaxation and the second sampling of k took 162 min of wall time on 16 CPU cores.

Its atoms are B 1 to 17, O 18 to 71, Sn 72 to 83 and Pb 84 to 99. These are the relaxed atoms nearest to the defect, and any others that moved far or hold much spin, with the moments that VASP found in their spheres.

| Atom | From the defect (Å) | Offset x, y, z (Å) | Moved (Å) | Moment (μB) |
|---|---|---|---|---|
| Pb94 (the defect's) | 0.00 | 0.00 0.00 0.00 | 0.85 | 0.01 |
| O67 | 2.17 | 1.21 0.31 1.78 | 0.23 | 0.00 |
| O59 | 2.20 | 1.93 −0.27 −1.01 | 0.45 | 0.00 |
| O40 | 2.44 | −1.11 2.16 −0.27 | 1.84 | 0.15 |
| O37 | 3.02 | −1.21 0.15 −2.76 | 0.40 | 0.00 |
| O26 | 3.06 | −0.45 −3.00 −0.42 | 0.07 | 0.00 |
| Pb89 | 3.17 | −1.99 −1.17 2.17 | 0.39 | 0.00 |
| Pb86 | 3.29 | 0.92 −1.76 −2.62 | 0.34 | 0.00 |
| Sn76 | 3.43 | −2.40 1.62 −1.84 | 0.80 | 0.02 |
| O41 | 3.46 | −3.38 0.08 −0.76 | 0.06 | 0.00 |
| Pb92 | 3.66 | 0.65 1.99 3.00 | 0.18 | 0.02 |
| B17 | 3.67 | −1.81 −3.13 −0.61 | 0.06 | 0.00 |
| O24 | 3.70 | 0.12 −2.75 2.47 | 0.07 | 0.00 |
| Pb95 | 3.74 | 3.14 −0.89 1.81 | 0.16 | 0.00 |
| Sn78 | 4.26 | −1.79 3.74 0.98 | 0.35 | 0.26 |
| O55 | 5.08 | 4.09 −0.01 −3.01 | 0.40 | 0.00 |
| O47 | 5.10 | −0.91 −0.70 −4.96 | 0.44 | 0.00 |
| O44 | 5.38 | −3.16 4.33 −0.40 | 0.70 | 0.03 |
| O32 | 5.90 | 1.93 −3.19 −4.57 | 0.55 | 0.01 |
| O42 | 6.15 | −2.50 5.06 2.45 | 0.30 | 0.12 |
| O68 | 6.98 | −3.03 −4.23 −4.65 | 0.45 | 0.00 |
| O61 | 7.07 | 3.86 1.35 5.77 | 0.40 | 0.00 |
| O18 | 7.34 | 2.89 −1.61 6.55 | 0.59 | 0.00 |
| O28 | 8.00 | 6.91 −0.67 −3.97 | 0.30 | 0.00 |

These pairs are much closer than any of their kind in the perfect crystal: Pb–Pb at 3.17 Å and Pb–Pb at 3.29 Å.

VASP's levels round the last filled one were these, in eV.

```
 spin component 1
 k-point     1 :       0.2300   -0.2300   -0.2080
  band No.  band energies     occupation
    379       2.8085      1.00000
    380       2.9455      1.00000
    381       3.0333      1.00000
    382       3.3080      1.00000
    383       3.5155      1.00000
    384       3.7751      1.00000
    385       5.7335      0.00000
    386       5.8904      0.00000
    387       6.2004      0.00000
    388       6.4965      0.00000
    389       6.6011      0.00000
    390       6.6773      0.00000
 spin component 2
 k-point     1 :       0.2300   -0.2300   -0.2080
  band No.  band energies     occupation
    378       2.7738      1.00000
    379       2.8329      1.00000
    380       2.9787      1.00000
    381       3.0430      1.00000
    382       3.3367      1.00000
    383       3.6069      1.00000
    384       4.6160      0.00000
    385       5.7502      0.00000
    386       5.9190      0.00000
    387       6.2161      0.00000
    388       6.5300      0.00000
    389       6.6362      0.00000
```

The mean potential at the atoms differs from the perfect cell's so that −0.160 eV is added to each, and the perfect cell's highest filled level, 3.310 eV, is taken away. The shares are from VASP's projections on the atoms.

| Spin | Band | Level (eV) | Filling | Atoms spanned | Largest shares |
|---|---|---|---|---|---|
| up | 384 | 0.30 | 1.00 | 13.1 | Sn78 20%, O40 11%, Sn76 8% |
| up | 385 | 2.26 | 0.00 | 43.4 | Pb90 5%, Sn81 5%, Pb96 5% |
| down | 383 | 0.14 | 1.00 | 22.1 | Sn76 11%, Sn75 11%, Sn80 8% |
| down | 384 | 1.15 | 0.00 | 6 | Sn78 35%, O40 15%, O42 13% |

E_defect − E_perfect = −1807.2840 − (−1764.2597) = −43.024 eV.

With the second sampling of k the same atoms gave this.

```
   1 F= -.18071977E+04 E0= -.18071977E+04  d E =-.122320E-28  mag=     1.0000
```

There the difference is −1807.1977 − (−1764.1724) = −43.025 eV. The error bar is √(0.001² + 0.006²), which is rounded to 0.01 eV.

Against the pure elements, with E_F = 0, E_f = −43.024 + (−7.321) − (−55.900) = 5.55 ± 0.01 eV. It becomes 5.55 + (−2.26) − (0.08) = 3.22 eV when fixed by the rival phases. The first start shown for this charge has a formation energy lower by 0.569 eV, and that one counts.

##### Charge −1

VASP printed this energy after each step of the relaxation, in eV, and then these last iterations.

```
   1 F= -.17602439E+04 E0= -.17602439E+04  d E =-.101293E-11
   1 F= -.17893116E+04 E0= -.17893116E+04  d E =-.178931E+04
   2 F= -.17944460E+04 E0= -.17944460E+04  d E =-.179445E+04
   3 F= -.17979979E+04 E0= -.17979979E+04  d E =-.179800E+04
   4 F= -.18003480E+04 E0= -.18003480E+04  d E =-.180035E+04
   5 F= -.18021064E+04 E0= -.18021064E+04  d E =-.180211E+04
   6 F= -.18024315E+04 E0= -.18024315E+04  d E =-.180243E+04
   7 F= -.18023933E+04 E0= -.18023933E+04  d E =-.180239E+04
   8 F= -.18030377E+04 E0= -.18030377E+04  d E =-.180304E+04
   9 F= -.18026699E+04 E0= -.18026699E+04  d E =-.180267E+04
  10 F= -.18033577E+04 E0= -.18033577E+04  d E =-.180336E+04
  11 F= -.18028922E+04 E0= -.18028922E+04  d E =-.180289E+04
  12 F= -.18035725E+04 E0= -.18035725E+04  d E =-.180357E+04
  13 F= -.18031658E+04 E0= -.18031658E+04  d E =-.180317E+04
  14 F= -.18036859E+04 E0= -.18036859E+04  d E =-.180369E+04
  15 F= -.18033221E+04 E0= -.18033221E+04  d E =-.180332E+04
  16 F= -.18037490E+04 E0= -.18037490E+04  d E =-.180375E+04
  17 F= -.18034993E+04 E0= -.18034993E+04  d E =-.180350E+04
  18 F= -.18037844E+04 E0= -.18037844E+04  d E =-.180378E+04
  19 F= -.18036247E+04 E0= -.18036247E+04  d E =-.180362E+04
  20 F= -.18038171E+04 E0= -.18038171E+04  d E =-.180382E+04
  21 F= -.18036663E+04 E0= -.18036663E+04  d E =-.180367E+04
  22 F= -.18038423E+04 E0= -.18038423E+04  d E =-.180384E+04
  23 F= -.18037621E+04 E0= -.18037621E+04  d E =-.180376E+04
  24 F= -.18038636E+04 E0= -.18038636E+04  d E =-.180386E+04
  25 F= -.18038358E+04 E0= -.18038358E+04  d E =-.180384E+04
  26 F= -.18038773E+04 E0= -.18038773E+04  d E =-.180388E+04
  27 F= -.18038623E+04 E0= -.18038623E+04  d E =-.180386E+04
  28 F= -.18038429E+04 E0= -.18038429E+04  d E =-.180384E+04
  29 F= -.18037688E+04 E0= -.18037688E+04  d E =-.180377E+04
  30 F= -.18038866E+04 E0= -.18038866E+04  d E =-.180389E+04
  31 F= -.18038962E+04 E0= -.18038962E+04  d E =-.180390E+04
  32 F= -.18037998E+04 E0= -.18037998E+04  d E =-.180380E+04
  33 F= -.18039184E+04 E0= -.18039184E+04  d E =-.180392E+04
  34 F= -.18038830E+04 E0= -.18038830E+04  d E =-.180388E+04
  35 F= -.18039340E+04 E0= -.18039340E+04  d E =-.180393E+04
  36 F= -.18039256E+04 E0= -.18039256E+04  d E =-.180393E+04
  37 F= -.18038912E+04 E0= -.18038912E+04  d E =-.180389E+04
  38 F= -.18039507E+04 E0= -.18039507E+04  d E =-.180395E+04
  39 F= -.18038359E+04 E0= -.18038359E+04  d E =-.180384E+04
  40 F= -.18039701E+04 E0= -.18039701E+04  d E =-.180397E+04
  41 F= -.18039851E+04 E0= -.18039851E+04  d E =-.180399E+04
  42 F= -.18039394E+04 E0= -.18039394E+04  d E =-.180394E+04
  43 F= -.18039953E+04 E0= -.18039953E+04  d E =-.180400E+04
  44 F= -.18039446E+04 E0= -.18039446E+04  d E =-.180394E+04
  45 F= -.18040081E+04 E0= -.18040081E+04  d E =-.180401E+04
  46 F= -.18039520E+04 E0= -.18039520E+04  d E =-.180395E+04
  47 F= -.18039920E+04 E0= -.18039920E+04  d E =-.180399E+04
  48 F= -.18039856E+04 E0= -.18039856E+04  d E =-.180399E+04
  49 F= -.18039047E+04 E0= -.18039047E+04  d E =-.180390E+04
  50 F= -.18040148E+04 E0= -.18040148E+04  d E =-.180401E+04
  51 F= -.18039618E+04 E0= -.18039618E+04  d E =-.180396E+04
  52 F= -.18040253E+04 E0= -.18040253E+04  d E =-.180403E+04
  53 F= -.18039748E+04 E0= -.18039748E+04  d E =-.180397E+04
  54 F= -.18040376E+04 E0= -.18040376E+04  d E =-.180404E+04
  55 F= -.18040130E+04 E0= -.18040130E+04  d E =-.180401E+04
  56 F= -.18040375E+04 E0= -.18040375E+04  d E =-.180404E+04
  57 F= -.18040285E+04 E0= -.18040285E+04  d E =-.180403E+04
  58 F= -.18040152E+04 E0= -.18040152E+04  d E =-.180402E+04
  59 F= -.18039968E+04 E0= -.18039968E+04  d E =-.180400E+04
   1 F= -.18039968E+04 E0= -.18039968E+04  d E =-.118501E-25
   1 F= -.18040376E+04 E0= -.18040376E+04  d E =-.240436E-25

       N       E                     dE             d eps       ncg     rms          rms(c)
...
DAV:   7    -0.180404403946E+04    0.98165E-03   -0.57458E-02  1104   0.746E-01    0.506E-01
DAV:   8    -0.180403779931E+04    0.62402E-02   -0.61700E-02  1320   0.998E-01    0.248E-01
DAV:   9    -0.180404150340E+04   -0.37041E-02   -0.35390E-02   944   0.394E-01    0.453E-01
DAV:  10    -0.180403901112E+04    0.24923E-02   -0.67642E-03   960   0.209E-01    0.311E-01
DAV:  11    -0.180403760526E+04    0.14059E-02   -0.73485E-03   776   0.182E-01    0.103E-01
DAV:  12    -0.180403757784E+04    0.27416E-04   -0.16390E-03   784   0.868E-02
   1 F= -.18040376E+04 E0= -.18040376E+04  d E =-.240436E-25

  free  energy   TOTEN  =     -1804.03757784 eV
  energy  without entropy=    -1804.03757784  energy(sigma->0) =    -1804.03757784
```

At this charge every ion could keep its nominal one. It started from the perfect crystal's positions, slightly shaken. In 62 steps F fell by 43.79 eV, E0 ended at −1804.0376 eV, and the largest force ended at 0.431 eV/Å. Its electrons are even in number, and this run had no unpaired spins. The relaxation and the second sampling of k took 112 min of wall time on 16 CPU cores.

Its atoms are B 1 to 17, O 18 to 71, Sn 72 to 83 and Pb 84 to 99. These are the relaxed atoms nearest to the defect, and any others that moved far.

| Atom | From the defect (Å) | Offset x, y, z (Å) | Moved (Å) |
|---|---|---|---|
| Pb94 (the defect's) | 0.00 | 0.00 0.00 0.00 | 1.20 |
| O40 | 2.18 | −1.81 −1.19 −0.32 | 0.58 |
| O59 | 2.19 | 1.26 −1.41 −1.12 | 0.37 |
| O67 | 2.20 | 0.32 −1.18 1.83 | 0.42 |
| Pb92 | 3.22 | 0.01 0.57 3.17 | 0.48 |
| Sn80 | 3.27 | 2.75 −0.15 −1.77 | 0.30 |
| Sn76 | 3.36 | −2.92 −0.15 −1.66 | 0.40 |
| B11 | 3.62 | −0.15 3.56 −0.67 | 0.07 |
| Pb89 | 3.68 | −2.37 −2.25 1.69 | 0.25 |
| Pb95 | 3.70 | 2.35 −2.32 1.68 | 0.23 |
| Sn82 | 3.76 | 2.43 2.73 0.93 | 0.21 |
| Pb86 | 3.77 | −0.02 −2.96 −2.33 | 0.28 |
| Sn79 | 3.81 | −0.14 1.80 −3.35 | 0.15 |
| O53 | 3.82 | −2.11 −0.19 3.17 | 0.54 |
| O37 | 3.92 | −2.03 −1.41 −3.05 | 0.31 |
| O55 | 4.85 | 3.37 −1.66 −3.07 | 0.31 |
| O41 | 4.87 | −4.53 −1.37 −1.15 | 0.49 |
| O70 | 4.88 | 1.03 −0.65 4.73 | 0.50 |
| O63 | 5.42 | −3.45 −4.17 0.29 | 0.34 |
| O43 | 5.93 | −2.05 −0.10 5.56 | 0.40 |
| B13 | 6.07 | 2.42 2.43 −5.01 | 0.31 |
| O68 | 6.40 | 3.73 2.15 −4.73 | 0.75 |
| Pb93 | 6.63 | −0.24 −1.72 6.39 | 0.31 |
| O18 | 7.45 | 1.83 −3.17 6.49 | 0.41 |

These pairs are much closer than any of their kind in the perfect crystal: Pb–Pb at 3.22 Å.

VASP's levels round the last filled one were these, in eV.

```
 k-point     1 :       0.2300   -0.2300   -0.2080
  band No.  band energies     occupation
    379       2.8101      2.00000
    380       2.9163      2.00000
    381       3.0063      2.00000
    382       3.0980      2.00000
    383       3.2162      2.00000
    384       3.6508      2.00000
    385       5.7713      0.00000
    386       5.8771      0.00000
    387       6.2219      0.00000
    388       6.3429      0.00000
    389       6.4622      0.00000
    390       6.6172      0.00000
```

The mean potential at the atoms differs from the perfect cell's so that −0.178 eV is added to each, and the perfect cell's highest filled level, 3.310 eV, is taken away. The shares are from VASP's projections on the atoms.

| Band | Level (eV) | Filling | Atoms spanned | Largest shares |
|---|---|---|---|---|
| 384 | 0.16 | 1.00 | 25 | Sn72 11%, Sn83 8%, Sn75 7% |
| 385 | 2.28 | 0.00 | 45.1 | Pb85 5%, Pb90 5%, Pb87 4% |

VASP's potentials at the atoms were these, in eV.

```
       1 -30.4782       2 -30.4463       3 -30.4867       4 -30.3110       5 -30.5915
       6 -30.4016       7 -30.5512       8 -30.3184       9 -30.5637      10 -30.2158
      11 -30.6314      12 -30.4969      13 -30.4763      14 -30.4456      15 -30.5223
      16 -30.3585      17 -30.5785      18 -75.0843      19 -75.0421      20 -75.1471
      21 -75.0698      22 -75.0722      23 -74.9756      24 -74.8730      25 -74.8202
      26 -75.0207      27 -75.0600      28 -74.9247      29 -74.9247      30 -75.1183
      31 -74.8986      32 -74.9917      33 -74.8263      34 -74.8552      35 -74.7767
      36 -75.0530      37 -74.9091      38 -75.1965      39 -75.0894      40 -74.2227
      41 -75.0958      42 -74.8881      43 -74.7426      44 -75.0272      45 -75.1222
      46 -74.9228      47 -74.7990      48 -75.1096      49 -74.8921      50 -74.9682
      51 -75.1061      52 -74.8962      53 -74.7327      54 -74.9826      55 -75.0775
      56 -75.0453      57 -74.8663      58 -74.9516      59 -74.2774      60 -75.0058
      61 -74.8689      62 -75.0824      63 -75.0280      64 -74.9582      65 -74.8487
      66 -75.1512      67 -74.0854      68 -74.9101      69 -74.9856      70 -74.9049
      71 -74.8476      72-107.9003      73-108.0522      74-107.9000      75-107.9706
      76-107.6908      77-108.0250      78-107.9448      79-108.0161      80-107.7318
      81-107.9166      82-107.9676      83-107.9086      84 -98.6460      85 -99.0333
      86 -98.6838      87 -99.0434      88 -98.7039      89 -98.4561      90 -99.0193
      91 -98.7679      92 -98.8240      93 -98.6026      94 -98.6074      95 -98.6201
      96 -99.0821      97 -98.8389      98 -99.0073      99 -98.5470
```

The point-charge model gives +0.125 eV for the images. Beyond 5.51 Å the 55 far atoms' potentials differ from the model's by −0.185 V, with a scatter of 0.088 V. So E_corr = 0.125 − (−1)(−0.185) = −0.060 eV.

E_defect − E_perfect = −1804.0376 − (−1764.2597) = −39.778 eV.

With the second sampling of k the same atoms gave this.

```
   1 F= -.18039598E+04 E0= -.18039598E+04  d E =-.203257E-20
```

There the difference is −1803.9598 − (−1764.1724) = −39.787 eV. The error bar is √(0.010² + 0.088² + 0.006²), which is rounded to 0.09 eV.

Against the pure elements, with E_F = 0, E_f = −39.778 + (−0.060) + (−7.321) − (−55.900) + (−1)(3.124) = 5.62 ± 0.09 eV. It becomes 5.62 + (−2.26) − (0.08) = 3.28 eV when fixed by the rival phases.

##### Its transition levels

Its lowest states cross where E_F = (4.99 − (4.51))/1 = 0.48 eV, from +1 to 0 and E_F = (5.62 − (4.99))/1 = 0.63 eV, from 0 to −1.

#### The O vacancy, on site O8

##### Charge +2

VASP printed this energy after each step of the relaxation, in eV, and then these last iterations.

```
   1 F= -.17599523E+04 E0= -.17599523E+04  d E =-.728753E-17
   1 F= -.17607675E+04 E0= -.17607675E+04  d E =-.176077E+04
   2 F= -.17602106E+04 E0= -.17602106E+04  d E =-.176021E+04
   3 F= -.17616719E+04 E0= -.17616719E+04  d E =-.176167E+04
   4 F= -.17618422E+04 E0= -.17618422E+04  d E =-.176184E+04
   5 F= -.17618421E+04 E0= -.17618421E+04  d E =-.176184E+04
   6 F= -.17604622E+04 E0= -.17604622E+04  d E =-.176046E+04
   7 F= -.17622083E+04 E0= -.17622083E+04  d E =-.176221E+04
   8 F= -.17620507E+04 E0= -.17620507E+04  d E =-.176205E+04
   9 F= -.17625378E+04 E0= -.17625378E+04  d E =-.176254E+04
  10 F= -.17611532E+04 E0= -.17611532E+04  d E =-.176115E+04
  11 F= -.17625374E+04 E0= -.17625374E+04  d E =-.176254E+04
  12 F= -.17622051E+04 E0= -.17622051E+04  d E =-.176221E+04
  13 F= -.17627348E+04 E0= -.17627348E+04  d E =-.176273E+04
  14 F= -.17623950E+04 E0= -.17623950E+04  d E =-.176239E+04
  15 F= -.17628273E+04 E0= -.17628273E+04  d E =-.176283E+04
  16 F= -.17628317E+04 E0= -.17628317E+04  d E =-.176283E+04
  17 F= -.17626617E+04 E0= -.17626617E+04  d E =-.176266E+04
  18 F= -.17628836E+04 E0= -.17628836E+04  d E =-.176288E+04
  19 F= -.17625872E+04 E0= -.17625872E+04  d E =-.176259E+04
  20 F= -.17629008E+04 E0= -.17629008E+04  d E =-.176290E+04
  21 F= -.17628249E+04 E0= -.17628249E+04  d E =-.176282E+04
  22 F= -.17629250E+04 E0= -.17629250E+04  d E =-.176292E+04
  23 F= -.17628411E+04 E0= -.17628411E+04  d E =-.176284E+04
  24 F= -.17629327E+04 E0= -.17629327E+04  d E =-.176293E+04
  25 F= -.17628843E+04 E0= -.17628843E+04  d E =-.176288E+04
  26 F= -.17629372E+04 E0= -.17629372E+04  d E =-.176294E+04
  27 F= -.17628914E+04 E0= -.17628914E+04  d E =-.176289E+04
  28 F= -.17629390E+04 E0= -.17629390E+04  d E =-.176294E+04
  29 F= -.17629168E+04 E0= -.17629168E+04  d E =-.176292E+04
  30 F= -.17629465E+04 E0= -.17629465E+04  d E =-.176295E+04
  31 F= -.17629042E+04 E0= -.17629042E+04  d E =-.176290E+04
  32 F= -.17629470E+04 E0= -.17629470E+04  d E =-.176295E+04
  33 F= -.17629186E+04 E0= -.17629186E+04  d E =-.176292E+04
  34 F= -.17629482E+04 E0= -.17629482E+04  d E =-.176295E+04
  35 F= -.17629211E+04 E0= -.17629211E+04  d E =-.176292E+04
  36 F= -.17629510E+04 E0= -.17629510E+04  d E =-.176295E+04
  37 F= -.17629160E+04 E0= -.17629160E+04  d E =-.176292E+04
   1 F= -.17629510E+04 E0= -.17629510E+04  d E =-.160317E-23

       N       E                     dE             d eps       ncg     rms          rms(c)
...
DAV:   7    -0.176295367330E+04    0.41785E-02   -0.43517E-02  1032   0.628E-01    0.421E-01
DAV:   8    -0.176295233659E+04    0.13367E-02   -0.65310E-02  1256   0.916E-01    0.303E-01
DAV:   9    -0.176295289244E+04   -0.55586E-03   -0.18143E-02   840   0.294E-01    0.360E-01
DAV:  10    -0.176295109288E+04    0.17996E-02   -0.10584E-02   832   0.222E-01    0.143E-01
DAV:  11    -0.176295096488E+04    0.12800E-03   -0.35524E-03   896   0.128E-01    0.433E-02
DAV:  12    -0.176295098471E+04   -0.19830E-04   -0.57423E-04   504   0.645E-02
   1 F= -.17629510E+04 E0= -.17629510E+04  d E =-.160317E-23

  free  energy   TOTEN  =     -1762.95098471 eV
  energy  without entropy=    -1762.95098471  energy(sigma->0) =    -1762.95098471
```

At this charge every ion could keep its nominal one. It started from the perfect crystal's positions, slightly shaken. In 39 steps F fell by 3.00 eV, E0 ended at −1762.9510 eV, and the largest force ended at 0.247 eV/Å. Its electrons are even in number, and this run had no unpaired spins. The relaxation and the second sampling of k took 88 min of wall time on 16 CPU cores.

Its atoms are B 1 to 18, O 19 to 71, Sn 72 to 83 and Pb 84 to 98. These are the relaxed atoms nearest to the defect, and any others that moved far.

| Atom | From the defect (Å) | Offset x, y, z (Å) | Moved (Å) |
|---|---|---|---|
| B16 | 1.87 | −0.77 0.18 −1.70 | 0.51 |
| O71 | 2.12 | 0.36 −0.25 −2.07 | 0.37 |
| Pb98 | 2.26 | 1.86 −1.20 0.47 | 0.20 |
| O70 | 2.38 | −1.89 0.60 −1.31 | 0.44 |
| Pb95 | 2.65 | −0.58 2.10 1.51 | 0.40 |
| O64 | 3.02 | 0.59 0.78 2.85 | 0.20 |
| O19 | 3.07 | −0.98 −2.79 0.81 | 0.34 |
| O48 | 3.23 | −2.41 0.96 1.92 | 0.15 |
| O35 | 3.35 | 3.13 −0.01 −1.19 | 0.28 |
| Pb93 | 3.38 | −3.09 −1.25 0.54 | 0.14 |
| O65 | 3.40 | 2.76 0.61 1.89 | 0.28 |
| B1 | 3.40 | −0.55 −2.61 2.11 | 0.03 |
| O21 | 3.58 | 1.34 −3.15 −1.08 | 0.13 |
| B14 | 3.66 | 1.97 0.80 2.99 | 0.16 |
| Pb97 | 3.87 | 2.25 0.93 −3.00 | 0.34 |
| O37 | 4.64 | 3.84 −2.47 0.79 | 0.68 |
| Pb92 | 4.77 | −3.39 1.14 −3.15 | 0.34 |
| Sn77 | 5.23 | −3.12 4.16 −0.54 | 0.32 |
| O26 | 5.27 | 5.27 0.20 −0.15 | 0.34 |
| O39 | 5.64 | −1.50 5.32 −1.16 | 0.32 |

VASP's levels round the last filled one were these, in eV.

```
 k-point     1 :       0.2300   -0.2300   -0.2080
  band No.  band energies     occupation
    369       2.5297      2.00000
    370       2.5859      2.00000
    371       2.7507      2.00000
    372       2.8266      2.00000
    373       2.8854      2.00000
    374       3.2662      2.00000
    375       5.2193      0.00000
    376       5.5930      0.00000
    377       5.7974      0.00000
    378       6.0670      0.00000
    379       6.3485      0.00000
    380       6.4222      0.00000
```

The mean potential at the atoms differs from the perfect cell's so that +0.065 eV is added to each, and the perfect cell's highest filled level, 3.310 eV, is taken away. The shares are from VASP's projections on the atoms.

| Band | Level (eV) | Filling | Atoms spanned | Largest shares |
|---|---|---|---|---|
| 374 | 0.02 | 1.00 | 31.3 | Sn76 9%, Sn72 8%, Sn75 7% |
| 375 | 1.97 | 0.00 | 8.8 | Pb95 30%, Sn79 13%, O49 4% |

VASP's potentials at the atoms were these, in eV.

```
       1 -30.6537       2 -30.3183       3 -30.7475       4 -30.3931       5 -30.8020
       6 -30.6188       7 -30.7705       8 -30.5211       9 -30.6875      10 -30.4723
      11 -30.7034      12 -30.5599      13 -30.7386      14 -30.5574      15 -30.6888
      16 -31.5820      17 -30.7426      18 -30.5921      19 -75.1838      20 -74.9799
      21 -75.2757      22 -75.2323      23 -75.1075      24 -75.1036      25 -75.2021
      26 -74.9542      27 -75.2815      28 -75.5135      29 -74.9576      30 -74.7496
      31 -75.2396      32 -75.1254      33 -75.1267      34 -75.2244      35 -75.0550
      36 -74.9451      37 -75.5327      38 -75.1561      39 -75.2163      40 -75.2706
      41 -75.1517      42 -75.1561      43 -75.2210      44 -74.9837      45 -75.3055
      46 -75.2026      47 -75.0325      48 -75.0344      49 -75.3141      50 -75.0106
      51 -75.2676      52 -75.1365      53 -74.9357      54 -75.0732      55 -75.1956
      56 -75.2698      57 -75.3672      58 -75.2363      59 -75.1737      60 -75.1260
      61 -75.0842      62 -75.0838      63 -75.2517      64 -75.1238      65 -74.9090
      66 -75.2531      67 -75.0473      68 -75.3402      69 -75.2876      70 -76.2911
      71 -76.3197      72-107.9129      73-108.0646      74-108.1763      75-108.0032
      76-108.0160      77-108.1805      78-108.1260      79-108.3621      80-108.0298
      81-108.1623      82-108.0220      83-108.1069      84 -98.8284      85 -99.0245
      86 -98.8672      87 -99.0269      88 -98.6300      89 -98.8498      90 -99.0759
      91 -98.8276      92 -99.4951      93 -99.0080      94 -99.0577      95 -99.5731
      96 -98.8341      97 -99.4134      98 -98.9216
```

The point-charge model gives +0.501 eV for the images. Beyond 5.51 Å the 51 far atoms' potentials differ from the model's by +0.082 V, with a scatter of 0.097 V. So E_corr = 0.501 − (+2)(0.082) = +0.336 eV.

E_defect − E_perfect = −1762.9510 − (−1764.2597) = 1.309 eV.

With the second sampling of k the same atoms gave this.

```
   1 F= -.17628827E+04 E0= -.17628827E+04  d E =-.100580E-28
```

There the difference is −1762.8827 − (−1764.1724) = 1.290 eV. The error bar is √(0.019² + 0.194² + 0.006²), which is rounded to 0.20 eV.

Against the pure elements, with E_F = 0, E_f = 1.309 + (0.336) + (−5.676) + (+2)(3.124) = 2.22 ± 0.20 eV. It becomes 2.22 + (−2.91) = −0.69 eV when fixed by the rival phases.

##### Charge +1

VASP printed this energy after each step of the relaxation, in eV, and then these last iterations.

```
   1 F= -.17567750E+04 E0= -.17567750E+04  d E =-.247259E-32  mag=    -1.0007
   1 F= -.17568737E+04 E0= -.17568737E+04  d E =-.175687E+04  mag=    -1.0000
   2 F= -.17553337E+04 E0= -.17553337E+04  d E =-.175533E+04  mag=    -1.0000
   3 F= -.17574489E+04 E0= -.17574489E+04  d E =-.175745E+04  mag=    -1.0000
   4 F= -.17572383E+04 E0= -.17572383E+04  d E =-.175724E+04  mag=    -1.0000
   5 F= -.17576822E+04 E0= -.17576822E+04  d E =-.175768E+04  mag=    -1.0000
   6 F= -.17575252E+04 E0= -.17575252E+04  d E =-.175753E+04  mag=    -1.0000
   7 F= -.17577915E+04 E0= -.17577915E+04  d E =-.175779E+04  mag=    -1.0000
   8 F= -.17578690E+04 E0= -.17578690E+04  d E =-.175787E+04  mag=    -1.0000
   9 F= -.17573964E+04 E0= -.17573964E+04  d E =-.175740E+04  mag=    -1.0000
  10 F= -.17579024E+04 E0= -.17579024E+04  d E =-.175790E+04  mag=    -1.0000
  11 F= -.17576960E+04 E0= -.17576960E+04  d E =-.175770E+04  mag=    -1.0000
  12 F= -.17579472E+04 E0= -.17579472E+04  d E =-.175795E+04  mag=    -1.0000
  13 F= -.17576779E+04 E0= -.17576779E+04  d E =-.175768E+04  mag=    -1.0000
  14 F= -.17579421E+04 E0= -.17579421E+04  d E =-.175794E+04  mag=    -1.0000
  15 F= -.17577507E+04 E0= -.17577507E+04  d E =-.175775E+04  mag=    -1.0000
  16 F= -.17579931E+04 E0= -.17579931E+04  d E =-.175799E+04  mag=    -1.0000
  17 F= -.17579400E+04 E0= -.17579400E+04  d E =-.175794E+04  mag=    -1.0000
  18 F= -.17580109E+04 E0= -.17580109E+04  d E =-.175801E+04  mag=    -1.0000
  19 F= -.17579291E+04 E0= -.17579291E+04  d E =-.175793E+04  mag=    -1.0000
  20 F= -.17580265E+04 E0= -.17580265E+04  d E =-.175803E+04  mag=    -1.0000
  21 F= -.17579861E+04 E0= -.17579861E+04  d E =-.175799E+04  mag=    -1.0000
  22 F= -.17580323E+04 E0= -.17580323E+04  d E =-.175803E+04  mag=    -1.0000
  23 F= -.17579963E+04 E0= -.17579963E+04  d E =-.175800E+04  mag=    -1.0000
  24 F= -.17580354E+04 E0= -.17580354E+04  d E =-.175804E+04  mag=    -1.0000
  25 F= -.17580028E+04 E0= -.17580028E+04  d E =-.175800E+04  mag=    -1.0000
  26 F= -.17580352E+04 E0= -.17580352E+04  d E =-.175804E+04  mag=    -1.0000
  27 F= -.17580143E+04 E0= -.17580143E+04  d E =-.175801E+04  mag=    -1.0000
  28 F= -.17580341E+04 E0= -.17580341E+04  d E =-.175803E+04  mag=    -1.0000
  29 F= -.17580117E+04 E0= -.17580117E+04  d E =-.175801E+04  mag=    -1.0000
   1 F= -.17580340E+04 E0= -.17580340E+04  d E =-.191953E-23  mag=    -1.0000

       N       E                     dE             d eps       ncg     rms          rms(c)
...
DAV:   7    -0.175803537092E+04    0.26850E-02   -0.24081E-02  2000   0.487E-01    0.286E-01
DAV:   8    -0.175803406106E+04    0.13099E-02   -0.23237E-02  2352   0.558E-01    0.155E-01
DAV:   9    -0.175803474538E+04   -0.68433E-03   -0.89028E-03  1696   0.220E-01    0.213E-01
DAV:  10    -0.175803423569E+04    0.50970E-03   -0.22634E-03  1648   0.116E-01    0.125E-01
DAV:  11    -0.175803403493E+04    0.20075E-03   -0.29348E-03  1424   0.134E-01    0.369E-02
DAV:  12    -0.175803401290E+04    0.22028E-04   -0.51441E-04  1024   0.835E-02
   1 F= -.17580340E+04 E0= -.17580340E+04  d E =-.191953E-23  mag=    -1.0000

  free  energy   TOTEN  =     -1758.03401290 eV
  energy  without entropy=    -1758.03401290  energy(sigma->0) =    -1758.03401290
```

It has 1 electron more than the nominal charges would give. It started from the perfect crystal's positions, slightly shaken. In 31 steps F fell by 1.26 eV, E0 ended at −1758.0340 eV, and the largest force ended at 0.294 eV/Å. The cell's moment is −1.00 μB. The relaxation and the second sampling of k took 111 min of wall time on 16 CPU cores.

Its atoms are B 1 to 18, O 19 to 71, Sn 72 to 83 and Pb 84 to 98. These are the relaxed atoms nearest to the defect, and any others that moved far or hold much spin, with the moments that VASP found in their spheres.

| Atom | From the defect (Å) | Offset x, y, z (Å) | Moved (Å) | Moment (μB) |
|---|---|---|---|---|
| B16 | 1.67 | −0.74 0.28 −1.48 | 0.40 | −0.02 |
| O71 | 2.03 | 0.34 −0.17 −2.00 | 0.43 | −0.03 |
| Pb98 | 2.23 | 1.86 −1.15 0.45 | 0.20 | −0.02 |
| Pb95 | 2.27 | −0.58 1.82 1.24 | 0.06 | −0.18 |
| O70 | 2.45 | −1.97 0.61 −1.33 | 0.44 | −0.03 |
| O64 | 3.04 | 0.59 0.78 2.87 | 0.19 | −0.01 |
| O48 | 3.13 | −2.39 0.67 1.90 | 0.20 | −0.01 |
| O19 | 3.18 | −0.98 −2.91 0.84 | 0.22 | 0.00 |
| Pb93 | 3.37 | −3.08 −1.27 0.49 | 0.12 | 0.00 |
| O35 | 3.37 | 3.15 0.05 −1.21 | 0.22 | 0.00 |
| O65 | 3.39 | 2.75 0.65 1.87 | 0.25 | 0.00 |
| B1 | 3.43 | −0.54 −2.65 2.12 | 0.05 | 0.00 |
| O21 | 3.58 | 1.32 −3.16 −1.07 | 0.13 | 0.00 |
| O33 | 3.63 | 0.81 −2.61 2.39 | 0.20 | 0.00 |
| O37 | 4.68 | 3.87 −2.50 0.81 | 0.63 | −0.01 |
| Pb92 | 4.75 | −3.35 1.09 −3.18 | 0.30 | −0.02 |

VASP's levels round the last filled one were these, in eV.

```
 spin component 1
 k-point     1 :       0.2300   -0.2300   -0.2080
  band No.  band energies     occupation
    369       2.5123      1.00000
    370       2.5814      1.00000
    371       2.7598      1.00000
    372       2.8406      1.00000
    373       2.8696      1.00000
    374       3.2732      1.00000
    375       5.1785      0.00000
    376       5.6007      0.00000
    377       5.8112      0.00000
    378       6.0585      0.00000
    379       6.3508      0.00000
    380       6.4063      0.00000
 spin component 2
 k-point     1 :       0.2300   -0.2300   -0.2080
  band No.  band energies     occupation
    370       2.5699      1.00000
    371       2.7527      1.00000
    372       2.8289      1.00000
    373       2.8625      1.00000
    374       3.2558      1.00000
    375       4.4263      1.00000
    376       5.5431      0.00000
    377       5.6857      0.00000
    378       6.0143      0.00000
    379       6.3081      0.00000
    380       6.3841      0.00000
    381       6.4897      0.00000
```

The mean potential at the atoms differs from the perfect cell's so that +0.058 eV is added to each, and the perfect cell's highest filled level, 3.310 eV, is taken away. The shares are from VASP's projections on the atoms.

| Spin | Band | Level (eV) | Filling | Atoms spanned | Largest shares |
|---|---|---|---|---|---|
| up | 374 | 0.02 | 1.00 | 31.4 | Sn76 10%, Sn75 7%, Sn72 6% |
| up | 375 | 1.93 | 0.00 | 13.4 | Pb95 23%, Pb92 7%, Pb97 5% |
| down | 375 | 1.17 | 1.00 | 6.8 | Pb95 35%, Sn79 8%, O70 7% |
| down | 376 | 2.29 | 0.00 | 42.1 | Pb92 6%, Pb95 5%, Sn78 4% |

VASP's potentials at the atoms were these, in eV.

```
       1 -30.5999       2 -30.3930       3 -30.7729       4 -30.4333       5 -30.8235
       6 -30.6393       7 -30.6705       8 -30.4933       9 -30.7209      10 -30.5154
      11 -30.6636      12 -30.5998      13 -30.6892      14 -30.4784      15 -30.7532
      16 -31.4671      17 -30.7574      18 -30.6732      19 -75.1533      20 -75.0508
      21 -75.2803      22 -75.3364      23 -75.1151      24 -75.1547      25 -75.2372
      26 -74.9273      27 -75.2554      28 -75.5217      29 -74.9851      30 -74.8466
      31 -75.2819      32 -75.0868      33 -75.0618      34 -75.1314      35 -75.1195
      36 -74.9978      37 -75.3896      38 -75.1657      39 -75.2774      40 -75.3146
      41 -75.2073      42 -75.1539      43 -75.2175      44 -75.0526      45 -75.2960
      46 -75.2377      47 -75.0061      48 -74.9721      49 -75.0770      50 -75.0689
      51 -75.0835      52 -75.1101      53 -74.9849      54 -75.0649      55 -75.1449
      56 -75.1877      57 -75.3013      58 -75.3064      59 -75.1733      60 -75.1990
      61 -75.1374      62 -75.1452      63 -75.2734      64 -74.9471      65 -74.9389
      66 -75.2379      67 -75.1330      68 -75.3026      69 -75.1682      70 -76.1543
      71 -76.1436      72-108.0109      73-108.0919      74-108.1913      75-108.0251
      76-108.0248      77-108.1841      78-108.1576      79-108.0029      80-108.0507
      81-108.1748      82-108.1294      83-108.1423      84 -98.9046      85 -99.0555
      86 -98.8370      87 -99.0460      88 -98.6835      89 -98.9223      90 -99.1061
      91 -98.8195      92 -99.4806      93 -98.9203      94 -99.1276      95 -99.0468
      96 -98.8644      97 -99.4743      98 -98.9378
```

The point-charge model gives +0.125 eV for the images. Beyond 5.51 Å the 51 far atoms' potentials differ from the model's by +0.054 V, with a scatter of 0.073 V. So E_corr = 0.125 − (+1)(0.054) = +0.071 eV.

E_defect − E_perfect = −1758.0340 − (−1764.2597) = 6.226 eV.

With the second sampling of k the same atoms gave this.

```
   1 F= -.17579636E+04 E0= -.17579636E+04  d E =-.440039E-11  mag=    -1.0000
```

There the difference is −1757.9636 − (−1764.1724) = 6.209 eV. The error bar is √(0.017² + 0.073² + 0.007²), which is rounded to 0.08 eV.

Against the pure elements, with E_F = 0, E_f = 6.226 + (0.071) + (−5.676) + (+1)(3.124) = 3.74 ± 0.08 eV. It becomes 3.74 + (−2.91) = 0.84 eV when fixed by the rival phases.

##### Charge 0

VASP printed this energy after each step of the relaxation, in eV, and then these last iterations.

```
   1 F= -.17521845E+04 E0= -.17521845E+04  d E =-.439501E-14
   1 F= -.17507122E+04 E0= -.17507122E+04  d E =-.175071E+04
   2 F= -.17524794E+04 E0= -.17524794E+04  d E =-.175248E+04
   3 F= -.17525744E+04 E0= -.17525744E+04  d E =-.175257E+04
   4 F= -.17518511E+04 E0= -.17518511E+04  d E =-.175185E+04
   5 F= -.17528312E+04 E0= -.17528312E+04  d E =-.175283E+04
   6 F= -.17530146E+04 E0= -.17530146E+04  d E =-.175301E+04
   7 F= -.17528207E+04 E0= -.17528207E+04  d E =-.175282E+04
   8 F= -.17531609E+04 E0= -.17531609E+04  d E =-.175316E+04
   9 F= -.17528215E+04 E0= -.17528215E+04  d E =-.175282E+04
  10 F= -.17532864E+04 E0= -.17532864E+04  d E =-.175329E+04
  11 F= -.17533302E+04 E0= -.17533302E+04  d E =-.175333E+04
  12 F= -.17530979E+04 E0= -.17530979E+04  d E =-.175310E+04
  13 F= -.17533906E+04 E0= -.17533906E+04  d E =-.175339E+04
  14 F= -.17532370E+04 E0= -.17532370E+04  d E =-.175324E+04
  15 F= -.17534174E+04 E0= -.17534174E+04  d E =-.175342E+04
  16 F= -.17533621E+04 E0= -.17533621E+04  d E =-.175336E+04
  17 F= -.17534275E+04 E0= -.17534275E+04  d E =-.175343E+04
  18 F= -.17533670E+04 E0= -.17533670E+04  d E =-.175337E+04
  19 F= -.17534406E+04 E0= -.17534406E+04  d E =-.175344E+04
  20 F= -.17533550E+04 E0= -.17533550E+04  d E =-.175336E+04
  21 F= -.17534505E+04 E0= -.17534505E+04  d E =-.175345E+04
  22 F= -.17534212E+04 E0= -.17534212E+04  d E =-.175342E+04
  23 F= -.17534593E+04 E0= -.17534593E+04  d E =-.175346E+04
  24 F= -.17533888E+04 E0= -.17533888E+04  d E =-.175339E+04
  25 F= -.17534611E+04 E0= -.17534611E+04  d E =-.175346E+04
  26 F= -.17534260E+04 E0= -.17534260E+04  d E =-.175343E+04
  27 F= -.17534646E+04 E0= -.17534646E+04  d E =-.175346E+04
  28 F= -.17534306E+04 E0= -.17534306E+04  d E =-.175343E+04
  29 F= -.17534746E+04 E0= -.17534746E+04  d E =-.175347E+04
  30 F= -.17534402E+04 E0= -.17534402E+04  d E =-.175344E+04
  31 F= -.17534775E+04 E0= -.17534775E+04  d E =-.175348E+04
  32 F= -.17534569E+04 E0= -.17534569E+04  d E =-.175346E+04
  33 F= -.17534820E+04 E0= -.17534820E+04  d E =-.175348E+04
  34 F= -.17534625E+04 E0= -.17534625E+04  d E =-.175346E+04
  35 F= -.17534703E+04 E0= -.17534703E+04  d E =-.175347E+04
  36 F= -.17533951E+04 E0= -.17533951E+04  d E =-.175340E+04
  37 F= -.17534832E+04 E0= -.17534832E+04  d E =-.175348E+04
  38 F= -.17534407E+04 E0= -.17534407E+04  d E =-.175344E+04
   1 F= -.17534832E+04 E0= -.17534832E+04  d E =-.466683E-17

       N       E                     dE             d eps       ncg     rms          rms(c)
...
DAV:   7    -0.175348517594E+04    0.81093E-02   -0.30554E-02  1104   0.474E-01    0.403E-01
DAV:   8    -0.175348266153E+04    0.25144E-02   -0.44862E-02   936   0.545E-01    0.131E-01
DAV:   9    -0.175348408211E+04   -0.14206E-02   -0.13791E-02   880   0.239E-01    0.223E-01
DAV:  10    -0.175348349410E+04    0.58800E-03   -0.13304E-03   736   0.983E-02    0.149E-01
DAV:  11    -0.175348316618E+04    0.32792E-03   -0.42556E-03   712   0.162E-01    0.422E-02
DAV:  12    -0.175348317628E+04   -0.10100E-04   -0.97155E-04   704   0.929E-02
   1 F= -.17534832E+04 E0= -.17534832E+04  d E =-.466683E-17

  free  energy   TOTEN  =     -1753.48317628 eV
  energy  without entropy=    -1753.48317628  energy(sigma->0) =    -1753.48317628
```

It has 2 electrons more than the nominal charges would give. It started from PET-MAD's structure, slightly shaken. In 40 steps F fell by 1.30 eV, E0 ended at −1753.4832 eV, and the largest force ended at 0.197 eV/Å. Its electrons are even in number, and this run had no unpaired spins. The relaxation and the second sampling of k took 64 min of wall time on 16 CPU cores.

Its atoms are B 1 to 18, O 19 to 71, Sn 72 to 83 and Pb 84 to 98. These are the relaxed atoms nearest to the defect, and any others that moved far.

| Atom | From the defect (Å) | Offset x, y, z (Å) | Moved (Å) |
|---|---|---|---|
| B16 | 1.31 | −0.61 0.34 −1.10 | 0.38 |
| O71 | 2.04 | 0.28 −0.06 −2.02 | 0.41 |
| Pb95 | 2.12 | −0.57 1.73 1.09 | 0.19 |
| Pb98 | 2.20 | 1.84 −1.13 0.43 | 0.23 |
| O70 | 2.35 | −1.96 0.36 −1.26 | 0.19 |
| O64 | 2.85 | 0.60 0.58 2.73 | 0.44 |
| O48 | 3.09 | −2.39 0.57 1.87 | 0.31 |
| O19 | 3.15 | −0.99 −2.87 0.84 | 0.23 |
| Pb93 | 3.35 | −3.08 −1.23 0.42 | 0.10 |
| O35 | 3.38 | 3.14 0.07 −1.23 | 0.20 |
| O65 | 3.41 | 2.80 0.63 1.85 | 0.30 |
| B1 | 3.45 | −0.52 −2.67 2.12 | 0.09 |
| O21 | 3.59 | 1.30 −3.16 −1.09 | 0.13 |
| B14 | 3.59 | 1.94 0.78 2.92 | 0.21 |
| O37 | 4.72 | 3.91 −2.53 0.81 | 0.58 |
| O57 | 5.17 | −3.77 −3.38 −1.02 | 0.33 |
| O26 | 5.26 | 5.25 0.28 −0.14 | 0.35 |

These pairs are much closer than any of their kind in the perfect crystal: B–Pb at 2.60 Å.

VASP's levels round the last filled one were these, in eV.

```
 k-point     1 :       0.2300   -0.2300   -0.2080
  band No.  band energies     occupation
    370       2.5538      2.00000
    371       2.7480      2.00000
    372       2.8204      2.00000
    373       2.8472      2.00000
    374       3.2517      2.00000
    375       4.0971      2.00000
    376       5.4998      0.00000
    377       5.7137      0.00000
    378       5.9881      0.00000
    379       6.3204      0.00000
    380       6.4181      0.00000
    381       6.4872      0.00000
```

The mean potential at the atoms differs from the perfect cell's so that +0.037 eV is added to each, and the perfect cell's highest filled level, 3.310 eV, is taken away. The shares are from VASP's projections on the atoms.

| Band | Level (eV) | Filling | Atoms spanned | Largest shares |
|---|---|---|---|---|
| 375 | 0.82 | 1.00 | 7.9 | Pb95 27%, B16 16%, O71 10% |
| 376 | 2.23 | 0.00 | 45.6 | Pb90 4%, Pb92 4%, Pb95 4% |

E_defect − E_perfect = −1753.4832 − (−1764.2597) = 10.777 eV.

With the second sampling of k the same atoms gave this.

```
   1 F= -.17534108E+04 E0= -.17534108E+04  d E =-.186914E-31
```

There the difference is −1753.4108 − (−1764.1724) = 10.762 eV. The error bar is √(0.015² + 0.006²), which is rounded to 0.02 eV.

Against the pure elements, with E_F = 0, E_f = 10.777 + (−5.676) = 5.10 ± 0.02 eV. It becomes 5.10 + (−2.91) = 2.19 eV when fixed by the rival phases.

##### Its transition levels

Its lowest states cross where E_F = (5.10 − (2.22))/2 = 1.44 eV, from +2 to 0.

#### The O interstitial, from void 2

##### Charge 0

VASP printed this energy after each step of the relaxation, in eV, and then these last iterations.

```
   1 F= -.17708045E+04 E0= -.17708045E+04  d E =-.105570E-28  mag=    -0.0002
   1 F= -.17705558E+04 E0= -.17705558E+04  d E =-.177056E+04  mag=     0.0000
   2 F= -.17711033E+04 E0= -.17711033E+04  d E =-.177110E+04  mag=    -0.0000
   3 F= -.17697557E+04 E0= -.17697557E+04  d E =-.176976E+04  mag=     0.0000
   4 F= -.17713162E+04 E0= -.17713162E+04  d E =-.177132E+04  mag=     0.0000
   5 F= -.17704355E+04 E0= -.17704355E+04  d E =-.177044E+04  mag=    -0.0000
   6 F= -.17714140E+04 E0= -.17714140E+04  d E =-.177141E+04  mag=    -0.0000
   7 F= -.17709487E+04 E0= -.17709487E+04  d E =-.177095E+04  mag=    -0.0000
   8 F= -.17713972E+04 E0= -.17713972E+04  d E =-.177140E+04  mag=    -0.0000
   9 F= -.17711549E+04 E0= -.17711549E+04  d E =-.177115E+04  mag=     0.0000
  10 F= -.17714534E+04 E0= -.17714534E+04  d E =-.177145E+04  mag=    -0.0000
  11 F= -.17712850E+04 E0= -.17712850E+04  d E =-.177129E+04  mag=    -0.0000
  12 F= -.17714643E+04 E0= -.17714643E+04  d E =-.177146E+04  mag=    -0.0000
  13 F= -.17713871E+04 E0= -.17713871E+04  d E =-.177139E+04  mag=     0.0000
  14 F= -.17714886E+04 E0= -.17714886E+04  d E =-.177149E+04  mag=     0.0000
  15 F= -.17714173E+04 E0= -.17714173E+04  d E =-.177142E+04  mag=     0.0000
  16 F= -.17714849E+04 E0= -.17714849E+04  d E =-.177148E+04  mag=    -0.0000
  17 F= -.17714315E+04 E0= -.17714315E+04  d E =-.177143E+04  mag=     0.0000
  18 F= -.17715065E+04 E0= -.17715065E+04  d E =-.177151E+04  mag=     0.0000
  19 F= -.17714266E+04 E0= -.17714266E+04  d E =-.177143E+04  mag=     0.0000
  20 F= -.17715144E+04 E0= -.17715144E+04  d E =-.177151E+04  mag=    -0.0000
  21 F= -.17714565E+04 E0= -.17714565E+04  d E =-.177146E+04  mag=     0.0000
  22 F= -.17715160E+04 E0= -.17715160E+04  d E =-.177152E+04  mag=    -0.0000
  23 F= -.17714785E+04 E0= -.17714785E+04  d E =-.177148E+04  mag=     0.0000
  24 F= -.17715193E+04 E0= -.17715193E+04  d E =-.177152E+04  mag=     0.0000
  25 F= -.17714930E+04 E0= -.17714930E+04  d E =-.177149E+04  mag=    -0.0000
  26 F= -.17715101E+04 E0= -.17715101E+04  d E =-.177151E+04  mag=     0.0000
  27 F= -.17715048E+04 E0= -.17715048E+04  d E =-.177150E+04  mag=    -0.0000
   1 F= -.17715047E+04 E0= -.17715047E+04  d E =-.159023E-19  mag=     0.0000

       N       E                     dE             d eps       ncg     rms          rms(c)
DAV:   1    -0.177150484352E+04   -0.17715E+04   -0.18017E-03  1520   0.163E-01    0.635E-02
DAV:   2    -0.177150471830E+04    0.12523E-03   -0.48050E-04   944   0.901E-02    0.383E-02
DAV:   3    -0.177150481077E+04   -0.92472E-04   -0.18706E-03  1456   0.917E-02    0.553E-02
DAV:   4    -0.177150471066E+04    0.10011E-03   -0.32165E-04   944   0.681E-02
   1 F= -.17715047E+04 E0= -.17715047E+04  d E =-.159023E-19  mag=     0.0000

  free  energy   TOTEN  =     -1771.50471066 eV
  energy  without entropy=    -1771.50471066  energy(sigma->0) =    -1771.50471066
```

It has 2 holes more than the nominal charges would give. It started from PET-MAD's structure, with the bonds round one or two ions bent to hold the extra charge, slightly shaken. In 29 steps F fell by 0.70 eV, E0 ended at −1771.5047 eV, and the largest force ended at 0.439 eV/Å. The cell's moment is 0.00 μB. The relaxation and the second sampling of k took 41 min of wall time on 16 CPU cores.

Its atoms are B 1 to 18, O 19 to 73, Sn 74 to 85 and Pb 86 to 100. These are the relaxed atoms nearest to the defect, and any others that moved far or hold much spin, with the moments that VASP found in their spheres.

| Atom | From the defect (Å) | Offset x, y, z (Å) | Moved (Å) | Moment (μB) |
|---|---|---|---|---|
| O73 (the defect's) | 0.00 | 0.00 0.00 0.00 |  | 0.00 |
| Sn79 | 1.91 | 0.52 1.83 0.12 | 0.24 | 0.00 |
| Pb94 | 2.44 | 0.62 −1.18 −2.05 | 0.19 | 0.00 |
| Pb92 | 2.69 | −1.79 −0.48 1.96 | 0.10 | 0.00 |
| O71 | 2.94 | 1.89 −2.18 −0.54 | 0.12 | 0.00 |
| O44 | 2.98 | −1.45 −2.45 0.87 | 0.24 | 0.00 |
| B10 | 3.05 | −1.91 −2.34 −0.44 | 0.07 | 0.00 |
| O37 | 3.12 | −0.05 2.49 1.89 | 0.25 | 0.00 |
| O54 | 3.14 | −1.08 −2.53 −1.51 | 0.11 | 0.00 |
| O40 | 3.15 | −0.57 2.86 −1.21 | 0.09 | 0.00 |
| O48 | 3.40 | 1.37 −1.58 2.68 | 0.18 | 0.00 |
| O39 | 3.42 | 2.38 2.45 −0.10 | 0.35 | 0.00 |
| B9 | 3.45 | −1.94 2.52 −1.33 | 0.03 | 0.00 |
| Pb95 | 3.76 | 0.71 −3.48 1.21 | 0.06 | 0.00 |

VASP's levels round the last filled one were these, in eV. The second spin's were the same.

```
 spin component 1
 k-point     1 :       0.2300   -0.2300   -0.2080
  band No.  band energies     occupation
    376       2.6142      1.00000
    377       2.7036      1.00000
    378       2.8385      1.00000
    379       2.8970      1.00000
    380       2.9474      1.00000
    381       3.3377      1.00000
    382       5.6106      0.00000
    383       5.7564      0.00000
    384       5.9994      0.00000
    385       6.1721      0.00000
    386       6.5287      0.00000
    387       6.5792      0.00000
```

The mean potential at the atoms differs from the perfect cell's so that −0.007 eV is added to each, and the perfect cell's highest filled level, 3.310 eV, is taken away. The shares are from VASP's projections on the atoms.

| Band | Level (eV) | Filling | Atoms spanned | Largest shares |
|---|---|---|---|---|
| 381 | 0.02 | 1.00 | 35.9 | Sn74 7%, Sn82 7%, Sn85 5% |
| 382 | 2.29 | 0.00 | 33.5 | Sn79 10%, O73 6%, O39 5% |

E_defect − E_perfect = −1771.5047 − (−1764.2597) = −7.245 eV.

With the second sampling of k the same atoms gave this.

```
   1 F= -.17714296E+04 E0= -.17714296E+04  d E =-.176587E-26  mag=    -0.0000
```

There the difference is −1771.4296 − (−1764.1724) = −7.257 eV. The error bar is √(0.012² + 0.021²), which is rounded to 0.03 eV.

Against the pure elements, with E_F = 0, E_f = −7.245 − (−5.676) = −1.57 ± 0.03 eV. It becomes −1.57 − (−2.91) = 1.34 eV when fixed by the rival phases.

##### Charge 0, another start, started with one Sn oxidised by two

VASP printed this energy after each step of the relaxation, in eV, and then these last iterations.

```
   1 F= -.17558983E+04 E0= -.17558983E+04  d E =-.310203E-04
   1 F= -.17627234E+04 E0= -.17627234E+04  d E =-.176272E+04
   2 F= -.17675221E+04 E0= -.17675221E+04  d E =-.176752E+04
   3 F= -.17687036E+04 E0= -.17687036E+04  d E =-.176870E+04
   4 F= -.17685078E+04 E0= -.17685078E+04  d E =-.176851E+04
   5 F= -.17694180E+04 E0= -.17694180E+04  d E =-.176942E+04
   6 F= -.17693380E+04 E0= -.17693380E+04  d E =-.176934E+04
   7 F= -.17697256E+04 E0= -.17697256E+04  d E =-.176973E+04
   8 F= -.17702418E+04 E0= -.17702418E+04  d E =-.177024E+04
   9 F= -.17706249E+04 E0= -.17706249E+04  d E =-.177062E+04
  10 F= -.17704592E+04 E0= -.17704592E+04  d E =-.177046E+04
  11 F= -.17708027E+04 E0= -.17708027E+04  d E =-.177080E+04
  12 F= -.17707959E+04 E0= -.17707959E+04  d E =-.177080E+04
  13 F= -.17697231E+04 E0= -.17697231E+04  d E =-.176972E+04
  14 F= -.17710319E+04 E0= -.17710319E+04  d E =-.177103E+04
  15 F= -.17706641E+04 E0= -.17706641E+04  d E =-.177066E+04
  16 F= -.17712109E+04 E0= -.17712109E+04  d E =-.177121E+04
  17 F= -.17704530E+04 E0= -.17704530E+04  d E =-.177045E+04
  18 F= -.17711401E+04 E0= -.17711401E+04  d E =-.177114E+04
  19 F= -.17713053E+04 E0= -.17713053E+04  d E =-.177131E+04
  20 F= -.17713738E+04 E0= -.17713738E+04  d E =-.177137E+04
  21 F= -.17710011E+04 E0= -.17710011E+04  d E =-.177100E+04
  22 F= -.17713887E+04 E0= -.17713887E+04  d E =-.177139E+04
  23 F= -.17710682E+04 E0= -.17710682E+04  d E =-.177107E+04
  24 F= -.17713836E+04 E0= -.17713836E+04  d E =-.177138E+04
  25 F= -.17711928E+04 E0= -.17711928E+04  d E =-.177119E+04
  26 F= -.17714348E+04 E0= -.17714348E+04  d E =-.177143E+04
  27 F= -.17713722E+04 E0= -.17713722E+04  d E =-.177137E+04
  28 F= -.17714554E+04 E0= -.17714554E+04  d E =-.177146E+04
  29 F= -.17713917E+04 E0= -.17713917E+04  d E =-.177139E+04
  30 F= -.17714679E+04 E0= -.17714679E+04  d E =-.177147E+04
  31 F= -.17714307E+04 E0= -.17714307E+04  d E =-.177143E+04
  32 F= -.17714770E+04 E0= -.17714770E+04  d E =-.177148E+04
  33 F= -.17714638E+04 E0= -.17714638E+04  d E =-.177146E+04
  34 F= -.17714587E+04 E0= -.17714587E+04  d E =-.177146E+04
  35 F= -.17714032E+04 E0= -.17714032E+04  d E =-.177140E+04
  36 F= -.17714743E+04 E0= -.17714743E+04  d E =-.177147E+04
  37 F= -.17714554E+04 E0= -.17714554E+04  d E =-.177146E+04
  38 F= -.17714226E+04 E0= -.17714226E+04  d E =-.177142E+04
  39 F= -.17714787E+04 E0= -.17714787E+04  d E =-.177148E+04
   1 F= -.17714787E+04 E0= -.17714787E+04  d E =-.394072E-15

       N       E                     dE             d eps       ncg     rms          rms(c)
DAV:   1    -0.177147871538E+04   -0.17715E+04   -0.54512E-04   544   0.887E-02    0.323E-02
DAV:   2    -0.177147867921E+04    0.36166E-04   -0.15601E-04   432   0.496E-02    0.227E-02
DAV:   3    -0.177147870896E+04   -0.29751E-04   -0.65706E-04   584   0.593E-02    0.316E-02
DAV:   4    -0.177147867388E+04    0.35084E-04   -0.11384E-04   408   0.436E-02
   1 F= -.17714787E+04 E0= -.17714787E+04  d E =-.394072E-15

  free  energy   TOTEN  =     -1771.47867388 eV
  energy  without entropy=    -1771.47867388  energy(sigma->0) =    -1771.47867388
```

It has 2 holes more than the nominal charges would give. It started from the atoms of charge −1, with that cation's neighbours drawn in. In 41 steps F fell by 15.58 eV, E0 ended at −1771.4787 eV, and the largest force ended at 0.233 eV/Å. Its electrons are even in number, and this run had no unpaired spins. The relaxation and the second sampling of k took 66 min of wall time on 16 CPU cores.

Its atoms are B 1 to 18, O 19 to 73, Sn 74 to 85 and Pb 86 to 100. These are the relaxed atoms nearest to the defect, and any others that moved far.

| Atom | From the defect (Å) | Offset x, y, z (Å) | Moved (Å) |
|---|---|---|---|
| O73 (the defect's) | 0.00 | 0.00 0.00 0.00 |  |
| Sn79 | 1.90 | 0.43 1.85 0.09 | 0.28 |
| Pb94 | 2.43 | 0.51 −1.23 −2.03 | 0.20 |
| Pb92 | 2.74 | −1.85 −0.49 1.96 | 0.14 |
| O71 | 2.95 | 1.70 −2.35 −0.54 | 0.22 |
| O44 | 3.03 | −1.57 −2.45 0.84 | 0.19 |
| O37 | 3.12 | −0.21 2.53 1.83 | 0.17 |
| O40 | 3.17 | −0.69 2.83 −1.24 | 0.11 |
| B10 | 3.19 | −2.08 −2.38 −0.45 | 0.09 |
| O54 | 3.20 | −1.29 −2.47 −1.56 | 0.08 |
| O48 | 3.35 | 1.27 −1.57 2.67 | 0.15 |
| O39 | 3.41 | 2.27 2.54 −0.14 | 0.23 |
| B9 | 3.52 | −2.06 2.51 −1.34 | 0.04 |
| Pb97 | 3.71 | 3.06 −0.47 2.04 | 0.05 |

VASP's levels round the last filled one were these, in eV.

```
 k-point     1 :       0.2300   -0.2300   -0.2080
  band No.  band energies     occupation
    376       2.6282      2.00000
    377       2.7059      2.00000
    378       2.8309      2.00000
    379       2.8894      2.00000
    380       2.9529      2.00000
    381       3.3649      2.00000
    382       5.6017      0.00000
    383       5.7483      0.00000
    384       5.9953      0.00000
    385       6.1537      0.00000
    386       6.5293      0.00000
    387       6.6083      0.00000
```

The mean potential at the atoms differs from the perfect cell's so that −0.011 eV is added to each, and the perfect cell's highest filled level, 3.310 eV, is taken away. The shares are from VASP's projections on the atoms.

| Band | Level (eV) | Filling | Atoms spanned | Largest shares |
|---|---|---|---|---|
| 381 | 0.04 | 1.00 | 34.2 | Sn82 8%, Sn74 7%, Sn85 5% |
| 382 | 2.28 | 0.00 | 38.5 | Sn79 8%, O73 5%, O39 4% |

E_defect − E_perfect = −1771.4787 − (−1764.2597) = −7.219 eV.

With the second sampling of k the same atoms gave this.

```
   1 F= -.17714052E+04 E0= -.17714052E+04  d E =-.549726E-34
```

There the difference is −1771.4053 − (−1764.1724) = −7.233 eV. The error bar is √(0.014² + 0.006²), which is rounded to 0.02 eV.

Against the pure elements, with E_F = 0, E_f = −7.219 − (−5.676) = −1.54 ± 0.02 eV. It becomes −1.54 − (−2.91) = 1.36 eV when fixed by the rival phases. The first start shown for this charge has a formation energy lower by 0.026 eV, and that one counts.

##### Charge −1, from the atoms of charge −2

VASP printed this energy after each step of the relaxation, in eV, and then these last iterations.

```
   1 F= -.17658036E+04 E0= -.17658036E+04  d E =-.295982E-04  mag=     1.0002
   1 F= -.17643768E+04 E0= -.17643768E+04  d E =-.176438E+04  mag=     1.0000
   2 F= -.17659406E+04 E0= -.17659406E+04  d E =-.176594E+04  mag=     1.0000
   3 F= -.17657313E+04 E0= -.17657313E+04  d E =-.176573E+04  mag=     1.0000
   4 F= -.17660114E+04 E0= -.17660114E+04  d E =-.176601E+04  mag=     1.0000
   5 F= -.17661289E+04 E0= -.17661289E+04  d E =-.176613E+04  mag=     1.0000
   6 F= -.17661090E+04 E0= -.17661090E+04  d E =-.176611E+04  mag=     1.0000
   7 F= -.17661512E+04 E0= -.17661512E+04  d E =-.176615E+04  mag=     1.0000
   8 F= -.17655395E+04 E0= -.17655395E+04  d E =-.176554E+04  mag=     1.0000
   9 F= -.17662224E+04 E0= -.17662224E+04  d E =-.176622E+04  mag=     1.0000
  10 F= -.17659810E+04 E0= -.17659810E+04  d E =-.176598E+04  mag=     1.0000
  11 F= -.17663771E+04 E0= -.17663771E+04  d E =-.176638E+04  mag=     1.0000
  12 F= -.17659501E+04 E0= -.17659501E+04  d E =-.176595E+04  mag=     1.0000
  13 F= -.17664759E+04 E0= -.17664759E+04  d E =-.176648E+04  mag=     1.0000
  14 F= -.17664955E+04 E0= -.17664955E+04  d E =-.176650E+04  mag=     1.0000
  15 F= -.17661880E+04 E0= -.17661880E+04  d E =-.176619E+04  mag=     1.0000
  16 F= -.17665359E+04 E0= -.17665359E+04  d E =-.176654E+04  mag=     1.0000
  17 F= -.17665161E+04 E0= -.17665161E+04  d E =-.176652E+04  mag=     1.0000
  18 F= -.17664452E+04 E0= -.17664452E+04  d E =-.176645E+04  mag=     1.0000
  19 F= -.17665614E+04 E0= -.17665614E+04  d E =-.176656E+04  mag=     1.0000
  20 F= -.17665748E+04 E0= -.17665748E+04  d E =-.176657E+04  mag=     1.0000
  21 F= -.17665186E+04 E0= -.17665186E+04  d E =-.176652E+04  mag=     1.0000
  22 F= -.17665827E+04 E0= -.17665827E+04  d E =-.176658E+04  mag=     1.0000
  23 F= -.17665658E+04 E0= -.17665658E+04  d E =-.176657E+04  mag=     1.0000
  24 F= -.17665516E+04 E0= -.17665516E+04  d E =-.176655E+04  mag=     1.0000
  25 F= -.17665008E+04 E0= -.17665008E+04  d E =-.176650E+04  mag=     1.0000
  26 F= -.17665767E+04 E0= -.17665767E+04  d E =-.176658E+04  mag=     1.0000
  27 F= -.17665396E+04 E0= -.17665396E+04  d E =-.176654E+04  mag=     1.0000
  28 F= -.17665859E+04 E0= -.17665859E+04  d E =-.176659E+04  mag=     1.0000
  29 F= -.17665381E+04 E0= -.17665381E+04  d E =-.176654E+04  mag=     1.0000
   1 F= -.17665859E+04 E0= -.17665859E+04  d E =-.167354E-22  mag=     1.0000

       N       E                     dE             d eps       ncg     rms          rms(c)
...
DAV:   6    -0.176659168550E+04   -0.47475E-03   -0.26355E-01  2064   0.111E+00    0.554E-01
DAV:   7    -0.176658802183E+04    0.36637E-02   -0.34693E-02  2176   0.592E-01    0.350E-01
DAV:   8    -0.176658607807E+04    0.19438E-02   -0.34467E-02  2344   0.660E-01    0.178E-01
DAV:   9    -0.176658656015E+04   -0.48208E-03   -0.97590E-03  1648   0.228E-01    0.204E-01
DAV:  10    -0.176658590577E+04    0.65438E-03   -0.46211E-03  1616   0.159E-01    0.697E-02
DAV:  11    -0.176658589910E+04    0.66708E-05   -0.15030E-03  1568   0.985E-02
   1 F= -.17665859E+04 E0= -.17665859E+04  d E =-.167354E-22  mag=     1.0000

  free  energy   TOTEN  =     -1766.58589910 eV
  energy  without entropy=    -1766.58589910  energy(sigma->0) =    -1766.58589910
```

It has 1 hole more than the nominal charges would give. It started from an earlier relaxed structure of charge −2, whose atoms had ended in other places. In 31 steps F fell by 0.78 eV, E0 ended at −1766.5859 eV, and the largest force ended at 0.277 eV/Å. The cell's moment is 1.00 μB. The relaxation and the second sampling of k took 78 min of wall time on 16 CPU cores.

Its atoms are B 1 to 18, O 19 to 73, Sn 74 to 85 and Pb 86 to 100. These are the relaxed atoms nearest to the defect, and any others that moved far or hold much spin, with the moments that VASP found in their spheres.

| Atom | From the defect (Å) | Offset x, y, z (Å) | Moved (Å) | Moment (μB) |
|---|---|---|---|---|
| O73 (the defect's) | 0.00 | 0.00 0.00 0.00 |  | 0.22 |
| Sn79 | 2.02 | 1.16 1.63 0.31 | 0.12 | 0.24 |
| Pb94 | 2.37 | 1.00 −1.20 −1.78 | 0.27 | 0.00 |
| Pb92 | 2.57 | −1.34 −0.48 2.14 | 0.16 | 0.00 |
| B10 | 2.87 | −1.47 −2.46 −0.18 | 0.12 | 0.00 |
| O40 | 2.93 | −0.09 2.78 −0.90 | 0.11 | 0.00 |
| O44 | 2.96 | −1.03 −2.53 1.13 | 0.27 | 0.00 |
| O54 | 3.01 | −0.63 −2.67 −1.24 | 0.18 | 0.00 |
| B9 | 3.03 | −1.43 2.45 −1.06 | 0.05 | 0.00 |
| O71 | 3.13 | 2.32 −2.09 −0.22 | 0.14 | 0.01 |
| O37 | 3.16 | 0.39 2.37 2.05 | 0.26 | 0.05 |
| O43 | 3.55 | −1.94 1.97 −2.23 | 0.08 | 0.00 |
| O21 | 3.57 | −2.31 2.72 −0.02 | 0.07 | 0.00 |
| O53 | 3.59 | −2.82 −2.20 −0.34 | 0.05 | 0.00 |
| O39 | 4.06 | 2.68 3.04 −0.23 | 0.43 | 0.12 |

VASP's levels round the last filled one were these, in eV.

```
 spin component 1
 k-point     1 :       0.2300   -0.2300   -0.2080
  band No.  band energies     occupation
    377       2.7203      1.00000
    378       2.8546      1.00000
    379       2.8745      1.00000
    380       2.9624      1.00000
    381       3.3146      1.00000
    382       3.9189      1.00000
    383       5.6610      0.00000
    384       5.8682      0.00000
    385       6.1911      0.00000
    386       6.5349      0.00000
    387       6.5937      0.00000
    388       6.6073      0.00000
 spin component 2
 k-point     1 :       0.2300   -0.2300   -0.2080
  band No.  band energies     occupation
    376       2.6146      1.00000
    377       2.7348      1.00000
    378       2.8652      1.00000
    379       2.8828      1.00000
    380       2.9941      1.00000
    381       3.3261      1.00000
    382       5.0174      0.00000
    383       5.6735      0.00000
    384       5.8822      0.00000
    385       6.2030      0.00000
    386       6.5512      0.00000
    387       6.6069      0.00000
```

The mean potential at the atoms differs from the perfect cell's so that −0.022 eV is added to each, and the perfect cell's highest filled level, 3.310 eV, is taken away. The shares are from VASP's projections on the atoms.

| Spin | Band | Level (eV) | Filling | Atoms spanned | Largest shares |
|---|---|---|---|---|---|
| up | 382 | 0.59 | 1.00 | 5.1 | Sn79 35%, O73 22%, O39 14% |
| up | 383 | 2.33 | 0.00 | 45.9 | Pb89 4%, Pb87 4%, Sn74 4% |
| down | 381 | −0.01 | 1.00 | 37.7 | Sn82 7%, Sn74 6%, Sn78 5% |
| down | 382 | 1.68 | 0.00 | 5 | Sn79 35%, O73 23%, O39 13% |

VASP's potentials at the atoms were these, in eV.

```
       1 -30.6423       2 -30.4391       3 -30.7150       4 -30.4536       5 -30.6812
       6 -30.6653       7 -30.6939       8 -30.4554       9 -30.6553      10 -30.4225
      11 -30.7192      12 -30.6502      13 -30.7033      14 -30.5117      15 -30.6905
      16 -30.4439      17 -30.6721      18 -30.4553      19 -75.1038      20 -75.1821
      21 -75.2676      22 -75.2466      23 -75.2179      24 -75.2035      25 -75.1131
      26 -74.9831      27 -75.1792      28 -75.2086      29 -75.1101      30 -74.6210
      31 -75.1144      32 -75.1094      33 -75.0890      34 -75.2179      35 -74.9916
      36 -74.9328      37 -75.3469      38 -75.1955      39 -75.1497      40 -75.1572
      41 -75.1330      42 -75.1538      43 -75.0219      44 -74.8738      45 -75.1327
      46 -75.1888      47 -74.8596      48 -74.9400      49 -75.2364      50 -75.0309
      51 -75.1005      52 -75.1918      53 -75.0344      54 -74.8931      55 -75.0966
      56 -75.1915      57 -75.2248      58 -75.1619      59 -75.1722      60 -75.1166
      61 -75.0917      62 -75.0884      63 -75.1516      64 -75.1049      65 -75.0110
      66 -74.9355      67 -75.1919      68 -74.5394      69 -75.1656      70 -75.2513
      71 -74.8344      72 -74.9683      73 -74.0592      74-108.1225      75-108.1020
      76-108.0907      77-108.1081      78-108.0872      79-108.2810      80-108.0825
      81-108.1178      82-108.0933      83-108.1558      84-108.0345      85-108.1354
      86 -98.9270      87 -99.1513      88 -98.9573      89 -99.1227      90 -98.7485
      91 -98.8862      92 -98.8506      93 -98.9449      94 -98.7524      95 -98.7742
      96 -98.8207      97 -99.1122      98 -98.9428      99 -99.1334     100 -98.8095
```

The point-charge model gives +0.125 eV for the images. Beyond 5.51 Å the 59 far atoms' potentials differ from the model's by −0.037 V, with a scatter of 0.052 V. So E_corr = 0.125 − (−1)(−0.037) = +0.089 eV.

E_defect − E_perfect = −1766.5859 − (−1764.2597) = −2.326 eV.

With the second sampling of k the same atoms gave this.

```
   1 F= -.17665173E+04 E0= -.17665173E+04  d E =-.834753E-13  mag=     1.0000
```

There the difference is −1766.5173 − (−1764.1724) = −2.345 eV. The error bar is √(0.019² + 0.052² + 0.006²), which is rounded to 0.06 eV.

Against the pure elements, with E_F = 0, E_f = −2.326 + (0.089) − (−5.676) + (−1)(3.124) = 0.31 ± 0.06 eV. It becomes 0.31 − (−2.91) = 3.22 eV when fixed by the rival phases.

Another start ended at nearly the same energy, in 71 min of wall time on 16 CPU cores.

```
1 F= -.17665890E+04 E0= -.17665890E+04  d E =-.417354E-24  mag=     1.0000
```

##### Charge −2

VASP printed this energy after each step of the relaxation, in eV, and then these last iterations.

```
   1 F= -.17599895E+04 E0= -.17599895E+04  d E =-.550671E-05
   1 F= -.17562350E+04 E0= -.17562350E+04  d E =-.175624E+04
   2 F= -.17602294E+04 E0= -.17602294E+04  d E =-.176023E+04
   3 F= -.17592049E+04 E0= -.17592049E+04  d E =-.175920E+04
   4 F= -.17603746E+04 E0= -.17603746E+04  d E =-.176037E+04
   5 F= -.17605145E+04 E0= -.17605145E+04  d E =-.176051E+04
   6 F= -.17608637E+04 E0= -.17608637E+04  d E =-.176086E+04
   7 F= -.17608090E+04 E0= -.17608090E+04  d E =-.176081E+04
   8 F= -.17609771E+04 E0= -.17609771E+04  d E =-.176098E+04
   9 F= -.17609858E+04 E0= -.17609858E+04  d E =-.176099E+04
  10 F= -.17608253E+04 E0= -.17608253E+04  d E =-.176083E+04
  11 F= -.17611616E+04 E0= -.17611616E+04  d E =-.176116E+04
  12 F= -.17609103E+04 E0= -.17609103E+04  d E =-.176091E+04
  13 F= -.17613025E+04 E0= -.17613025E+04  d E =-.176130E+04
  14 F= -.17614276E+04 E0= -.17614276E+04  d E =-.176143E+04
  15 F= -.17609897E+04 E0= -.17609897E+04  d E =-.176099E+04
  16 F= -.17615582E+04 E0= -.17615582E+04  d E =-.176156E+04
  17 F= -.17614727E+04 E0= -.17614727E+04  d E =-.176147E+04
  18 F= -.17616898E+04 E0= -.17616898E+04  d E =-.176169E+04
  19 F= -.17617581E+04 E0= -.17617581E+04  d E =-.176176E+04
  20 F= -.17614802E+04 E0= -.17614802E+04  d E =-.176148E+04
  21 F= -.17618842E+04 E0= -.17618842E+04  d E =-.176188E+04
  22 F= -.17618026E+04 E0= -.17618026E+04  d E =-.176180E+04
  23 F= -.17619755E+04 E0= -.17619755E+04  d E =-.176198E+04
  24 F= -.17620494E+04 E0= -.17620494E+04  d E =-.176205E+04
  25 F= -.17619015E+04 E0= -.17619015E+04  d E =-.176190E+04
  26 F= -.17621132E+04 E0= -.17621132E+04  d E =-.176211E+04
  27 F= -.17621292E+04 E0= -.17621292E+04  d E =-.176213E+04
  28 F= -.17619924E+04 E0= -.17619924E+04  d E =-.176199E+04
  29 F= -.17622138E+04 E0= -.17622138E+04  d E =-.176221E+04
  30 F= -.17621131E+04 E0= -.17621131E+04  d E =-.176211E+04
  31 F= -.17622614E+04 E0= -.17622614E+04  d E =-.176226E+04
  32 F= -.17623039E+04 E0= -.17623039E+04  d E =-.176230E+04
  33 F= -.17622722E+04 E0= -.17622722E+04  d E =-.176227E+04
  34 F= -.17623281E+04 E0= -.17623281E+04  d E =-.176233E+04
  35 F= -.17623322E+04 E0= -.17623322E+04  d E =-.176233E+04
  36 F= -.17622651E+04 E0= -.17622651E+04  d E =-.176227E+04
  37 F= -.17623400E+04 E0= -.17623400E+04  d E =-.176234E+04
  38 F= -.17622968E+04 E0= -.17622968E+04  d E =-.176230E+04
  39 F= -.17623714E+04 E0= -.17623714E+04  d E =-.176237E+04
  40 F= -.17623902E+04 E0= -.17623902E+04  d E =-.176239E+04
  41 F= -.17622917E+04 E0= -.17622917E+04  d E =-.176229E+04
  42 F= -.17624037E+04 E0= -.17624037E+04  d E =-.176240E+04
  43 F= -.17623605E+04 E0= -.17623605E+04  d E =-.176236E+04
  44 F= -.17624172E+04 E0= -.17624172E+04  d E =-.176242E+04
  45 F= -.17623876E+04 E0= -.17623876E+04  d E =-.176239E+04
  46 F= -.17624283E+04 E0= -.17624283E+04  d E =-.176243E+04
  47 F= -.17624217E+04 E0= -.17624217E+04  d E =-.176242E+04
  48 F= -.17624211E+04 E0= -.17624211E+04  d E =-.176242E+04
  49 F= -.17623857E+04 E0= -.17623857E+04  d E =-.176239E+04
  50 F= -.17624335E+04 E0= -.17624335E+04  d E =-.176243E+04
  51 F= -.17624024E+04 E0= -.17624024E+04  d E =-.176240E+04
  52 F= -.17624418E+04 E0= -.17624418E+04  d E =-.176244E+04
  53 F= -.17624266E+04 E0= -.17624266E+04  d E =-.176243E+04
  54 F= -.17624299E+04 E0= -.17624299E+04  d E =-.176243E+04
  55 F= -.17623804E+04 E0= -.17623804E+04  d E =-.176238E+04
  56 F= -.17624362E+04 E0= -.17624362E+04  d E =-.176244E+04
  57 F= -.17624072E+04 E0= -.17624072E+04  d E =-.176241E+04
  58 F= -.17624451E+04 E0= -.17624451E+04  d E =-.176245E+04
  59 F= -.17624105E+04 E0= -.17624105E+04  d E =-.176241E+04
   1 F= -.17624451E+04 E0= -.17624451E+04  d E =-.502404E-28

       N       E                     dE             d eps       ncg     rms          rms(c)
...
DAV:   7    -0.176245265415E+04    0.56339E-02   -0.46137E-02  1128   0.681E-01    0.621E-01
DAV:   8    -0.176244684973E+04    0.58044E-02   -0.12814E-01  1184   0.110E+00    0.375E-01
DAV:   9    -0.176244955593E+04   -0.27062E-02   -0.37758E-02   864   0.413E-01    0.496E-01
DAV:  10    -0.176244609089E+04    0.34650E-02   -0.93249E-03   896   0.225E-01    0.273E-01
DAV:  11    -0.176244506561E+04    0.10253E-02   -0.81708E-03   920   0.193E-01    0.642E-02
DAV:  12    -0.176244508276E+04   -0.17145E-04   -0.12159E-03   648   0.850E-02
   1 F= -.17624451E+04 E0= -.17624451E+04  d E =-.502404E-28

  free  energy   TOTEN  =     -1762.44508276 eV
  energy  without entropy=    -1762.44508276  energy(sigma->0) =    -1762.44508276
```

At this charge every ion could keep its nominal one. It started from PET-MAD's structure, slightly shaken. In 61 steps F fell by 2.46 eV, E0 ended at −1762.4451 eV, and the largest force ended at 0.163 eV/Å. Its electrons are even in number, and this run had no unpaired spins. The relaxation and the second sampling of k took 113 min of wall time on 16 CPU cores.

Its atoms are B 1 to 18, O 19 to 73, Sn 74 to 85 and Pb 86 to 100. These are the relaxed atoms nearest to the defect, and any others that moved far.

| Atom | From the defect (Å) | Offset x, y, z (Å) | Moved (Å) |
|---|---|---|---|
| O73 (the defect's) | 0.00 | 0.00 0.00 0.00 |  |
| Sn79 | 2.04 | 1.25 1.57 0.35 | 0.20 |
| Pb94 | 2.31 | 0.99 −1.09 −1.78 | 0.39 |
| Pb92 | 2.46 | −1.36 −0.44 2.01 | 0.18 |
| B10 | 2.81 | −1.43 −2.40 −0.24 | 0.13 |
| O44 | 2.93 | −0.99 −2.55 1.06 | 0.31 |
| O40 | 2.94 | −0.03 2.80 −0.87 | 0.20 |
| O54 | 3.00 | −0.61 −2.62 −1.32 | 0.19 |
| B9 | 3.03 | −1.36 2.48 −1.10 | 0.13 |
| O37 | 3.05 | 0.29 2.16 2.14 | 0.59 |
| O71 | 3.11 | 2.35 −2.02 −0.26 | 0.20 |
| O53 | 3.46 | −2.76 −2.04 −0.38 | 0.09 |
| O43 | 3.55 | −1.83 2.00 −2.29 | 0.18 |
| O21 | 3.59 | −2.29 2.76 −0.10 | 0.06 |
| B7 | 4.35 | 0.88 2.85 3.17 | 0.33 |
| O39 | 4.78 | 2.79 3.78 −0.87 | 1.29 |
| B15 | 4.93 | 3.68 2.94 −1.44 | 0.51 |
| O36 | 6.47 | −5.95 −1.96 −1.63 | 0.65 |

VASP's levels round the last filled one were these, in eV.

```
 k-point     1 :       0.2300   -0.2300   -0.2080
  band No.  band energies     occupation
    377       2.7274      2.00000
    378       2.8561      2.00000
    379       2.9004      2.00000
    380       2.9951      2.00000
    381       3.2521      2.00000
    382       3.3908      2.00000
    383       5.6744      0.00000
    384       5.8541      0.00000
    385       6.2119      0.00000
    386       6.4887      0.00000
    387       6.5549      0.00000
    388       6.5721      0.00000
```

The mean potential at the atoms differs from the perfect cell's so that −0.040 eV is added to each, and the perfect cell's highest filled level, 3.310 eV, is taken away. The shares are from VASP's projections on the atoms.

| Band | Level (eV) | Filling | Atoms spanned | Largest shares |
|---|---|---|---|---|
| 382 | 0.04 | 1.00 | 13.9 | Sn79 20%, O73 14%, O37 7% |
| 383 | 2.32 | 0.00 | 46.1 | Pb87 4%, Sn85 4%, Sn82 4% |

VASP's potentials at the atoms were these, in eV.

```
       1 -30.7587       2 -30.3323       3 -30.7862       4 -30.4511       5 -30.7663
       6 -30.5967       7 -30.5446       8 -30.4483       9 -30.6242      10 -30.4736
      11 -30.6711      12 -30.6586      13 -30.7130      14 -30.5216      15 -30.3081
      16 -30.4678      17 -30.6958      18 -30.5235      19 -75.2323      20 -75.2080
      21 -75.3039      22 -75.2929      23 -75.1392      24 -75.1740      25 -75.1906
      26 -75.0614      27 -75.2221      28 -75.2812      29 -74.9978      30 -74.3942
      31 -75.1766      32 -74.8633      33 -75.1676      34 -75.3205      35 -75.0010
      36 -74.8282      37 -74.9442      38 -75.2452      39 -74.2105      40 -74.9984
      41 -75.1897      42 -75.2091      43 -75.0034      44 -74.8374      45 -75.2071
      46 -75.0962      47 -74.7866      48 -74.9052      49 -75.2156      50 -75.0419
      51 -74.9857      52 -75.1789      53 -75.0749      54 -74.9801      55 -75.0537
      56 -75.1936      57 -75.2742      58 -75.1331      59 -75.1704      60 -75.1950
      61 -74.9702      62 -75.0863      63 -75.0989      64 -75.1113      65 -74.9982
      66 -74.9562      67 -75.2017      68 -74.5671      69 -75.2242      70 -75.2122
      71 -74.8821      72 -74.9265      73 -73.7750      74-108.1159      75-108.2171
      76-108.1488      77-108.1109      78-108.1421      79-107.6055      80-108.1284
      81-108.1095      82-108.1397      83-108.1854      84-108.0176      85-108.2482
      86 -98.7827      87 -99.2669      88 -99.0133      89 -99.1936      90 -98.6894
      91 -99.0095      92 -98.7801      93 -98.9276      94 -98.8230      95 -98.8416
      96 -98.8935      97 -99.1700      98 -98.9575      99 -99.1109     100 -98.8735
```

The point-charge model gives +0.501 eV for the images. Beyond 5.51 Å the 60 far atoms' potentials differ from the model's by −0.058 V, with a scatter of 0.079 V. So E_corr = 0.501 − (−2)(−0.058) = +0.385 eV.

E_defect − E_perfect = −1762.4451 − (−1764.2597) = 1.815 eV.

With the second sampling of k the same atoms gave this.

```
   1 F= -.17623845E+04 E0= -.17623845E+04  d E =-.806717E-11
```

There the difference is −1762.3845 − (−1764.1724) = 1.788 eV. The error bar is √(0.027² + 0.158² + 0.006²), which is rounded to 0.16 eV.

Against the pure elements, with E_F = 0, E_f = 1.815 + (0.385) − (−5.676) + (−2)(3.124) = 1.63 ± 0.16 eV. It becomes 1.63 − (−2.91) = 4.53 eV when fixed by the rival phases.

Another start, from the atoms of charge −1, ended at nearly the same energy, in 64 min of wall time on 16 CPU cores.

```
1 F= -.17624325E+04 E0= -.17624325E+04  d E =-.803996E-26
```

##### Its transition levels

Its lowest states cross where E_F = (1.63 − (−1.57))/2 = 1.60 eV, from 0 to −2.

### Self-trapping

A carrier can trap itself in the perfect crystal, if the ions' relaxation pays for its confinement. To test that, it's added to the perfect supercell and started on one ion of the kind that makes up its band's edge, which needn't be the best site.

#### An added hole

VASP printed this energy after each step of the relaxation, in eV, and then these last iterations.

```
   1 F= -.17671205E+04 E0= -.17671204E+04  d E =-.170242E-03  mag=     0.9982
   1 F= -.17658495E+04 E0= -.17658495E+04  d E =-.176585E+04  mag=     0.9999
   2 F= -.17673468E+04 E0= -.17673468E+04  d E =-.176735E+04  mag=     0.9993
   3 F= -.17666950E+04 E0= -.17666950E+04  d E =-.176670E+04  mag=     1.0000
   4 F= -.17675174E+04 E0= -.17675174E+04  d E =-.176752E+04  mag=     0.9996
   5 F= -.17664889E+04 E0= -.17664889E+04  d E =-.176649E+04  mag=     1.0002
   6 F= -.17675405E+04 E0= -.17675405E+04  d E =-.176754E+04  mag=     1.0000
   7 F= -.17673447E+04 E0= -.17673447E+04  d E =-.176734E+04  mag=     1.0002
   8 F= -.17675909E+04 E0= -.17675909E+04  d E =-.176759E+04  mag=     0.9999
   9 F= -.17675043E+04 E0= -.17675043E+04  d E =-.176750E+04  mag=     1.0000
  10 F= -.17675002E+04 E0= -.17675002E+04  d E =-.176750E+04  mag=     1.0001
  11 F= -.17676253E+04 E0= -.17676253E+04  d E =-.176763E+04  mag=     1.0000
  12 F= -.17675845E+04 E0= -.17675845E+04  d E =-.176758E+04  mag=     1.0000
  13 F= -.17676389E+04 E0= -.17676389E+04  d E =-.176764E+04  mag=     1.0000
  14 F= -.17676084E+04 E0= -.17676084E+04  d E =-.176761E+04  mag=     1.0000
  15 F= -.17676479E+04 E0= -.17676479E+04  d E =-.176765E+04  mag=     1.0000
  16 F= -.17676252E+04 E0= -.17676252E+04  d E =-.176763E+04  mag=     0.9999
  17 F= -.17676530E+04 E0= -.17676530E+04  d E =-.176765E+04  mag=     1.0000
  18 F= -.17676469E+04 E0= -.17676469E+04  d E =-.176765E+04  mag=     1.0000
  19 F= -.17676435E+04 E0= -.17676435E+04  d E =-.176764E+04  mag=     1.0000
  20 F= -.17676130E+04 E0= -.17676130E+04  d E =-.176761E+04  mag=     1.0000
  21 F= -.17676491E+04 E0= -.17676491E+04  d E =-.176765E+04  mag=     1.0000
  22 F= -.17676492E+04 E0= -.17676492E+04  d E =-.176765E+04  mag=     1.0000
   1 F= -.17676491E+04 E0= -.17676491E+04  d E =-.165088E-06  mag=     1.0000

       N       E                     dE             d eps       ncg     rms          rms(c)
DAV:   1    -0.176764916115E+04   -0.17676E+04   -0.36422E-04   952   0.107E-01    0.190E-02
DAV:   2    -0.176764915876E+04    0.23858E-05   -0.20500E-04   832   0.523E-02    0.191E-02
DAV:   3    -0.176764914887E+04    0.98893E-05   -0.43013E-05   832   0.257E-02    0.132E-02
DAV:   4    -0.176764914417E+04    0.46986E-05   -0.76184E-05   832   0.437E-02
   1 F= -.17676491E+04 E0= -.17676491E+04  d E =-.165088E-06  mag=     1.0000

  free  energy   TOTEN  =     -1767.64914417 eV
  energy  without entropy=    -1767.64914401  energy(sigma->0) =    -1767.64914409
```

It started from the perfect crystal's positions, with the bonds round one or two ions bent to hold the extra charge, slightly shaken. In 24 steps F fell by 0.53 eV, E0 ended at −1767.6491 eV, and the largest force ended at 0.440 eV/Å. The cell's moment is 1.00 μB. The relaxation and the second sampling of k took 66 min of wall time on 16 CPU cores.

Its atoms are B 1 to 18, O 19 to 72, Sn 73 to 84 and Pb 85 to 99. None ended more than 0.26 Å from its place in the perfect crystal.

VASP's levels round the last filled one were these, in eV.

```
 spin component 1
 k-point     1 :       0.2300   -0.2300   -0.2080
  band No.  band energies     occupation
    373       2.5580      1.00000
    374       2.6817      1.00000
    375       2.7964      1.00000
    376       2.8114      1.00000
    377       2.8464      1.00000
    378       3.3313      1.00000
    379       5.5487      0.00000
    380       5.7377      0.00000
    381       6.0582      0.00000
    382       6.5023      0.00000
    383       6.5405      0.00000
    384       6.5496      0.00000
 spin component 2
 k-point     1 :       0.2300   -0.2300   -0.2080
  band No.  band energies     occupation
    372       2.5269      1.00000
    373       2.5942      1.00000
    374       2.7011      1.00000
    375       2.8342      1.00000
    376       2.9134      1.00000
    377       2.9353      1.00000
    378       3.4648      0.00000
    379       5.5655      0.00000
    380       5.7579      0.00000
    381       6.0765      0.00000
    382       6.5283      0.00000
    383       6.5583      0.00000
```

The mean potential at the atoms differs from the perfect cell's so that +0.023 eV is added to each, and the perfect cell's highest filled level, 3.310 eV, is taken away. The shares are from VASP's projections on the atoms.

| Spin | Band | Level (eV) | Filling | Atoms spanned | Largest shares |
|---|---|---|---|---|---|
| up | 378 | 0.04 | 1.00 | 36.3 | Sn81 6%, Sn73 6%, Sn77 6% |
| up | 379 | 2.26 | 0.00 | 45.6 | Pb88 4%, Pb86 4%, Sn75 3% |
| down | 377 | −0.35 | 1.00 | 30.6 | Sn81 8%, Sn73 8%, Sn76 6% |
| down | 378 | 0.18 | 0.00 | 31.2 | Sn81 7%, Sn73 7%, Sn77 7% |

The orbital that holds the hole, or part of it, spans 31.2 atoms and lies near the valence band's edge, so the hole has gone to the band. It didn't trap itself from this one start, though another start might find a trapped state.

#### An added electron

VASP printed this energy after each step of the relaxation, in eV, and then these last iterations.

```
   1 F= -.17580491E+04 E0= -.17580490E+04  d E =-.177022E-03  mag=     0.9961
   1 F= -.17568024E+04 E0= -.17568024E+04  d E =-.175680E+04  mag=     0.9982
   2 F= -.17584039E+04 E0= -.17584038E+04  d E =-.175840E+04  mag=     0.9972
   3 F= -.17573167E+04 E0= -.17573165E+04  d E =-.175732E+04  mag=     0.9914
   4 F= -.17585848E+04 E0= -.17585847E+04  d E =-.175858E+04  mag=     0.9957
   5 F= -.17578865E+04 E0= -.17578864E+04  d E =-.175789E+04  mag=     0.9943
   6 F= -.17586977E+04 E0= -.17586976E+04  d E =-.175870E+04  mag=     0.9950
   7 F= -.17584011E+04 E0= -.17584009E+04  d E =-.175840E+04  mag=     0.9936
   8 F= -.17587535E+04 E0= -.17587533E+04  d E =-.175875E+04  mag=     0.9944
   9 F= -.17585376E+04 E0= -.17585375E+04  d E =-.175854E+04  mag=     0.9939
  10 F= -.17587762E+04 E0= -.17587761E+04  d E =-.175878E+04  mag=     0.9941
  11 F= -.17586530E+04 E0= -.17586529E+04  d E =-.175865E+04  mag=     0.9945
  12 F= -.17587800E+04 E0= -.17587799E+04  d E =-.175878E+04  mag=     0.9944
  13 F= -.17587225E+04 E0= -.17587224E+04  d E =-.175872E+04  mag=     0.9944
  14 F= -.17587927E+04 E0= -.17587925E+04  d E =-.175879E+04  mag=     0.9941
  15 F= -.17587279E+04 E0= -.17587278E+04  d E =-.175873E+04  mag=     0.9941
  16 F= -.17588026E+04 E0= -.17588025E+04  d E =-.175880E+04  mag=     0.9941
  17 F= -.17587544E+04 E0= -.17587543E+04  d E =-.175875E+04  mag=     0.9946
  18 F= -.17587946E+04 E0= -.17587945E+04  d E =-.175879E+04  mag=     0.9944
  19 F= -.17587837E+04 E0= -.17587836E+04  d E =-.175878E+04  mag=     0.9943
  20 F= -.17587557E+04 E0= -.17587555E+04  d E =-.175876E+04  mag=     0.9943
  21 F= -.17587980E+04 E0= -.17587978E+04  d E =-.175880E+04  mag=     0.9943
  22 F= -.17587799E+04 E0= -.17587798E+04  d E =-.175878E+04  mag=     0.9942
  23 F= -.17587674E+04 E0= -.17587672E+04  d E =-.175877E+04  mag=     0.9946
   1 F= -.17587673E+04 E0= -.17587672E+04  d E =-.234960E-03  mag=     0.9946
   1 F= -.17588026E+04 E0= -.17588025E+04  d E =-.254200E-03  mag=     0.9941

       N       E                     dE             d eps       ncg     rms          rms(c)
...
DAV:   7    -0.175881101780E+04    0.65853E-02   -0.33155E-02  1968   0.572E-01    0.652E-01
DAV:   8    -0.175880238702E+04    0.86308E-02   -0.11292E-01  2184   0.967E-01    0.263E-01
DAV:   9    -0.175880566929E+04   -0.32823E-02   -0.37331E-02  1808   0.408E-01    0.412E-01
DAV:  10    -0.175880341203E+04    0.22573E-02   -0.46247E-03  1872   0.171E-01    0.254E-01
DAV:  11    -0.175880247633E+04    0.93571E-03   -0.99439E-03  1536   0.223E-01    0.532E-02
DAV:  12    -0.175880258044E+04   -0.10411E-03   -0.18085E-03  1472   0.124E-01
   1 F= -.17588026E+04 E0= -.17588025E+04  d E =-.254200E-03  mag=     0.9941

  free  energy   TOTEN  =     -1758.80258044 eV
  energy  without entropy=    -1758.80232624  energy(sigma->0) =    -1758.80245334
```

It started from the perfect crystal's positions, with the bonds round one or two ions bent to hold the extra charge, slightly shaken. In 26 steps F fell by 0.75 eV, E0 ended at −1758.8024 eV, and the largest force ended at 0.231 eV/Å. The cell's moment is 0.99 μB. The relaxation and the second sampling of k took 56 min of wall time on 16 CPU cores.

Its atoms are B 1 to 18, O 19 to 72, Sn 73 to 84 and Pb 85 to 99. None ended more than 0.09 Å from its place in the perfect crystal.

VASP's levels round the last filled one were these, in eV.

```
 spin component 1
 k-point     1 :       0.2300   -0.2300   -0.2080
  band No.  band energies     occupation
    374       2.6701      1.00000
    375       2.7827      1.00000
    376       2.8113      1.00000
    377       2.8387      1.00000
    378       3.3006      1.00000
    379       5.3822      0.99706
    380       5.6196      0.00000
    381       5.8911      0.00000
    382       6.3801      0.00000
    383       6.3910      0.00000
    384       6.4405      0.00000
    385       6.5016      0.00000
 spin component 2
 k-point     1 :       0.2300   -0.2300   -0.2080
  band No.  band energies     occupation
    373       2.5512      1.00000
    374       2.6883      1.00000
    375       2.8004      1.00000
    376       2.8331      1.00000
    377       2.8599      1.00000
    378       3.3133      1.00000
    379       5.4601      0.00294
    380       5.6846      0.00000
    381       5.9683      0.00000
    382       6.4476      0.00000
    383       6.4600      0.00000
    384       6.5053      0.00000
```

The mean potential at the atoms differs from the perfect cell's so that 0.000 eV is added to each, and the perfect cell's highest filled level, 3.310 eV, is taken away. The shares are from VASP's projections on the atoms.

| Spin | Band | Level (eV) | Filling | Atoms spanned | Largest shares |
|---|---|---|---|---|---|
| up | 379 | 2.07 | 1.00 | 45.6 | Pb88 4%, Pb86 4%, Pb91 4% |
| up | 380 | 2.31 | 0.00 | 45.4 | Pb88 4%, Pb93 4%, Pb98 4% |
| down | 378 | 0.00 | 1.00 | 40.6 | Sn81 6%, Sn73 6%, Sn77 5% |
| down | 379 | 2.15 | 0.00 | 46 | Pb88 4%, Pb86 4%, Pb91 4% |

The orbital that holds the electron, or part of it, spans 45.6 atoms and lies near the conduction band's edge, so the electron has gone to the band. It didn't trap itself from this one start, though another start might find a trapped state.

### All the formation energies

| Defect | Charge | fixed by the rival phases (eV) | Error bar (eV) |
|---|---|---|---|
| Sn vacancy | 0 | 3.45 | 0.04 |
| Sn vacancy | −1 | 4.28 | 0.11 |
| Sn vacancy | −2 | 5.09 | 0.26 |
| Sn interstitial | +2 | 0.47 | 0.15 |
| Sn interstitial | +1 | 1.26 | 0.08 |
| Sn interstitial | 0 | 2.21 | 0.04 |
| Sn-on-B antisite | +1 | −0.24 | 0.09 |
| Sn-on-B antisite | 0 | 1.58 | 0.01 |
| Sn-on-B antisite | −1 | 2.43 | 0.07 |
| Sn-on-Pb antisite | +2 | 0.53 | 0.30 |
| Sn-on-Pb antisite | 0 | −0.28 | 0.01 |
| B vacancy | +1 | 3.32 | 0.14 |
| B vacancy | 0 | 4.61 | 0.01 |
| B vacancy | −1 | 6.20 | 0.28 |
| B vacancy | −2 | 7.33 | 0.25 |
| B vacancy | −3 | 8.33 | 0.33 |
| B interstitial | +1 | 3.16 | 0.21 |
| B-on-Sn antisite | +1 | −0.57 | 0.07 |
| B-on-Pb antisite | +1 | −0.90 | 0.10 |
| Pb vacancy | −2 | 5.01 | 0.18 |
| Pb interstitial | +2 | 0.19 | 0.12 |
| Pb interstitial | +1 | 1.22 | 0.06 |
| Pb interstitial | 0 | 2.75 | 0.05 |
| Pb-on-Sn antisite | 0 | 0.32 | 0.01 |
| Pb-on-B antisite | +1 | 2.17 | 0.27 |
| Pb-on-B antisite | 0 | 2.65 | 0.06 |
| Pb-on-B antisite | −1 | 3.28 | 0.09 |
| O vacancy | +2 | −0.69 | 0.20 |
| O vacancy | +1 | 0.84 | 0.08 |
| O vacancy | 0 | 2.19 | 0.02 |
| O interstitial | 0 | 1.34 | 0.03 |
| O interstitial | −1 | 3.22 | 0.06 |
| O interstitial | −2 | 4.53 | 0.16 |

These are for a Fermi level at the valence band's top, and each grows by its charge times the Fermi level.

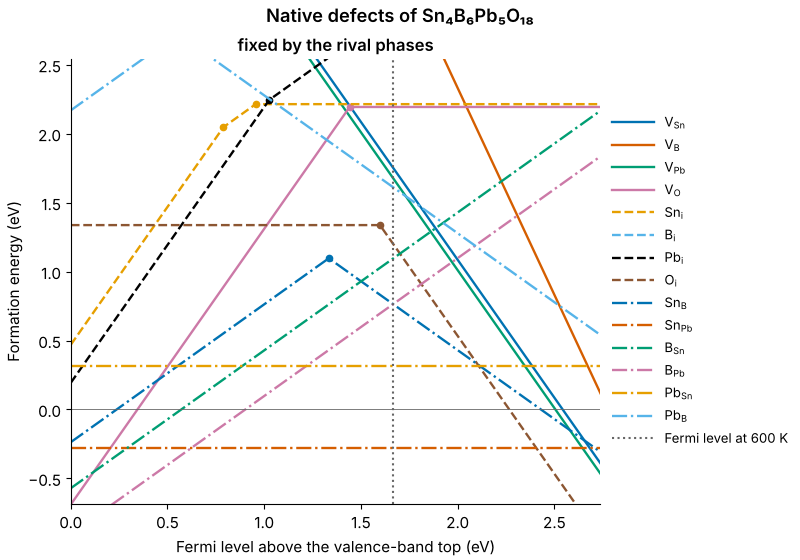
Each defect's formation energy against the Fermi level, in the lowest of the charge states that gave an energy, at the chemical potentials that the rival phases calculated here fix. A line's slope is the charge, and a dot is a transition level. Vacancies (V) are solid, interstitials (i) dashed and antisites dash-dotted. The dotted line is the Fermi level at which the undoped crystal is neutral at 600 K. Lines above 2.5 eV or below −0.7 eV are cut off.

| Defect | Transition levels (eV above the valence band's top) |
|---|---|
| Sn vacancy | (0/−2) at 0.82 ± 0.13 |
| Sn interstitial | (+2/+1) at 0.79 ± 0.16; (+1/0) at 0.96 ± 0.08 |
| Sn-on-B antisite | (+1/−1) at 1.33 ± 0.05 |
| Sn-on-Pb antisite | 0 throughout, of the charges tried |
| B vacancy | (+1/−3) at 1.25 ± 0.09 |
| B interstitial | only +1 is known (no energy for charge +3 and +2) |
| B-on-Sn antisite | +1 throughout, of the charges tried |
| B-on-Pb antisite | +1 throughout, of the charges tried |
| Pb vacancy | −2 throughout, of the charges tried |
| Pb interstitial | (+2/+1) at 1.03 ± 0.14; (+1/0) at 1.53 ± 0.07 |
| Pb-on-Sn antisite | 0 throughout, of the charges tried |
| Pb-on-B antisite | (+1/0) at 0.48 ± 0.24; (0/−1) at 0.63 ± 0.11 |
| O vacancy | (+2/0) at 1.44 ± 0.10 |
| O interstitial | (0/−2) at 1.60 ± 0.08 |

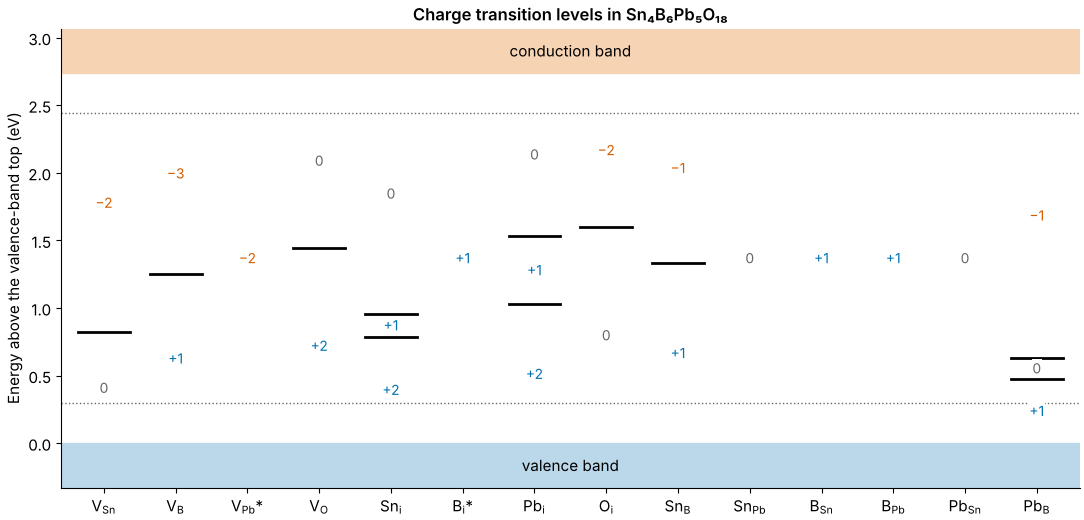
Each defect's transition levels in the gap, as black bars, with the charge that it takes for a Fermi level between them. Only some charges were tried, so a level can be missing, most of all for a dear defect. A defect without a bar keeps one of those charges across the gap, and a range too narrow for a label has none. A star marks one for which some charge gave no energy, so that its levels may be incomplete or misplaced. The band edges are HSE06's, and the dotted lines are those of r²SCAN+rVV10.

### Disorder that keeps the composition

A set of defects that changes neither the composition nor the charge has an energy that depends on no chemical potential or band edge. Its members are far apart, and take the cheapest of their calculated charges that cancel, one for each kind. Where a charge gave no energy, that can force unlikely ones, and the sum is only an upper bound. In its error bar their changes with k add with their signs.

| Set | Defects | Their E_f against the pure elements (eV) | Sum (eV) | For each defect (eV) |
|---|---|---|---|---|
| Sn–Pb exchange | Sn-on-Pb antisite at 0, Pb-on-Sn antisite at 0 | (−0.29) + (0.32) | 0.03 ± 0.02 | 0.02 |
| Sn–B exchange | Sn-on-B antisite at −1, B-on-Sn antisite at +1 | (4.77) + (−2.91) | 1.86 ± 0.10 | 0.93 |
| B–Pb exchange | B-on-Pb antisite at +1, Pb-on-B antisite at −1 | (−3.24) + (5.62) | 2.38 ± 0.14 | 1.19 |
| O Frenkel pair | O vacancy at 0, O interstitial at 0 | (5.10) + (−1.57) | 3.53 ± 0.04 | 1.77 |
| Schottky set | 6 × B vacancy at −3, 18 × O vacancy at +2, 5 × Pb vacancy at −2, 4 × Sn vacancy at −2 | 6 × (10.59) + 18 × (2.22) + 5 × (4.93) + 4 × (5.01), with 33 atoms returned to the crystal at −1.974 each | 82.98 ± 4.29 | 2.51 |
| Pb Frenkel pair | Pb vacancy at −2, Pb interstitial at +2 | (4.93) + (0.28) | 5.20 ± 0.22 | 2.60 |
| Sn Frenkel pair | Sn vacancy at −1, Sn interstitial at +1 | (4.20) + (1.34) | 5.53 ± 0.15 | 2.77 |
| B Frenkel pair | B vacancy at −1, B interstitial at +1 | (8.45) + (0.90) | 9.35 ± 0.34 | 4.68 |

### A larger supercell

The error bars leave out the supercell's size, so the leading defects were relaxed again in 165 atoms, a cell with edges of 14.91, 14.98 and 15.11 Å. Only the directions in which it grew are tested. Each started from the smaller cell's displacements, with the k-point (0.147, 0.187, −0.250).

The perfect supercell's runs took 97 min of wall time on 16 CPU cores. VASP's last iterations for it, and its energy in eV, were these.

```
       N       E                     dE             d eps       ncg     rms          rms(c)
DAV:   1    -0.294030588289E+04   -0.29403E+04   -0.61786E-04   808   0.229E-01    0.185E-02
DAV:   2    -0.294030589652E+04   -0.13625E-04   -0.41161E-04   688   0.657E-02    0.228E-02
DAV:   3    -0.294030590468E+04   -0.81645E-05   -0.14383E-04   656   0.263E-02    0.251E-02
DAV:   4    -0.294030592967E+04   -0.24987E-04   -0.80782E-05   656   0.303E-02
   1 F= -.29403059E+04 E0= -.29403059E+04  d E =-.167028E-31

  free  energy   TOTEN  =     -2940.30592967 eV
  energy  without entropy=    -2940.30592967  energy(sigma->0) =    -2940.30592967
```

It printed this electrostatic potential at each atom, as an electron's energy in eV. Its atoms are B 1 to 30, O 31 to 120, Sn 121 to 140 and Pb 141 to 165.

```
       1 -30.6322       2 -30.4896       3 -30.7386       4 -30.4430       5 -30.7092
       6 -30.6698       7 -30.6320       8 -30.4783       9 -30.7334      10 -30.4401
      11 -30.7027      12 -30.6477      13 -30.6079      14 -30.5010      15 -30.7154
      16 -30.4564      17 -30.6834      18 -30.6490      19 -30.6038      20 -30.5096
      21 -30.7002      22 -30.4665      23 -30.6632      24 -30.6710      25 -30.6096
      26 -30.5043      27 -30.7232      28 -30.4603      29 -30.6888      30 -30.6789
      31 -75.1087      32 -75.1613      33 -75.3062      34 -75.2734      35 -75.1990
      36 -75.1853      37 -75.1538      38 -75.0070      39 -75.1736      40 -75.2102
      41 -75.0190      42 -74.9274      43 -75.2209      44 -75.1009      45 -75.1066
      46 -75.1985      47 -74.9557      48 -74.9433      49 -75.1071      50 -75.1474
      51 -75.2930      52 -75.2680      53 -75.1938      54 -75.1610      55 -75.1397
      56 -75.0028      57 -75.1936      58 -75.2109      59 -75.0067      60 -74.9208
      61 -75.2155      62 -75.0791      63 -75.1041      64 -75.1976      65 -74.9519
      66 -74.9433      67 -75.0819      68 -75.1764      69 -75.2734      70 -75.2444
      71 -75.2190      72 -75.1758      73 -75.1240      74 -75.0189      75 -75.1774
      76 -75.1940      77 -75.0239      78 -74.9409      79 -75.1946      80 -75.0769
      81 -75.0793      82 -75.1810      83 -74.9642      84 -74.9616      85 -75.0809
      86 -75.1824      87 -75.2908      88 -75.2372      89 -75.2254      90 -75.1908
      91 -75.1089      92 -75.0307      93 -75.1596      94 -75.1649      95 -75.0345
      96 -74.9480      97 -75.1759      98 -75.1009      99 -75.0722     100 -75.1751
     101 -74.9744     102 -74.9683     103 -75.0874     104 -75.1762     105 -75.3025
     106 -75.2592     107 -75.2204     108 -75.1971     109 -75.1326     110 -75.0254
     111 -75.1466     112 -75.1886     113 -75.0329     114 -74.9398     115 -75.2023
     116 -75.1115     117 -75.0882     118 -75.1685     119 -74.9743     120 -74.9580
     121-108.0602     122-108.1369     123-108.1089     124-108.0768     125-108.0499
     126-108.1335     127-108.1000     128-108.0662     129-108.0508     130-108.1409
     131-108.0971     132-108.0752     133-108.0669     134-108.1465     135-108.1119
     136-108.0817     137-108.0697     138-108.1423     139-108.1165     140-108.0810
     141 -98.9069     142 -99.1370     143 -98.9033     144 -99.1166     145 -98.7333
     146 -98.8853     147 -99.1315     148 -98.9113     149 -99.1244     150 -98.7415
     151 -98.9011     152 -99.1332     153 -98.8918     154 -99.1346     155 -98.7550
     156 -98.9202     157 -99.1435     158 -98.8733     159 -99.1370     160 -98.7669
     161 -98.9246     162 -99.1462     163 -98.8809     164 -99.1239     165 -98.7459
```

#### The Sn-on-Pb antisite at 0

VASP's energies, step by step, were these.

```
   1 F= -.29089399E+04 E0= -.29089399E+04  d E =-.157158E-22
   1 F= -.29070438E+04 E0= -.29070438E+04  d E =-.290704E+04
   2 F= -.29087463E+04 E0= -.29087463E+04  d E =-.290875E+04
   3 F= -.29089933E+04 E0= -.29089933E+04  d E =-.290899E+04
   4 F= -.29086479E+04 E0= -.29086479E+04  d E =-.290865E+04
   5 F= -.29089737E+04 E0= -.29089737E+04  d E =-.290897E+04
   6 F= -.29088692E+04 E0= -.29088692E+04  d E =-.290887E+04
   7 F= -.29090002E+04 E0= -.29090002E+04  d E =-.290900E+04
   8 F= -.29088313E+04 E0= -.29088313E+04  d E =-.290883E+04
   9 F= -.29089952E+04 E0= -.29089952E+04  d E =-.290900E+04
  10 F= -.29089226E+04 E0= -.29089226E+04  d E =-.290892E+04
  11 F= -.29090171E+04 E0= -.29090171E+04  d E =-.290902E+04
  12 F= -.29089416E+04 E0= -.29089416E+04  d E =-.290894E+04
  13 F= -.29090165E+04 E0= -.29090165E+04  d E =-.290902E+04
  14 F= -.29089807E+04 E0= -.29089807E+04  d E =-.290898E+04
  15 F= -.29090102E+04 E0= -.29090102E+04  d E =-.290901E+04
  16 F= -.29089800E+04 E0= -.29089800E+04  d E =-.290898E+04
  17 F= -.29090238E+04 E0= -.29090238E+04  d E =-.290902E+04
  18 F= -.29089689E+04 E0= -.29089689E+04  d E =-.290897E+04
  19 F= -.29090328E+04 E0= -.29090328E+04  d E =-.290903E+04
  20 F= -.29089624E+04 E0= -.29089624E+04  d E =-.290896E+04
  21 F= -.29090274E+04 E0= -.29090274E+04  d E =-.290903E+04
  22 F= -.29089868E+04 E0= -.29089868E+04  d E =-.290899E+04
  23 F= -.29090221E+04 E0= -.29090221E+04  d E =-.290902E+04
  24 F= -.29089709E+04 E0= -.29089709E+04  d E =-.290897E+04
  25 F= -.29090301E+04 E0= -.29090301E+04  d E =-.290903E+04
  26 F= -.29089481E+04 E0= -.29089481E+04  d E =-.290895E+04
   1 F= -.29090301E+04 E0= -.29090301E+04  d E =-.179037E-18

  free  energy   TOTEN  =     -2909.03006861 eV
  energy  without entropy=    -2909.03006861  energy(sigma->0) =    -2909.03006861
```

The difference from the perfect cell is −2909.0301 − (−2940.3059) = 31.276 eV. So the formation energy changes by (31.276) − (31.277) = 0.00 eV. The relaxation took 133 min of wall time on 16 CPU cores.

#### The Pb-on-Sn antisite at 0

VASP's energies, step by step, were these.

```
   1 F= -.29714617E+04 E0= -.29714617E+04  d E =-.111214E-12
   1 F= -.29691530E+04 E0= -.29691530E+04  d E =-.296915E+04
   2 F= -.29712224E+04 E0= -.29712224E+04  d E =-.297122E+04
   3 F= -.29715056E+04 E0= -.29715056E+04  d E =-.297151E+04
   4 F= -.29712449E+04 E0= -.29712449E+04  d E =-.297124E+04
   5 F= -.29715141E+04 E0= -.29715141E+04  d E =-.297151E+04
   6 F= -.29713893E+04 E0= -.29713893E+04  d E =-.297139E+04
   7 F= -.29715288E+04 E0= -.29715288E+04  d E =-.297153E+04
   8 F= -.29714373E+04 E0= -.29714373E+04  d E =-.297144E+04
   9 F= -.29715392E+04 E0= -.29715392E+04  d E =-.297154E+04
  10 F= -.29714564E+04 E0= -.29714564E+04  d E =-.297146E+04
  11 F= -.29715356E+04 E0= -.29715356E+04  d E =-.297154E+04
  12 F= -.29714997E+04 E0= -.29714997E+04  d E =-.297150E+04
  13 F= -.29715393E+04 E0= -.29715393E+04  d E =-.297154E+04
  14 F= -.29714925E+04 E0= -.29714925E+04  d E =-.297149E+04
  15 F= -.29715424E+04 E0= -.29715424E+04  d E =-.297154E+04
  16 F= -.29714882E+04 E0= -.29714882E+04  d E =-.297149E+04
   1 F= -.29715424E+04 E0= -.29715424E+04  d E =-.170951E-27

  free  energy   TOTEN  =     -2971.54237973 eV
  energy  without entropy=    -2971.54237973  energy(sigma->0) =    -2971.54237973
```

The difference from the perfect cell is −2971.5424 − (−2940.3059) = −31.236 eV. So the formation energy changes by (−31.236) − (−31.243) = +0.01 eV. The relaxation took 112 min of wall time on 16 CPU cores.

The tables and diagrams keep the smaller cell's energies, so that all the defects are treated alike.

### Equilibrium

A charge state's concentration is its sites per cm³ times exp(−E_f/kT), held below the number of sites, which a defect's charges share, and the Fermi level is where all charges cancel. Different defects don't compete for a site. Only the chosen site and its equivalents are counted. The entropy of vibrations and of spins is left out, as are clusters of defects. Free carriers follow Boltzmann's statistics in one parabolic valley, whose mass comes from the curvatures along x, y and z at the band's very edge. Those are taken from the calculation that relaxed the crystal. In a band this undercounts the states, and so the carriers, if there are several valleys, other bands near the edge, or a heavy direction between the axes. For holes the inverse masses along x, y and z are 0.808, 1.186 and 0.525, so the mass is (1² × 1.24 × 0.84 × 1.90)^(1/3) = 1.26, where the first factor is the edge's degeneracy. For electrons the inverse masses along x, y and z are 1.543, 0.273 and 2.016, so the mass is (1² × 0.65 × 3.66 × 0.50)^(1/3) = 1.06, where the first factor is the edge's degeneracy. A band then offers 2(2πmkT/h²)^(3/2) states, which at 600 K is 1.0×10²⁰ cm⁻³ for holes and 7.7×10¹⁹ cm⁻³ for electrons. The temperatures are chosen to show the trend, and aren't a recipe for growth. The crystal may not survive the higher ones.

#### fixed by the rival phases

|  | 450 K | 600 K | 750 K | 900 K | E_f at 600 K (eV) |
|---|---|---|---|---|---|
| Fermi level (eV) | 1.67 | 1.67 | 1.67 | 1.67 |  |
| Sn-on-Pb antisite at 0 (cm⁻³) | 1.9×10²¹ | 1.9×10²¹ | 1.9×10²¹ | 1.8×10²¹ | −0.28 |
| Pb-on-Sn antisite at 0 (cm⁻³) | 5.5×10¹⁷ | 4.2×10¹⁸ | 1.4×10¹⁹ | 3.2×10¹⁹ | 0.32 |
| Sn-on-B antisite at −1 (cm⁻³) | 5.3×10¹² | 7.3×10¹⁴ | 1.4×10¹⁶ | 1.0×10¹⁷ | 0.76 |
| B-on-Pb antisite at +1 (cm⁻³) | 5.3×10¹² | 7.2×10¹⁴ | 1.4×10¹⁶ | 1.0×10¹⁷ | 0.76 |
| B-on-Sn antisite at +1 (cm⁻³) | 1.0×10⁹ | 1.2×10¹² | 8.3×10¹³ | 1.4×10¹⁵ | 1.10 |
| O interstitial at −2 (cm⁻³) | 6.7×10⁷ | 1.5×10¹¹ | 1.6×10¹³ | 3.6×10¹⁴ | 1.20 |
| O interstitial at 0 (cm⁻³) | 2.0×10⁶ | 1.1×10¹⁰ | 2.0×10¹² | 6.2×10¹³ | 1.34 |
| Sn-on-B antisite at +1 (cm⁻³) | 1.9×10⁵ | 1.9×10⁹ | 4.7×10¹¹ | 1.9×10¹³ | 1.43 |
| O interstitial at −1 (cm⁻³) | 7.4×10³ | 1.7×10⁸ | 6.8×10¹⁰ | 3.8×10¹² | 1.55 |
| Sn-on-B antisite at 0 (cm⁻³) | 3.4×10³ | 9.3×10⁷ | 4.3×10¹⁰ | 2.5×10¹² | 1.58 |
| Pb-on-B antisite at −1 (cm⁻³) | 1.7×10³ | 5.5×10⁷ | 2.8×10¹⁰ | 1.8×10¹² | 1.61 |
| Pb vacancy at −2 (cm⁻³) | 3.1×10² | 1.5×10⁷ | 1.0×10¹⁰ | 7.7×10¹¹ | 1.68 |
| Sn vacancy at −2 (cm⁻³) | 4.4×10¹ | 3.6×10⁶ | 3.2×10⁹ | 2.9×10¹¹ | 1.75 |
| O vacancy at 0 (cm⁻³) | under 1 | 7.1×10² | 3.4×10⁶ | 9.8×10⁸ | 2.19 |
| Free holes (cm⁻³) | 1.4×10¹ | 1.0×10⁶ | 8.9×10⁸ | 8.6×10¹⁰ |  |
| Free electrons (cm⁻³) | 5.0×10⁷ | 7.7×10¹⁰ | 6.8×10¹² | 1.4×10¹⁴ |  |
| Fermi level after cooling to 300 K (eV) | 2.04 | 2.22 | 2.31 | 1.64 |  |
| Free holes after cooling (cm⁻³) | under 1 | under 1 | under 1 | under 1 |  |
| Free electrons after cooling (cm⁻³) | 4.5×10⁷ | 5.0×10¹⁰ | 1.8×10¹² | 1.1×10¹ |  |

The neutrality was solved again 300 times, with each formation energy drawn independently from its error bar. The middle 68% of those put the Fermi level at 600 K at 1.61 to 1.73 eV and the Sn-on-Pb antisite at 0 at 1.9×10²¹ cm⁻³, and after cooling gave under 1 free holes and 1.1×10⁰ to 2.1×10¹¹ free electrons per cm³.

When fixed by the rival phases, the Sn-on-Pb antisite at 0 fills 100% of the sites equivalent to its own at 600 K, which is beyond the dilute limit, so the figures only show that such disorder is easy.

In cooling, each kind of defect keeps the number that it had when hot, and only its charge changes.

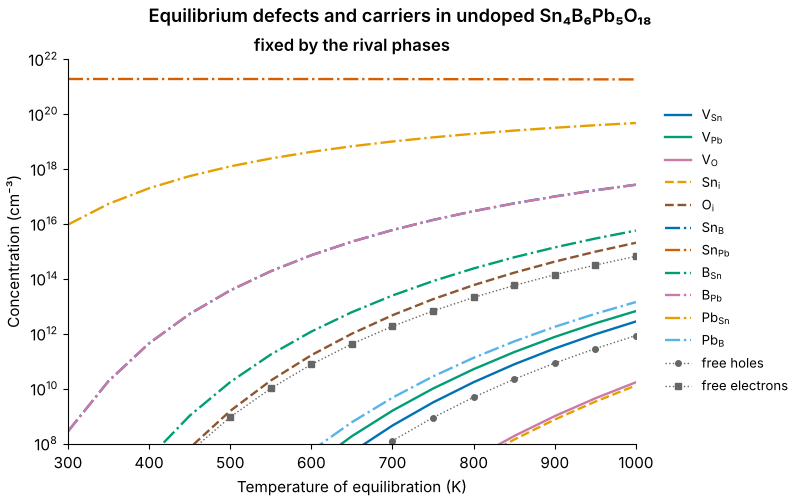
The concentrations of defects, summed over their charge states, and of carriers, if the crystal reaches equilibrium at each temperature. The formation energies and chemical potentials are those at 0 K. Two defects that compensate each other have nearly the same curve, so one can hide the other. What stays below the axis is left out.



### Limits on doping

Doping moves the Fermi level towards a band, which makes the defects of opposite sign cheaper, and it stops where one of them costs nothing. Each limit is taken at the point of the chemical potentials' region that favours it most, which a linear programme finds, and which can lie between corners. For p-type doping that is Δμ = 0.08 eV for Sn, −2.26 eV for B, 0.08 eV for Pb and −2.91 eV for O. For n-type doping that is Δμ = 0.08 eV for Sn, −2.26 eV for B, 0.08 eV for Pb and −2.91 eV for O. Even under the best conditions for p-type doping, the B-on-Pb antisite at +1 costs nothing once the Fermi level falls to 0.90 eV, which is 0.90 eV short of the valence band. Even under the best conditions for n-type doping, the O interstitial at −2 costs nothing once the Fermi level rises to 2.27 eV, which is 0.47 eV short of the conduction band. This says nothing of whether a suitable dopant exists.

### Limits

The supercell has 99 atoms. In 165 atoms the energy changed by 0.00 eV for the Sn-on-Pb antisite at 0 and +0.01 eV for the Pb-on-Sn antisite at 0. Each kind was calculated on one site, from one start for each charge, except for the few that were started again, where the lowest corrected formation energy counts. Clusters and impurities are left out, so the commonest defect is only that among defects of single atoms. The crystal has covalent B–O bonds, so a defect of a whole bonded group, which wasn't tried, could be cheaper. The diagrams, the sets and the equilibrium lack the B interstitial at +3 and B interstitial at +2, for which no run reached a usable energy. Of the 33 states that count, 3 hadn't finished relaxing. In 30 of the others the energy had nearly stopped falling, but a force of over 0.1 eV/Å was left. The error bars cover the k-points, the charge correction and the unfinished relaxation, and leave out the cell's size, the functional and any lower minimum that no start found. The two functionals put the valence and conduction edges 0.30 and 0.30 eV apart. A level's distance from an edge depends on the functional by at least that much, and by more for any that gives a wider gap than HSE06. A level outside the semilocal gap is in the gap only by that shift, and may really be shallow. Charges beyond those listed weren't tried. Semilocal DFT tends to bind holes too weakly. Only one of the polymorph's orderings was used, and it stands for orderings with 44% of the weight at 300 K.

Further known sources of error: the form of the fit or interpolation; the mesh of k-points or wave vectors.

## Dopants and hydrogen in polymorph F2 of Sn₄B₆Pb₅O₁₈

### The set-up

A dopant is useful if it takes a site as an ion of another charge, and leaves its spare electron or hole in a band. For each of the crystal's ions, the ion of one charge more or less that is nearest to it in tabulated radius, from a list of common dopants, was tried where one was near enough. The table has no radius for Sn at +2, so an estimate stood in. Hydrogen, which gets into most crystals, was put between the sites.

The supercell of 99 atoms, the settings of VASP's r²SCAN+rVV10, the formation energy and the crystal's chemical potentials are those of the native point defects. There the perfect cell's energy was −1764.2597 eV, and HSE06's band edges gave E_v = 3.124 eV and a gap of 2.74 eV.

### The dopants' chemical potentials

Each dopant is as rich as it can be without forming its pure element, or one of a few of its binaries with the crystal's elements. Unlike the crystal's own competing phases, these keep their calculated energies. Its other compounds weren't calculated, and any that form first would raise its formation energy, so these values favour dissolving it. The transition levels don't depend on that. A substitute was tried ionised and neutral, and with one more carrier if the neutral one kept its first, since two carriers together can be cheaper than one.

VASP's last line for each pure dopant is this, with the cell that it's for.

```
Ag1     1 F= -.21035940E+02 E0= -.21035164E+02  d E =-.155172E-02
N8      1 F= -.71353963E+02 E0= -.71353963E+02  d E =-.110970E-37
F4      1 F= -.11426469E+02 E0= -.11426469E+02  d E =-.148604E-58
Si2     1 F= -.17405182E+02 E0= -.17405182E+02  d E =-.170225E-09
La2     1 F= -.59036755E+02 E0= -.59027918E+02  d E =-.176738E-01
H2      1 F= -.68199768E+01 E0= -.68199768E+01  d E =-.303716E-40
```

So for each atom they have −21.0352 eV for Ag, −8.9192 eV for N, −2.8566 eV for F, −8.7026 eV for Si, −29.5140 eV for La and −3.4100 eV for H.

For the binaries it printed these.

```
O2Ag4       1 F= -.96500126E+02 E0= -.96500126E+02  d E =-.935247E-18
O2Ag6       1 F= -.13889612E+03 E0= -.13889276E+03  d E =-.672092E-02
Ag2O2       1 F= -.54335470E+02 E0= -.54331093E+02  d E =-.875395E-02
B2N2        1 F= -.38212613E+02 E0= -.38212613E+02  d E =-.418758E-25
Sn4F8       1 F= -.14888806E+03 E0= -.14888806E+03  d E =-.456055E-34
F4Sn1       1 F= -.48795775E+02 E0= -.48795775E+02  d E =-.116894E-47
Pb1F2       1 F= -.69285562E+02 E0= -.69285562E+02  d E =-.120250E-14
Si3O6       1 F= -.88068474E+02 E0= -.88068474E+02  d E =-.595657E-55
La2O3       1 F= -.95201155E+02 E0= -.95201155E+02  d E =-.177122E-37
B4H12       1 F= -.70816866E+02 E0= -.70816866E+02  d E =-.732580E-30
B5H9        1 F= -.67862493E+02 E0= -.67862493E+02  d E =-.459561E-12
H8O4        1 F= -.62948290E+02 E0= -.62948290E+02  d E =-.252771E-42
```

A binary D_m X_n with a formation energy ΔH from the pure elements allows at most Δμ(D) = (ΔH − n Δμ(X))/m.

| Binary | ΔH (eV for its formula) | Most Δμ of the dopant, fixed by the rival phases (eV) |
|---|---|---|
| Ag₂O | −0.50 | 1.20 |
| Ag₃O | −0.66 | 0.75 |
| AgO | −0.45 | 2.45 |
| BN | −2.87 | −0.61 |
| SnF₂ | −7.17 | −3.63 |
| SnF₄ | −13.03 | −3.28 |
| PbF₂ | −7.67 | −3.88 |
| SiO₂ | −9.30 | −3.49 |
| La₂O₃ | −19.15 | −5.21 |
| BH₃ | −0.15 | 0.70 |
| B₅H₉ | −0.57 | 1.19 |
| H₂O | −3.24 | −0.17 |

The lowest limit counts, and the pure element's is 0.

| Dopant | Δμ, fixed by the rival phases (eV) |
|---|---|
| Ag | 0.00, by Ag |
| N | −0.61, by BN |
| F | −3.88, by PbF₂ |
| Si | −3.49, by SiO₂ |
| La | −5.21, by La₂O₃ |
| H | −0.17, by H₂O |

### Choosing each dopant's site

Each was first relaxed on every distinct site, neutral, in the potential PET-MAD, which returned these energies in eV. A star marks a relaxation that hadn't ended. An element's distinct sites are numbered, and so are the voids between the atoms, the widest first.

| Dopant | Sites |
|---|---|
| Ag-on-Sn substitute | Sn1 −724.124; Sn2 −724.453; Sn3 −724.356*; Sn4 −724.078 |
| Ag-on-Pb substitute | Pb1 −724.952; Pb2 −724.768; Pb3 −724.980; Pb4 −724.875; Pb5 −724.908 |
| N-on-O substitute | O1 −727.089; O2 −727.131; O3 −727.274; O4 −727.278; O5 −727.206; O6 −727.178; O7 −727.178; O8 −727.108; O9 −727.202; O10 −727.203; O11 −727.020; O12 −727.008; O13 −727.197; O14 −727.152; O15 −727.158; O16 −727.215; O17 −727.034; O18 −727.005 |
| F-on-O substitute | O1 −725.066; O2 −725.147; O3 −724.921; O4 −724.959; O5 −725.119; O6 −725.119; O7 −725.114; O8 −725.388; O9 −725.008; O10 −724.952; O11 −725.326; O12 −725.371; O13 −725.024; O14 −725.300; O15 −725.136; O16 −725.099; O17 −725.397; O18 −725.379 |
| Si-on-B substitute | B1 −726.298*; B2 −726.246; B3 −727.238*; B4 −727.246*; B5 −726.107; B6 −726.177 |
| La-on-Sn substitute | Sn1 −733.479; Sn2 −733.336; Sn3 −733.538; Sn4 −733.476 |
| H interstitial | void 1 −730.874*; void 2 −730.837*; void 3 −730.691; void 4 −730.862; void 5 −730.906*; void 6 −730.942; void 7 −730.840; void 8 −730.955 |

Together these 63 relaxations took 3 min of wall time on 60 CPU cores.

### The dopants, one by one

Each cell's orbitals, correction and error bar are found as for the native defects.

#### The Ag-on-Sn substitute, on site Sn2

##### Charge 0

VASP printed this energy after each step of the relaxation, in eV, and then these last iterations.

```
   1 F= -.17571761E+04 E0= -.17571761E+04  d E =-.106391E-04  mag=     1.0008
   1 F= -.17560388E+04 E0= -.17560388E+04  d E =-.175604E+04  mag=     1.0000
   2 F= -.17574323E+04 E0= -.17574323E+04  d E =-.175743E+04  mag=     0.9998
   3 F= -.17556171E+04 E0= -.17556171E+04  d E =-.175562E+04  mag=     1.0000
   4 F= -.17574190E+04 E0= -.17574190E+04  d E =-.175742E+04  mag=     1.0000
   5 F= -.17567427E+04 E0= -.17567427E+04  d E =-.175674E+04  mag=     1.0000
   6 F= -.17575877E+04 E0= -.17575877E+04  d E =-.175759E+04  mag=     1.0000
   7 F= -.17567363E+04 E0= -.17567363E+04  d E =-.175674E+04  mag=     1.0000
   8 F= -.17575785E+04 E0= -.17575785E+04  d E =-.175758E+04  mag=     1.0000
   9 F= -.17574457E+04 E0= -.17574457E+04  d E =-.175745E+04  mag=     1.0000
  10 F= -.17576386E+04 E0= -.17576386E+04  d E =-.175764E+04  mag=     1.0000
  11 F= -.17574556E+04 E0= -.17574556E+04  d E =-.175746E+04  mag=     1.0000
  12 F= -.17576845E+04 E0= -.17576845E+04  d E =-.175768E+04  mag=     1.0000
  13 F= -.17575595E+04 E0= -.17575595E+04  d E =-.175756E+04  mag=     1.0000
  14 F= -.17576861E+04 E0= -.17576861E+04  d E =-.175769E+04  mag=     1.0000
  15 F= -.17575270E+04 E0= -.17575270E+04  d E =-.175753E+04  mag=     1.0000
  16 F= -.17577440E+04 E0= -.17577440E+04  d E =-.175774E+04  mag=     1.0000
  17 F= -.17576510E+04 E0= -.17576510E+04  d E =-.175765E+04  mag=     1.0000
  18 F= -.17577673E+04 E0= -.17577673E+04  d E =-.175777E+04  mag=     1.0000
  19 F= -.17577274E+04 E0= -.17577274E+04  d E =-.175773E+04  mag=     1.0000
  20 F= -.17577793E+04 E0= -.17577793E+04  d E =-.175778E+04  mag=     1.0000
  21 F= -.17577681E+04 E0= -.17577681E+04  d E =-.175777E+04  mag=     1.0000
  22 F= -.17577697E+04 E0= -.17577697E+04  d E =-.175777E+04  mag=     1.0000
  23 F= -.17577106E+04 E0= -.17577106E+04  d E =-.175771E+04  mag=     1.0000
  24 F= -.17577790E+04 E0= -.17577790E+04  d E =-.175778E+04  mag=     1.0000
  25 F= -.17577065E+04 E0= -.17577065E+04  d E =-.175771E+04  mag=     1.0000
  26 F= -.17577909E+04 E0= -.17577909E+04  d E =-.175779E+04  mag=     1.0000
  27 F= -.17577817E+04 E0= -.17577817E+04  d E =-.175778E+04  mag=     1.0000
  28 F= -.17577725E+04 E0= -.17577725E+04  d E =-.175777E+04  mag=     1.0000
  29 F= -.17577430E+04 E0= -.17577430E+04  d E =-.175774E+04  mag=     1.0000
  30 F= -.17577880E+04 E0= -.17577880E+04  d E =-.175779E+04  mag=     1.0000
  31 F= -.17577503E+04 E0= -.17577503E+04  d E =-.175775E+04  mag=     1.0000
  32 F= -.17577966E+04 E0= -.17577966E+04  d E =-.175780E+04  mag=     1.0000
  33 F= -.17577861E+04 E0= -.17577861E+04  d E =-.175779E+04  mag=     1.0000
   1 F= -.17577860E+04 E0= -.17577860E+04  d E =-.625127E-08  mag=     1.0000

       N       E                     dE             d eps       ncg     rms          rms(c)
DAV:   1    -0.175778602993E+04   -0.17578E+04   -0.20069E-04   888   0.920E-02    0.169E-02
DAV:   2    -0.175778603036E+04   -0.43238E-06   -0.16633E-04   832   0.488E-02    0.162E-02
DAV:   3    -0.175778602570E+04    0.46581E-05   -0.33341E-05   832   0.205E-02    0.130E-02
DAV:   4    -0.175778601961E+04    0.60923E-05   -0.28070E-05   832   0.401E-02
   1 F= -.17577860E+04 E0= -.17577860E+04  d E =-.625127E-08  mag=     1.0000

  free  energy   TOTEN  =     -1757.78601961 eV
  energy  without entropy=    -1757.78601960  energy(sigma->0) =    -1757.78601961
```

It started from PET-MAD's structure, with the bonds round one or two ions bent to hold the extra charge, slightly shaken. In 35 steps F fell by 0.61 eV, E0 ended at −1757.7860 eV, and the largest force ended at 0.475 eV/Å. The cell's moment is 1.00 μB. The relaxation and the second sampling of k took 109 min of wall time on 16 CPU cores.

Its atoms are B 1 to 18, O 19 to 72, Ag 73, Sn 74 to 84 and Pb 85 to 99. These are the relaxed atoms nearest to the defect, and any others that moved far or hold much spin, with the moments that VASP found in their spheres.

| Atom | From the defect (Å) | Offset x, y, z (Å) | Moved (Å) | Moment (μB) |
|---|---|---|---|---|
| Ag73 (the defect's) | 0.00 | 0.00 0.00 0.00 | 0.79 | 0.01 |
| O55 | 2.14 | 0.04 −0.57 2.06 | 1.48 | 0.00 |
| O58 | 2.16 | −0.93 0.36 −1.92 | 0.30 | 0.00 |
| O57 | 2.47 | 1.98 1.04 −1.03 | 0.48 | 0.00 |
| B13 | 2.80 | 0.24 0.59 2.73 | 0.59 | 0.00 |
| B15 | 3.03 | −2.28 0.24 −1.99 | 0.15 | 0.00 |
| O39 | 3.30 | −3.11 0.63 −0.92 | 0.11 | 0.00 |
| Pb89 | 3.37 | −2.24 2.41 0.71 | 0.06 | 0.00 |
| O69 | 3.42 | 1.49 1.21 2.83 | 0.29 | 0.01 |
| B3 | 3.47 | 2.85 0.49 −1.92 | 0.12 | 0.00 |
| Pb96 | 3.53 | −2.03 −2.51 1.43 | 0.15 | 0.00 |
| O70 | 3.72 | −0.80 1.24 3.42 | 0.23 | 0.01 |
| Pb94 | 3.78 | 2.79 2.47 0.68 | 0.04 | 0.00 |
| O44 | 3.79 | 0.76 3.71 0.19 | 0.06 | 0.00 |
| O51 | 4.39 | −3.49 0.80 2.54 | 0.40 | 0.02 |
| O54 | 4.43 | 0.80 3.74 −2.23 | 0.32 | 0.01 |

VASP's levels round the last filled one were these, in eV.

```
 spin component 1
 k-point     1 :       0.2300   -0.2300   -0.2080
  band No.  band energies     occupation
    372       2.5306      1.00000
    373       2.6933      1.00000
    374       2.7584      1.00000
    375       2.7988      1.00000
    376       2.9678      1.00000
    377       3.2263      1.00000
    378       5.5258      0.00000
    379       5.6735      0.00000
    380       6.0414      0.00000
    381       6.1733      0.00000
    382       6.4365      0.00000
    383       6.4680      0.00000
 spin component 2
 k-point     1 :       0.2300   -0.2300   -0.2080
  band No.  band energies     occupation
    371       2.4717      1.00000
    372       2.5714      1.00000
    373       2.7286      1.00000
    374       2.8518      1.00000
    375       2.8901      1.00000
    376       2.9959      1.00000
    377       3.3781      0.00000
    378       5.5435      0.00000
    379       5.6960      0.00000
    380       6.0577      0.00000
    381       6.1898      0.00000
    382       6.4589      0.00000
```

The mean potential at the atoms differs from the perfect cell's so that +0.082 eV is added to each, and the perfect cell's highest filled level, 3.310 eV, is taken away. The shares are from VASP's projections on the atoms.

| Spin | Band | Level (eV) | Filling | Atoms spanned | Largest shares |
|---|---|---|---|---|---|
| up | 377 | 0.00 | 1.00 | 33.3 | Sn78 7%, Sn82 7%, Sn81 6% |
| up | 378 | 2.30 | 0.00 | 46 | Pb91 5%, Sn77 4%, Pb88 4% |
| down | 376 | −0.23 | 1.00 | 7 | Ag73 32%, O55 13%, O57 11% |
| down | 377 | 0.15 | 0.00 | 26.6 | Sn78 10%, Sn81 9%, Sn82 8% |

The orbital that holds the hole, or part of it, spans 26.6 atoms and lies near the valence band's edge, so the hole has gone to the band. From this start the defect doesn't localise that carrier, so this isn't counted as a charge state of its own. The carrier is taken as free, which leaves out any weaker binding.

##### Charge −1

VASP printed this energy after each step of the relaxation, in eV, and then these last iterations.

```
   1 F= -.17526712E+04 E0= -.17526712E+04  d E =-.181974E-12
   1 F= -.17531240E+04 E0= -.17531240E+04  d E =-.175312E+04
   2 F= -.17524037E+04 E0= -.17524037E+04  d E =-.175240E+04
   3 F= -.17535325E+04 E0= -.17535325E+04  d E =-.175353E+04
   4 F= -.17538321E+04 E0= -.17538321E+04  d E =-.175383E+04
   5 F= -.17532661E+04 E0= -.17532661E+04  d E =-.175327E+04
   6 F= -.17540115E+04 E0= -.17540115E+04  d E =-.175401E+04
   7 F= -.17540077E+04 E0= -.17540077E+04  d E =-.175401E+04
   8 F= -.17537731E+04 E0= -.17537731E+04  d E =-.175377E+04
   9 F= -.17541508E+04 E0= -.17541508E+04  d E =-.175415E+04
  10 F= -.17540754E+04 E0= -.17540754E+04  d E =-.175408E+04
  11 F= -.17542281E+04 E0= -.17542281E+04  d E =-.175423E+04
  12 F= -.17542927E+04 E0= -.17542927E+04  d E =-.175429E+04
  13 F= -.17541467E+04 E0= -.17541467E+04  d E =-.175415E+04
  14 F= -.17543140E+04 E0= -.17543140E+04  d E =-.175431E+04
  15 F= -.17542402E+04 E0= -.17542402E+04  d E =-.175424E+04
  16 F= -.17543428E+04 E0= -.17543428E+04  d E =-.175434E+04
  17 F= -.17543172E+04 E0= -.17543172E+04  d E =-.175432E+04
  18 F= -.17543654E+04 E0= -.17543654E+04  d E =-.175437E+04
  19 F= -.17543578E+04 E0= -.17543578E+04  d E =-.175436E+04
  20 F= -.17543490E+04 E0= -.17543490E+04  d E =-.175435E+04
  21 F= -.17542910E+04 E0= -.17542910E+04  d E =-.175429E+04
  22 F= -.17543811E+04 E0= -.17543811E+04  d E =-.175438E+04
  23 F= -.17543932E+04 E0= -.17543932E+04  d E =-.175439E+04
  24 F= -.17543817E+04 E0= -.17543817E+04  d E =-.175438E+04
  25 F= -.17543844E+04 E0= -.17543844E+04  d E =-.175438E+04
  26 F= -.17542698E+04 E0= -.17542698E+04  d E =-.175427E+04
  27 F= -.17544093E+04 E0= -.17544093E+04  d E =-.175441E+04
  28 F= -.17544300E+04 E0= -.17544300E+04  d E =-.175443E+04
  29 F= -.17544087E+04 E0= -.17544087E+04  d E =-.175441E+04
  30 F= -.17544408E+04 E0= -.17544408E+04  d E =-.175444E+04
  31 F= -.17544551E+04 E0= -.17544551E+04  d E =-.175446E+04
  32 F= -.17544335E+04 E0= -.17544335E+04  d E =-.175443E+04
  33 F= -.17544651E+04 E0= -.17544651E+04  d E =-.175447E+04
  34 F= -.17544653E+04 E0= -.17544653E+04  d E =-.175447E+04
  35 F= -.17543733E+04 E0= -.17543733E+04  d E =-.175437E+04
  36 F= -.17544584E+04 E0= -.17544584E+04  d E =-.175446E+04
  37 F= -.17543963E+04 E0= -.17543963E+04  d E =-.175440E+04
  38 F= -.17544928E+04 E0= -.17544928E+04  d E =-.175449E+04
  39 F= -.17544705E+04 E0= -.17544705E+04  d E =-.175447E+04
  40 F= -.17545067E+04 E0= -.17545067E+04  d E =-.175451E+04
  41 F= -.17544493E+04 E0= -.17544493E+04  d E =-.175445E+04
  42 F= -.17545098E+04 E0= -.17545098E+04  d E =-.175451E+04
  43 F= -.17544953E+04 E0= -.17544953E+04  d E =-.175450E+04
  44 F= -.17544782E+04 E0= -.17544782E+04  d E =-.175448E+04
  45 F= -.17544163E+04 E0= -.17544163E+04  d E =-.175442E+04
  46 F= -.17545125E+04 E0= -.17545125E+04  d E =-.175451E+04
  47 F= -.17545136E+04 E0= -.17545136E+04  d E =-.175451E+04
  48 F= -.17544595E+04 E0= -.17544595E+04  d E =-.175446E+04
  49 F= -.17545281E+04 E0= -.17545281E+04  d E =-.175453E+04
  50 F= -.17544698E+04 E0= -.17544698E+04  d E =-.175447E+04
  51 F= -.17545204E+04 E0= -.17545204E+04  d E =-.175452E+04
  52 F= -.17545109E+04 E0= -.17545109E+04  d E =-.175451E+04
  53 F= -.17544833E+04 E0= -.17544833E+04  d E =-.175448E+04
  54 F= -.17545259E+04 E0= -.17545259E+04  d E =-.175453E+04
  55 F= -.17544686E+04 E0= -.17544686E+04  d E =-.175447E+04
  56 F= -.17545235E+04 E0= -.17545235E+04  d E =-.175452E+04
   1 F= -.17545235E+04 E0= -.17545235E+04  d E =-.755982E-33

       N       E                     dE             d eps       ncg     rms          rms(c)
DAV:   1    -0.175452355875E+04   -0.17545E+04   -0.82627E-04   616   0.192E-01    0.392E-02
DAV:   2    -0.175452352129E+04    0.37452E-04   -0.31830E-04   424   0.825E-02    0.269E-02
DAV:   3    -0.175452349876E+04    0.22529E-04   -0.19900E-04   432   0.436E-02    0.971E-03
DAV:   4    -0.175452350574E+04   -0.69789E-05   -0.11739E-04   416   0.369E-02
   1 F= -.17545235E+04 E0= -.17545235E+04  d E =-.755982E-33

  free  energy   TOTEN  =     -1754.52350574 eV
  energy  without entropy=    -1754.52350574  energy(sigma->0) =    -1754.52350574
```

At this charge every ion could keep its nominal one. It started from the perfect crystal's positions, slightly shaken. In 58 steps F fell by 1.85 eV, E0 ended at −1754.5235 eV, and the largest force ended at 0.215 eV/Å. Its electrons are even in number, and this run had no unpaired spins. The relaxation and the second sampling of k took 80 min of wall time on 16 CPU cores.

Its atoms are B 1 to 18, O 19 to 72, Ag 73, Sn 74 to 84 and Pb 85 to 99. These are the relaxed atoms nearest to the defect, and any others that moved far.

| Atom | From the defect (Å) | Offset x, y, z (Å) | Moved (Å) |
|---|---|---|---|
| Ag73 (the defect's) | 0.00 | 0.00 0.00 0.00 | 0.75 |
| O55 | 2.12 | 0.26 −0.58 2.02 | 1.56 |
| O58 | 2.15 | −0.96 0.43 −1.87 | 0.29 |
| O57 | 2.51 | 1.98 1.13 −1.04 | 0.52 |
| B13 | 2.75 | 0.32 0.62 2.66 | 0.57 |
| B15 | 3.03 | −2.31 0.32 −1.94 | 0.14 |
| O39 | 3.27 | −3.11 0.60 −0.83 | 0.07 |
| Pb89 | 3.38 | −2.18 2.48 0.73 | 0.07 |
| Pb96 | 3.49 | −2.02 −2.43 1.48 | 0.17 |
| B3 | 3.49 | 2.87 0.59 −1.91 | 0.16 |
| O69 | 3.51 | 1.52 1.31 2.87 | 0.31 |
| O70 | 3.55 | −0.79 1.25 3.23 | 0.27 |
| Pb94 | 3.83 | 2.78 2.55 0.68 | 0.05 |
| Pb90 | 3.84 | 0.41 1.58 −3.48 | 0.30 |
| O54 | 4.50 | 0.83 3.82 −2.23 | 0.33 |

VASP's levels round the last filled one were these, in eV.

```
 k-point     1 :       0.2300   -0.2300   -0.2080
  band No.  band energies     occupation
    372       2.5575      2.00000
    373       2.6960      2.00000
    374       2.7792      2.00000
    375       2.8339      2.00000
    376       2.9163      2.00000
    377       3.1879      2.00000
    378       5.5309      0.00000
    379       5.6716      0.00000
    380       6.0213      0.00000
    381       6.1311      0.00000
    382       6.4070      0.00000
    383       6.4752      0.00000
```

The mean potential at the atoms differs from the perfect cell's so that +0.056 eV is added to each, and the perfect cell's highest filled level, 3.310 eV, is taken away. The shares are from VASP's projections on the atoms.

| Band | Level (eV) | Filling | Atoms spanned | Largest shares |
|---|---|---|---|---|
| 377 | −0.07 | 1.00 | 35.8 | Sn74 8%, Sn78 6%, Sn82 5% |
| 378 | 2.28 | 0.00 | 45.4 | Pb98 4%, Pb93 4%, Sn77 4% |

VASP's potentials at the atoms were these, in eV.

```
       1 -30.8310       2 -30.6108       3 -30.3888       4 -30.5884       5 -30.8470
       6 -30.7632       7 -30.7794       8 -30.4656       9 -30.8665      10 -30.5228
      11 -30.8011      12 -30.6621      13 -30.3699      14 -30.6269      15 -30.5208
      16 -30.5699      17 -30.7428      18 -30.7156      19 -75.2688      20 -75.2353
      21 -75.3876      22 -75.1739      23 -75.2551      24 -75.2808      25 -75.0442
      26 -75.1189      27 -75.2133      28 -75.3396      29 -75.0379      30 -75.0939
      31 -75.3292      32 -75.1657      33 -75.3322      34 -75.3382      35 -75.0973
      36 -75.0399      37 -75.3068      38 -75.2177      39 -75.2300      40 -75.3710
      41 -75.1470      42 -75.1713      43 -75.3040      44 -75.1305      45 -75.3317
      46 -75.3088      47 -75.1486      48 -74.6681      49 -75.2511      50 -75.0322
      51 -75.2630      52 -75.3174      53 -75.1321      54 -74.9366      55 -74.4744
      56 -75.3464      57 -74.4108      58 -74.8560      59 -75.2707      60 -75.2987
      61 -75.1690      62 -75.0471      63 -75.2545      64 -75.3406      65 -75.0730
      66 -75.0903      67 -75.2038      68 -75.1121      69 -74.9644      70 -75.1765
      71 -75.0887      72 -75.1036      73 -78.8562      74-108.1832      75-108.2307
      76-108.1499      77-108.2723      78-108.1096      79-108.2573      80-108.2426
      81-108.1137      82-108.2133      83-108.2029      84-108.1590      85 -98.9995
      86 -99.2743      87 -99.0259      88 -99.2251      89 -98.9924      90 -98.7975
      91 -99.2775      92 -99.0570      93 -99.2704      94 -98.8055      95 -99.0837
      96 -99.1312      97 -99.0030      98 -99.3326      99 -98.9662
```

The point-charge model gives +0.125 eV for the images. Beyond 5.51 Å the 58 far atoms' potentials differ from the model's by +0.062 V, with a scatter of 0.072 V. So E_corr = 0.125 − (−1)(0.062) = +0.187 eV.

E_defect − E_perfect = −1754.5235 − (−1764.2597) = 9.736 eV.

With the second sampling of k the same atoms gave this.

```
   1 F= -.17544496E+04 E0= -.17544496E+04  d E =-.242566E-26
```

There the difference is −1754.4496 − (−1764.1724) = 9.723 eV. The error bar is √(0.013² + 0.072² + 0.011²), which is rounded to 0.08 eV.

Against the pure elements, with E_F = 0, E_f = 9.736 + (0.187) + (−24.338) − (−21.035) + (−1)(3.124) = 3.50 ± 0.08 eV. It becomes 3.50 + (0.08) − (0.00) = 3.58 eV when fixed by the rival phases.

##### Its transition levels

Only charge −1 counts as a state of its own, so no level is found.

#### The Ag-on-Pb substitute, on site Pb3

##### Charge 0

VASP printed this energy after each step of the relaxation, in eV, and then these last iterations.

```
   1 F= -.17258003E+04 E0= -.17257999E+04  d E =-.791330E-03  mag=     1.0040
   1 F= -.17240119E+04 E0= -.17240119E+04  d E =-.172401E+04  mag=     1.0005
   2 F= -.17259522E+04 E0= -.17259521E+04  d E =-.172595E+04  mag=     1.0027
   3 F= -.17244719E+04 E0= -.17244719E+04  d E =-.172447E+04  mag=     0.9983
   4 F= -.17261485E+04 E0= -.17261484E+04  d E =-.172615E+04  mag=     1.0003
   5 F= -.17248811E+04 E0= -.17248811E+04  d E =-.172488E+04  mag=     1.0001
   6 F= -.17261267E+04 E0= -.17261267E+04  d E =-.172613E+04  mag=     0.9996
   7 F= -.17262649E+04 E0= -.17262649E+04  d E =-.172626E+04  mag=     1.0001
   8 F= -.17262000E+04 E0= -.17262000E+04  d E =-.172620E+04  mag=     0.9999
   9 F= -.17263085E+04 E0= -.17263085E+04  d E =-.172631E+04  mag=     0.9998
  10 F= -.17263093E+04 E0= -.17263093E+04  d E =-.172631E+04  mag=     1.0002
  11 F= -.17262544E+04 E0= -.17262544E+04  d E =-.172625E+04  mag=     0.9999
  12 F= -.17263372E+04 E0= -.17263372E+04  d E =-.172634E+04  mag=     0.9999
  13 F= -.17263032E+04 E0= -.17263032E+04  d E =-.172630E+04  mag=     1.0001
  14 F= -.17263489E+04 E0= -.17263489E+04  d E =-.172635E+04  mag=     1.0000
  15 F= -.17263069E+04 E0= -.17263069E+04  d E =-.172631E+04  mag=     1.0000
  16 F= -.17263608E+04 E0= -.17263608E+04  d E =-.172636E+04  mag=     1.0000
  17 F= -.17263189E+04 E0= -.17263189E+04  d E =-.172632E+04  mag=     0.9999
  18 F= -.17263697E+04 E0= -.17263697E+04  d E =-.172637E+04  mag=     1.0001
  19 F= -.17263481E+04 E0= -.17263481E+04  d E =-.172635E+04  mag=     0.9999
  20 F= -.17263761E+04 E0= -.17263761E+04  d E =-.172638E+04  mag=     1.0001
  21 F= -.17263783E+04 E0= -.17263783E+04  d E =-.172638E+04  mag=     1.0001
  22 F= -.17263703E+04 E0= -.17263703E+04  d E =-.172637E+04  mag=     1.0000
  23 F= -.17263719E+04 E0= -.17263719E+04  d E =-.172637E+04  mag=     1.0000
  24 F= -.17263418E+04 E0= -.17263418E+04  d E =-.172634E+04  mag=     0.9999
  25 F= -.17263859E+04 E0= -.17263858E+04  d E =-.172639E+04  mag=     1.0000
  26 F= -.17263892E+04 E0= -.17263892E+04  d E =-.172639E+04  mag=     1.0000
  27 F= -.17263641E+04 E0= -.17263641E+04  d E =-.172636E+04  mag=     1.0000
  28 F= -.17263990E+04 E0= -.17263990E+04  d E =-.172640E+04  mag=     1.0000
  29 F= -.17263649E+04 E0= -.17263649E+04  d E =-.172636E+04  mag=     1.0000
  30 F= -.17264068E+04 E0= -.17264068E+04  d E =-.172641E+04  mag=     1.0000
  31 F= -.17264127E+04 E0= -.17264127E+04  d E =-.172641E+04  mag=     1.0000
  32 F= -.17263935E+04 E0= -.17263935E+04  d E =-.172639E+04  mag=     1.0000
  33 F= -.17264127E+04 E0= -.17264127E+04  d E =-.172641E+04  mag=     1.0000
  34 F= -.17263087E+04 E0= -.17263087E+04  d E =-.172631E+04  mag=     1.0000
  35 F= -.17264287E+04 E0= -.17264287E+04  d E =-.172643E+04  mag=     1.0000
  36 F= -.17264387E+04 E0= -.17264387E+04  d E =-.172644E+04  mag=     1.0000
  37 F= -.17264075E+04 E0= -.17264075E+04  d E =-.172641E+04  mag=     1.0000
  38 F= -.17264461E+04 E0= -.17264461E+04  d E =-.172645E+04  mag=     1.0000
  39 F= -.17264354E+04 E0= -.17264354E+04  d E =-.172644E+04  mag=     1.0000
  40 F= -.17264304E+04 E0= -.17264304E+04  d E =-.172643E+04  mag=     1.0000
  41 F= -.17264010E+04 E0= -.17264010E+04  d E =-.172640E+04  mag=     1.0000
  42 F= -.17264456E+04 E0= -.17264456E+04  d E =-.172645E+04  mag=     1.0000
  43 F= -.17263982E+04 E0= -.17263982E+04  d E =-.172640E+04  mag=     1.0000
  44 F= -.17264575E+04 E0= -.17264575E+04  d E =-.172646E+04  mag=     1.0000
  45 F= -.17264227E+04 E0= -.17264227E+04  d E =-.172642E+04  mag=     1.0000
  46 F= -.17264547E+04 E0= -.17264547E+04  d E =-.172645E+04  mag=     1.0000
  47 F= -.17264432E+04 E0= -.17264432E+04  d E =-.172644E+04  mag=     1.0000
  48 F= -.17264304E+04 E0= -.17264304E+04  d E =-.172643E+04  mag=     1.0000
  49 F= -.17263904E+04 E0= -.17263904E+04  d E =-.172639E+04  mag=     1.0000
  50 F= -.17264523E+04 E0= -.17264523E+04  d E =-.172645E+04  mag=     1.0000
  51 F= -.17263912E+04 E0= -.17263912E+04  d E =-.172639E+04  mag=     1.0000
   1 F= -.17264523E+04 E0= -.17264523E+04  d E =-.187632E-09  mag=     1.0000

       N       E                     dE             d eps       ncg     rms          rms(c)
...
DAV:   7    -0.172645599284E+04    0.46226E-02   -0.25123E-01  2240   0.122E+00    0.965E-01
DAV:   8    -0.172645427455E+04    0.17183E-02   -0.48355E-02  2232   0.750E-01    0.444E-01
DAV:   9    -0.172645295365E+04    0.13209E-02   -0.34713E-02  2032   0.504E-01    0.337E-01
DAV:  10    -0.172645254761E+04    0.40605E-03   -0.90243E-03  1984   0.250E-01    0.225E-01
DAV:  11    -0.172645215952E+04    0.38808E-03   -0.37965E-03  1848   0.179E-01    0.718E-02
DAV:  12    -0.172645232029E+04   -0.16077E-03   -0.11628E-03  1472   0.966E-02
   1 F= -.17264523E+04 E0= -.17264523E+04  d E =-.187632E-09  mag=     1.0000

  free  energy   TOTEN  =     -1726.45232029 eV
  energy  without entropy=    -1726.45232029  energy(sigma->0) =    -1726.45232029
```

It started from PET-MAD's structure, with the bonds round one or two ions bent to hold the extra charge, slightly shaken. In 53 steps F fell by 0.65 eV, E0 ended at −1726.4523 eV, and the largest force ended at 0.275 eV/Å. The cell's moment is 1.00 μB. The relaxation and the second sampling of k took 191 min of wall time on 16 CPU cores.

Its atoms are B 1 to 18, O 19 to 72, Ag 73, Sn 74 to 85 and Pb 86 to 99. These are the relaxed atoms nearest to the defect, and any others that moved far or hold much spin, with the moments that VASP found in their spheres.

| Atom | From the defect (Å) | Offset x, y, z (Å) | Moved (Å) | Moment (μB) |
|---|---|---|---|---|
| Ag73 (the defect's) | 0.00 | 0.00 0.00 0.00 | 0.03 | 0.08 |
| O47 | 2.37 | 1.18 1.16 −1.69 | 0.24 | 0.01 |
| O20 | 2.43 | −1.86 1.51 −0.43 | 0.09 | 0.03 |
| O63 | 2.45 | −1.18 −1.05 1.87 | 0.20 | 0.01 |
| O67 | 2.48 | 1.94 −1.47 0.47 | 0.15 | 0.01 |
| O70 | 2.67 | −0.92 −1.91 −1.62 | 0.17 | 0.01 |
| O42 | 2.69 | 1.02 1.87 1.66 | 0.11 | 0.01 |
| B2 | 3.23 | −2.47 1.29 −1.64 | 0.17 | 0.00 |
| B17 | 3.26 | 2.46 −1.27 1.72 | 0.12 | 0.00 |
| B11 | 3.28 | −2.54 −1.22 1.70 | 0.15 | 0.00 |
| B8 | 3.29 | 2.54 1.33 −1.62 | 0.15 | 0.00 |
| B12 | 3.33 | 0.07 2.06 2.63 | 0.05 | 0.00 |
| O49 | 3.42 | −3.06 −1.47 0.44 | 0.11 | 0.01 |
| B13 | 3.43 | 0.00 −2.25 −2.58 | 0.13 | 0.00 |
| O69 | 3.73 | 1.30 −2.61 −2.33 | 0.64 | 0.01 |
| O55 | 4.51 | −0.38 −2.19 −3.93 | 0.45 | 0.00 |
| O51 | 5.07 | −3.71 −2.58 −2.29 | 0.62 | 0.01 |
| O33 | 6.37 | −1.37 5.80 −2.25 | 0.37 | 0.01 |
| O19 | 6.43 | 4.60 −2.28 −3.87 | 0.31 | 0.00 |
| O71 | 6.94 | 3.61 0.38 −5.91 | 0.35 | 0.00 |
| O37 | 7.09 | −5.46 −2.34 −3.87 | 0.33 | 0.00 |

VASP's levels round the last filled one were these, in eV.

```
 spin component 1
 k-point     1 :       0.2300   -0.2300   -0.2080
  band No.  band energies     occupation
    372       2.6276      1.00000
    373       2.6729      1.00000
    374       2.7782      1.00000
    375       2.8912      1.00000
    376       3.1756      1.00000
    377       3.3119      1.00000
    378       5.5138      0.00000
    379       5.7129      0.00000
    380       5.9985      0.00000
    381       6.3498      0.00000
    382       6.4389      0.00000
    383       6.4860      0.00000
 spin component 2
 k-point     1 :       0.2300   -0.2300   -0.2080
  band No.  band energies     occupation
    371       2.5350      1.00000
    372       2.6556      1.00000
    373       2.7289      1.00000
    374       2.8767      1.00000
    375       2.9716      1.00000
    376       3.3218      1.00000
    377       3.4911      0.00000
    378       5.5325      0.00000
    379       5.7340      0.00000
    380       6.0203      0.00000
    381       6.3763      0.00000
    382       6.4516      0.00000
```

The mean potential at the atoms differs from the perfect cell's so that +0.108 eV is added to each, and the perfect cell's highest filled level, 3.310 eV, is taken away. The shares are from VASP's projections on the atoms.

| Spin | Band | Level (eV) | Filling | Atoms spanned | Largest shares |
|---|---|---|---|---|---|
| up | 377 | 0.11 | 1.00 | 25.3 | Ag73 8%, Sn74 8%, Sn82 8% |
| up | 378 | 2.31 | 0.00 | 44.9 | Pb87 5%, Pb97 5%, Sn80 3% |
| down | 376 | 0.12 | 1.00 | 3 | Ag73 57%, O47 6%, O63 5% |
| down | 377 | 0.29 | 0.00 | 21.2 | Ag73 11%, Sn74 9%, Sn82 8% |

The orbital that holds the hole, or part of it, spans 21.2 atoms and lies near the valence band's edge, so the hole has gone to the band. From this start the defect doesn't localise that carrier, so this isn't counted as a charge state of its own. The carrier is taken as free, which leaves out any weaker binding.

##### Charge −1

VASP printed this energy after each step of the relaxation, in eV, and then these last iterations.

```
   1 F= -.17226611E+04 E0= -.17226611E+04  d E =-.426904E-18
   1 F= -.17202795E+04 E0= -.17202795E+04  d E =-.172028E+04
   2 F= -.17226792E+04 E0= -.17226792E+04  d E =-.172268E+04
   3 F= -.17220670E+04 E0= -.17220670E+04  d E =-.172207E+04
   4 F= -.17228185E+04 E0= -.17228185E+04  d E =-.172282E+04
   5 F= -.17222686E+04 E0= -.17222686E+04  d E =-.172227E+04
   6 F= -.17228999E+04 E0= -.17228999E+04  d E =-.172290E+04
   7 F= -.17225883E+04 E0= -.17225883E+04  d E =-.172259E+04
   8 F= -.17229089E+04 E0= -.17229089E+04  d E =-.172291E+04
   9 F= -.17227846E+04 E0= -.17227846E+04  d E =-.172278E+04
  10 F= -.17229422E+04 E0= -.17229422E+04  d E =-.172294E+04
  11 F= -.17228503E+04 E0= -.17228503E+04  d E =-.172285E+04
  12 F= -.17229094E+04 E0= -.17229094E+04  d E =-.172291E+04
  13 F= -.17229741E+04 E0= -.17229741E+04  d E =-.172297E+04
  14 F= -.17229144E+04 E0= -.17229144E+04  d E =-.172291E+04
  15 F= -.17229842E+04 E0= -.17229842E+04  d E =-.172298E+04
  16 F= -.17229304E+04 E0= -.17229304E+04  d E =-.172293E+04
  17 F= -.17229907E+04 E0= -.17229907E+04  d E =-.172299E+04
  18 F= -.17229692E+04 E0= -.17229692E+04  d E =-.172297E+04
  19 F= -.17229852E+04 E0= -.17229852E+04  d E =-.172299E+04
  20 F= -.17229729E+04 E0= -.17229729E+04  d E =-.172297E+04
  21 F= -.17229656E+04 E0= -.17229656E+04  d E =-.172297E+04
  22 F= -.17229240E+04 E0= -.17229240E+04  d E =-.172292E+04
  23 F= -.17229834E+04 E0= -.17229834E+04  d E =-.172298E+04
  24 F= -.17229653E+04 E0= -.17229653E+04  d E =-.172297E+04
   1 F= -.17229652E+04 E0= -.17229652E+04  d E =-.247906E-27
   1 F= -.17229907E+04 E0= -.17229907E+04  d E =-.279468E-27

       N       E                     dE             d eps       ncg     rms          rms(c)
...
DAV:   7    -0.172300141247E+04    0.21369E-02   -0.29463E-02  1112   0.503E-01    0.726E-01
DAV:   8    -0.172298996009E+04    0.11452E-01   -0.94524E-02  1048   0.847E-01    0.241E-01
DAV:   9    -0.172299284262E+04   -0.28825E-02   -0.34033E-02   960   0.381E-01    0.342E-01
DAV:  10    -0.172299097788E+04    0.18647E-02   -0.53593E-03   968   0.185E-01    0.165E-01
DAV:  11    -0.172299067908E+04    0.29881E-03   -0.49430E-03   880   0.150E-01    0.449E-02
DAV:  12    -0.172299065761E+04    0.21472E-04   -0.66116E-04   576   0.901E-02
   1 F= -.17229907E+04 E0= -.17229907E+04  d E =-.279468E-27

  free  energy   TOTEN  =     -1722.99065761 eV
  energy  without entropy=    -1722.99065761  energy(sigma->0) =    -1722.99065761
```

At this charge every ion could keep its nominal one. It started from the perfect crystal's positions, slightly shaken. In 27 steps F fell by 0.33 eV, E0 ended at −1722.9907 eV, and the largest force ended at 0.201 eV/Å. Its electrons are even in number, and this run had no unpaired spins. The relaxation and the second sampling of k took 105 min of wall time on 16 CPU cores.

Its atoms are B 1 to 18, O 19 to 72, Ag 73, Sn 74 to 85 and Pb 86 to 99. These are the relaxed atoms nearest to the defect, and any others that moved far.

| Atom | From the defect (Å) | Offset x, y, z (Å) | Moved (Å) |
|---|---|---|---|
| Ag73 (the defect's) | 0.00 | 0.00 0.00 0.00 | 0.04 |
| O47 | 2.42 | 1.11 1.39 −1.64 | 0.09 |
| O70 | 2.51 | −0.84 −1.74 −1.60 | 0.05 |
| O20 | 2.51 | −1.92 1.54 −0.47 | 0.02 |
| O63 | 2.51 | −1.18 −1.10 1.93 | 0.11 |
| O67 | 2.56 | 1.99 −1.53 0.48 | 0.06 |
| O42 | 2.59 | 1.00 1.76 1.62 | 0.12 |
| B12 | 3.28 | 0.07 2.00 2.59 | 0.08 |
| B8 | 3.29 | 2.48 1.40 −1.65 | 0.08 |
| B17 | 3.31 | 2.49 −1.32 1.74 | 0.04 |
| B11 | 3.31 | −2.52 −1.29 1.71 | 0.07 |
| B13 | 3.36 | 0.02 −2.11 −2.61 | 0.02 |
| B2 | 3.37 | −2.56 1.40 −1.67 | 0.04 |
| O49 | 3.43 | −3.03 −1.55 0.46 | 0.03 |

VASP's levels round the last filled one were these, in eV.

```
 k-point     1 :       0.2300   -0.2300   -0.2080
  band No.  band energies     occupation
    372       2.6898      2.00000
    373       2.7700      2.00000
    374       2.8128      2.00000
    375       3.2073      2.00000
    376       3.3229      2.00000
    377       3.4326      2.00000
    378       5.4952      0.00000
    379       5.6619      0.00000
    380       5.9973      0.00000
    381       6.3495      0.00000
    382       6.4002      0.00000
    383       6.4468      0.00000
```

The mean potential at the atoms differs from the perfect cell's so that +0.090 eV is added to each, and the perfect cell's highest filled level, 3.310 eV, is taken away. The shares are from VASP's projections on the atoms.

| Band | Level (eV) | Filling | Atoms spanned | Largest shares |
|---|---|---|---|---|
| 376 | 0.10 | 1.00 | 2.3 | Ag73 66%, O70 6%, O42 5% |
| 377 | 0.21 | 1.00 | 2 | Ag73 70%, O47 7%, O63 5% |
| 378 | 2.27 | 0.00 | 45.5 | Pb89 4%, Pb97 4%, Pb98 4% |

VASP's potentials at the atoms were these, in eV.

```
       1 -30.7327       2 -30.4538       3 -30.8955       4 -30.6147       5 -30.8473
       6 -30.7736       7 -30.7391       8 -30.4376       9 -30.9120      10 -30.5428
      11 -30.7668      12 -30.6264      13 -30.6045      14 -30.6254      15 -30.8798
      16 -30.6246      17 -30.7042      18 -30.7422      19 -75.2041      20 -74.8903
      21 -75.4676      22 -75.4281      23 -75.2238      24 -75.2551      25 -75.2643
      26 -75.1362      27 -75.2484      28 -75.3710      29 -75.1048      30 -74.9799
      31 -75.2866      32 -75.2280      33 -75.1690      34 -75.2479      35 -75.1435
      36 -75.1069      37 -75.2225      38 -75.1974      39 -75.4044      40 -75.4190
      41 -75.1973      42 -74.9732      43 -75.3231      44 -75.0794      45 -75.3363
      46 -75.3580      47 -74.7895      48 -75.0128      49 -75.2707      50 -75.1552
      51 -75.1585      52 -75.3060      53 -75.0898      54 -74.9980      55 -75.1871
      56 -75.2692      57 -75.4268      58 -75.4141      59 -75.3117      60 -75.2652
      61 -75.2621      62 -75.1943      63 -75.1688      64 -75.2965      65 -75.1401
      66 -75.0730      67 -75.0696      68 -75.2060      69 -75.1394      70 -75.0243
      71 -75.1005      72 -75.1257      73 -77.1896      74-108.0419      75-108.3360
      76-108.2599      77-108.1952      78-108.0686      79-108.2999      80-108.2708
      81-108.0808      82-108.1780      83-108.2794      84-108.1619      85-108.0987
      86 -99.0858      87 -99.2572      88 -98.9743      89 -99.3174      90 -98.8789
      91 -99.0188      92 -99.1025      93 -98.9997      94 -99.2730      95 -98.8766
      96 -99.1102      97 -99.3037      98 -99.3107      99 -98.9330
```

The point-charge model gives +0.125 eV for the images. Beyond 5.51 Å the 54 far atoms' potentials differ from the model's by +0.092 V, with a scatter of 0.033 V. So E_corr = 0.125 − (−1)(0.092) = +0.217 eV.

E_defect − E_perfect = −1722.9907 − (−1764.2597) = 41.269 eV.

With the second sampling of k the same atoms gave this.

```
   1 F= -.17229066E+04 E0= -.17229066E+04  d E =-.276536E-16
```

There the difference is −1722.9066 − (−1764.1724) = 41.266 eV. The error bar is √(0.003² + 0.033² + 0.006²), which is rounded to 0.04 eV.

Against the pure elements, with E_F = 0, E_f = 41.269 + (0.217) + (−55.900) − (−21.035) + (−1)(3.124) = 3.50 ± 0.04 eV. It becomes 3.50 + (0.08) − (0.00) = 3.58 eV when fixed by the rival phases.

##### Its transition levels

Only charge −1 counts as a state of its own, so no level is found.

#### The N-on-O substitute, on site O4

##### Charge +1, started with one Sn oxidised by two

VASP printed this energy after each step of the relaxation, in eV, and then these last iterations.

```
   1 F= -.17512629E+04 E0= -.17512611E+04  d E =-.357776E-02
   1 F= -.17562606E+04 E0= -.17562606E+04  d E =-.175626E+04
   2 F= -.17607297E+04 E0= -.17607297E+04  d E =-.176073E+04
   3 F= -.17630654E+04 E0= -.17630654E+04  d E =-.176307E+04
   4 F= -.17627321E+04 E0= -.17627321E+04  d E =-.176273E+04
   5 F= -.17637891E+04 E0= -.17637891E+04  d E =-.176379E+04
   6 F= -.17639624E+04 E0= -.17639624E+04  d E =-.176396E+04
   7 F= -.17643355E+04 E0= -.17643352E+04  d E =-.176434E+04
   8 F= -.17648851E+04 E0= -.17648851E+04  d E =-.176489E+04
   9 F= -.17650265E+04 E0= -.17650265E+04  d E =-.176503E+04
  10 F= -.17641667E+04 E0= -.17641667E+04  d E =-.176417E+04
  11 F= -.17653424E+04 E0= -.17653424E+04  d E =-.176534E+04
  12 F= -.17647244E+04 E0= -.17647244E+04  d E =-.176472E+04
  13 F= -.17656959E+04 E0= -.17656959E+04  d E =-.176570E+04
  14 F= -.17658741E+04 E0= -.17658741E+04  d E =-.176587E+04
  15 F= -.17660321E+04 E0= -.17660321E+04  d E =-.176603E+04
  16 F= -.17662430E+04 E0= -.17662430E+04  d E =-.176624E+04
  17 F= -.17657866E+04 E0= -.17657866E+04  d E =-.176579E+04
  18 F= -.17665484E+04 E0= -.17665484E+04  d E =-.176655E+04
  19 F= -.17661233E+04 E0= -.17661233E+04  d E =-.176612E+04
  20 F= -.17667286E+04 E0= -.17667286E+04  d E =-.176673E+04
  21 F= -.17659890E+04 E0= -.17659890E+04  d E =-.176599E+04
  22 F= -.17667800E+04 E0= -.17667800E+04  d E =-.176678E+04
  23 F= -.17667606E+04 E0= -.17667606E+04  d E =-.176676E+04
  24 F= -.17659576E+04 E0= -.17659576E+04  d E =-.176596E+04
  25 F= -.17668131E+04 E0= -.17668131E+04  d E =-.176681E+04
  26 F= -.17663823E+04 E0= -.17663823E+04  d E =-.176638E+04
  27 F= -.17668779E+04 E0= -.17668779E+04  d E =-.176688E+04
  28 F= -.17667793E+04 E0= -.17667793E+04  d E =-.176678E+04
  29 F= -.17669209E+04 E0= -.17669209E+04  d E =-.176692E+04
  30 F= -.17668639E+04 E0= -.17668639E+04  d E =-.176686E+04
  31 F= -.17669341E+04 E0= -.17669341E+04  d E =-.176693E+04
  32 F= -.17668873E+04 E0= -.17668873E+04  d E =-.176689E+04
  33 F= -.17669374E+04 E0= -.17669374E+04  d E =-.176694E+04
  34 F= -.17668641E+04 E0= -.17668641E+04  d E =-.176686E+04
  35 F= -.17669631E+04 E0= -.17669631E+04  d E =-.176696E+04
  36 F= -.17669343E+04 E0= -.17669343E+04  d E =-.176693E+04
  37 F= -.17669775E+04 E0= -.17669775E+04  d E =-.176698E+04
  38 F= -.17669623E+04 E0= -.17669623E+04  d E =-.176696E+04
  39 F= -.17669436E+04 E0= -.17669436E+04  d E =-.176694E+04
  40 F= -.17668735E+04 E0= -.17668735E+04  d E =-.176687E+04
  41 F= -.17669698E+04 E0= -.17669698E+04  d E =-.176697E+04
  42 F= -.17668103E+04 E0= -.17668103E+04  d E =-.176681E+04
  43 F= -.17669883E+04 E0= -.17669883E+04  d E =-.176699E+04
  44 F= -.17669269E+04 E0= -.17669269E+04  d E =-.176693E+04
  45 F= -.17669959E+04 E0= -.17669959E+04  d E =-.176700E+04
  46 F= -.17669536E+04 E0= -.17669536E+04  d E =-.176695E+04
  47 F= -.17670072E+04 E0= -.17670072E+04  d E =-.176701E+04
  48 F= -.17669745E+04 E0= -.17669745E+04  d E =-.176697E+04
  49 F= -.17670112E+04 E0= -.17670112E+04  d E =-.176701E+04
  50 F= -.17669890E+04 E0= -.17669890E+04  d E =-.176699E+04
  51 F= -.17670166E+04 E0= -.17670166E+04  d E =-.176702E+04
  52 F= -.17669896E+04 E0= -.17669896E+04  d E =-.176699E+04
  53 F= -.17670170E+04 E0= -.17670170E+04  d E =-.176702E+04
  54 F= -.17669982E+04 E0= -.17669982E+04  d E =-.176700E+04
  55 F= -.17670027E+04 E0= -.17670027E+04  d E =-.176700E+04
  56 F= -.17669061E+04 E0= -.17669061E+04  d E =-.176691E+04
   1 F= -.17670027E+04 E0= -.17670027E+04  d E =-.127838E-15

       N       E                     dE             d eps       ncg     rms          rms(c)
...
DAV:   7    -0.176700632506E+04    0.63557E-02   -0.69098E-02  1048   0.795E-01    0.498E-01
DAV:   8    -0.176700273862E+04    0.35864E-02   -0.61162E-02  1248   0.883E-01    0.233E-01
DAV:   9    -0.176700437399E+04   -0.16354E-02   -0.21636E-02   856   0.316E-01    0.323E-01
DAV:  10    -0.176700294835E+04    0.14256E-02   -0.65905E-03   936   0.185E-01    0.167E-01
DAV:  11    -0.176700261136E+04    0.33698E-03   -0.48700E-03   848   0.163E-01    0.454E-02
DAV:  12    -0.176700268820E+04   -0.76842E-04   -0.89502E-04   608   0.890E-02
   1 F= -.17670027E+04 E0= -.17670027E+04  d E =-.127838E-15

  free  energy   TOTEN  =     -1767.00268820 eV
  energy  without entropy=    -1767.00268820  energy(sigma->0) =    -1767.00268820
```

It has 2 holes more than the nominal charges would give. It started from the atoms of charge 0, with that cation's neighbours drawn in. In 58 steps F fell by 15.74 eV, E0 ended at −1767.0027 eV, and the largest force ended at 0.289 eV/Å. Its electrons are even in number, and this run had no unpaired spins. The relaxation and the second sampling of k took 108 min of wall time on 16 CPU cores.

Its atoms are B 1 to 18, N 19, O 20 to 72, Sn 73 to 84 and Pb 85 to 99. These are the relaxed atoms nearest to the defect, and any others that moved far.

| Atom | From the defect (Å) | Offset x, y, z (Å) | Moved (Å) |
|---|---|---|---|
| N19 (the defect's) | 0.00 | 0.00 0.00 0.00 | 0.34 |
| B15 | 1.44 | −1.43 −0.20 0.06 | 0.18 |
| Sn82 | 1.97 | 1.10 0.24 1.61 | 1.16 |
| Pb90 | 2.42 | 1.03 1.10 −1.90 | 0.28 |
| O61 | 2.43 | −2.11 −0.51 −1.11 | 0.14 |
| O40 | 2.50 | −2.18 −0.06 1.22 | 0.29 |
| B10 | 3.25 | 0.94 2.98 0.90 | 0.31 |
| O26 | 3.25 | 3.06 −0.38 −1.04 | 0.10 |
| O55 | 3.27 | 1.73 2.77 −0.19 | 0.32 |
| O64 | 3.31 | 0.11 −0.91 −3.18 | 0.18 |
| O45 | 3.32 | 1.24 2.25 2.09 | 1.09 |
| O58 | 3.35 | 3.05 −0.08 1.37 | 0.45 |
| O51 | 3.41 | −0.95 2.59 −2.01 | 0.07 |
| O56 | 3.48 | 0.53 −0.30 3.42 | 0.55 |
| O54 | 3.93 | −0.15 3.80 0.99 | 0.42 |
| Pb94 | 5.25 | 3.87 2.12 2.85 | 0.31 |

VASP's levels round the last filled one were these, in eV.

```
 k-point     1 :       0.2300   -0.2300   -0.2080
  band No.  band energies     occupation
    372       2.5626      2.00000
    373       2.6585      2.00000
    374       2.7652      2.00000
    375       2.9009      2.00000
    376       2.9734      2.00000
    377       3.3040      2.00000
    378       5.3124      0.00000
    379       5.6535      0.00000
    380       5.9013      0.00000
    381       6.0417      0.00000
    382       6.2044      0.00000
    383       6.4880      0.00000
```

The mean potential at the atoms differs from the perfect cell's so that +0.020 eV is added to each, and the perfect cell's highest filled level, 3.310 eV, is taken away. The shares are from VASP's projections on the atoms.

| Band | Level (eV) | Filling | Atoms spanned | Largest shares |
|---|---|---|---|---|
| 377 | 0.01 | 1.00 | 33.8 | Sn77 8%, Sn73 7%, Sn81 6% |
| 378 | 2.02 | 0.00 | 6.7 | Pb91 37%, Sn76 6%, Sn82 6% |

VASP's potentials at the atoms were these, in eV.

```
       1 -30.8404       2 -30.5927       3 -30.9115       4 -30.4813       5 -30.5977
       6 -30.5655       7 -30.6595       8 -30.5334       9 -30.6640      10 -30.7913
      11 -30.5930      12 -30.5019      13 -30.8551      14 -30.4658      15 -30.2078
      16 -30.4153      17 -30.6452      18 -30.4203      19 -66.7893      20 -75.4383
      21 -75.1446      22 -75.2772      23 -75.3492      24 -75.0678      25 -75.1206
      26 -75.1406      27 -75.2138      28 -75.1059      29 -75.1233      30 -75.0362
      31 -75.2436      32 -75.0992      33 -75.0109      34 -75.2691      35 -75.3884
      36 -74.8987      37 -74.9333      38 -75.1200      39 -75.1176      40 -75.1013
      41 -75.1653      42 -74.8846      43 -75.0163      44 -75.1020      45 -75.7626
      46 -75.0510      47 -75.1067      48 -75.0899      49 -74.9721      50 -75.1476
      51 -74.9093      52 -75.2829      53 -75.1459      54 -75.1362      55 -74.9970
      56 -75.7266      57 -75.1209      58 -75.8630      59 -75.1316      60 -75.0067
      61 -74.9909      62 -74.9950      63 -75.1110      64 -75.1807      65 -75.0356
      66 -74.9593      67 -75.1899      68 -74.9331      69 -75.1287      70 -75.3227
      71 -74.9635      72 -74.8310      73-107.9400      74-108.1730      75-108.0474
      76-108.1224      77-107.8948      78-108.0542      79-108.0080      80-108.1015
      81-107.9497      82-109.1362      83-107.9609      84-108.1191      85 -98.8391
      86 -99.1471      87 -98.8483      88 -99.2228      89 -99.0230      90 -98.5105
      91 -99.7821      92 -98.7813      93 -99.0693      94 -99.1110      95 -98.8346
      96 -99.1012      97 -98.8260      98 -99.0074      99 -98.8557
```

The point-charge model gives +0.125 eV for the images. Beyond 5.51 Å the 52 far atoms' potentials differ from the model's by +0.047 V, with a scatter of 0.146 V. So E_corr = 0.125 − (+1)(0.047) = +0.078 eV.

E_defect − E_perfect = −1767.0027 − (−1764.2597) = −2.743 eV.

With the second sampling of k the same atoms gave this.

```
   1 F= -.17669295E+04 E0= -.17669295E+04  d E =-.505971E-23
```

There the difference is −1766.9295 − (−1764.1724) = −2.757 eV. The error bar is √(0.014² + 0.146² + 0.020²), which is rounded to 0.15 eV.

Against the pure elements, with E_F = 0, E_f = −2.743 + (0.078) + (−5.676) − (−8.919) + (+1)(3.124) = 3.70 ± 0.15 eV. It becomes 3.70 + (−2.91) − (−0.61) = 1.41 eV when fixed by the rival phases.

##### Charge +1, another start, with two parallel spins

VASP printed this energy after each step of the relaxation, in eV, and then these last iterations.

```
   1 F= -.17662331E+04 E0= -.17662331E+04  d E =-.893052E-23  mag=     2.0000
   1 F= -.17647385E+04 E0= -.17647385E+04  d E =-.176474E+04  mag=     2.0000
   2 F= -.17662152E+04 E0= -.17662152E+04  d E =-.176622E+04  mag=     2.0000
   3 F= -.17661345E+04 E0= -.17661345E+04  d E =-.176613E+04  mag=     2.0000
   4 F= -.17662428E+04 E0= -.17662428E+04  d E =-.176624E+04  mag=     2.0000
   5 F= -.17661621E+04 E0= -.17661621E+04  d E =-.176616E+04  mag=     2.0000
   6 F= -.17662716E+04 E0= -.17662716E+04  d E =-.176627E+04  mag=     2.0000
   7 F= -.17661621E+04 E0= -.17661621E+04  d E =-.176616E+04  mag=     2.0000
   8 F= -.17662943E+04 E0= -.17662943E+04  d E =-.176629E+04  mag=     2.0000
   9 F= -.17662157E+04 E0= -.17662157E+04  d E =-.176622E+04  mag=     2.0000
  10 F= -.17663049E+04 E0= -.17663049E+04  d E =-.176630E+04  mag=     2.0000
  11 F= -.17662895E+04 E0= -.17662895E+04  d E =-.176629E+04  mag=     2.0000
  12 F= -.17662640E+04 E0= -.17662640E+04  d E =-.176626E+04  mag=     2.0000
  13 F= -.17663192E+04 E0= -.17663192E+04  d E =-.176632E+04  mag=     2.0000
  14 F= -.17663132E+04 E0= -.17663132E+04  d E =-.176631E+04  mag=     2.0000
  15 F= -.17662993E+04 E0= -.17662993E+04  d E =-.176630E+04  mag=     2.0000
  16 F= -.17662786E+04 E0= -.17662786E+04  d E =-.176628E+04  mag=     2.0000
  17 F= -.17663325E+04 E0= -.17663325E+04  d E =-.176633E+04  mag=     2.0000
  18 F= -.17662958E+04 E0= -.17662958E+04  d E =-.176630E+04  mag=     2.0000
  19 F= -.17663554E+04 E0= -.17663554E+04  d E =-.176636E+04  mag=     2.0000
  20 F= -.17663597E+04 E0= -.17663597E+04  d E =-.176636E+04  mag=     2.0000
  21 F= -.17663241E+04 E0= -.17663241E+04  d E =-.176632E+04  mag=     2.0000
  22 F= -.17663723E+04 E0= -.17663723E+04  d E =-.176637E+04  mag=     2.0000
  23 F= -.17663130E+04 E0= -.17663130E+04  d E =-.176631E+04  mag=     2.0000
  24 F= -.17663870E+04 E0= -.17663870E+04  d E =-.176639E+04  mag=     2.0000
  25 F= -.17663933E+04 E0= -.17663933E+04  d E =-.176639E+04  mag=     2.0000
  26 F= -.17663809E+04 E0= -.17663809E+04  d E =-.176638E+04  mag=     2.0000
  27 F= -.17663785E+04 E0= -.17663785E+04  d E =-.176638E+04  mag=     2.0000
  28 F= -.17663274E+04 E0= -.17663274E+04  d E =-.176633E+04  mag=     2.0000
  29 F= -.17663952E+04 E0= -.17663952E+04  d E =-.176640E+04  mag=     2.0000
  30 F= -.17663794E+04 E0= -.17663794E+04  d E =-.176638E+04  mag=     2.0000
  31 F= -.17663655E+04 E0= -.17663655E+04  d E =-.176637E+04  mag=     2.0000
  32 F= -.17663165E+04 E0= -.17663165E+04  d E =-.176632E+04  mag=     2.0000
   1 F= -.17663655E+04 E0= -.17663655E+04  d E =-.517636E-16  mag=     2.0000
   1 F= -.17663952E+04 E0= -.17663952E+04  d E =-.367129E-16  mag=     2.0000

       N       E                     dE             d eps       ncg     rms          rms(c)
...
DAV:   7    -0.176639934442E+04    0.37503E-02   -0.25982E-02  2096   0.555E-01    0.486E-01
DAV:   8    -0.176639501394E+04    0.43305E-02   -0.55227E-02  2280   0.708E-01    0.207E-01
DAV:   9    -0.176639669242E+04   -0.16785E-02   -0.18510E-02  1776   0.303E-01    0.298E-01
DAV:  10    -0.176639561117E+04    0.10812E-02   -0.31284E-03  1864   0.134E-01    0.184E-01
DAV:  11    -0.176639516582E+04    0.44535E-03   -0.66023E-03  1504   0.191E-01    0.604E-02
DAV:  12    -0.176639516380E+04    0.20193E-05   -0.12899E-03  1480   0.108E-01
   1 F= -.17663952E+04 E0= -.17663952E+04  d E =-.367129E-16  mag=     2.0000

  free  energy   TOTEN  =     -1766.39516380 eV
  energy  without entropy=    -1766.39516380  energy(sigma->0) =    -1766.39516380
```

It started from the neutral state's atoms. In 35 steps F fell by 0.16 eV, E0 ended at −1766.3952 eV, and the largest force ended at 0.343 eV/Å. The cell's moment was held at 2.00 μB. The relaxation and the second sampling of k took 104 min of wall time on 16 CPU cores.

Its atoms are B 1 to 18, N 19, O 20 to 72, Sn 73 to 84 and Pb 85 to 99. These are the relaxed atoms nearest to the defect, and any others that moved far or hold much spin, with the moments that VASP found in their spheres.

| Atom | From the defect (Å) | Offset x, y, z (Å) | Moved (Å) | Moment (μB) |
|---|---|---|---|---|
| N19 (the defect's) | 0.00 | 0.00 0.00 0.00 | 0.10 | 0.58 |
| B15 | 1.45 | −1.42 −0.29 −0.13 | 0.08 | −0.02 |
| Sn82 | 2.15 | 1.24 −1.10 1.37 | 0.11 | 0.00 |
| O40 | 2.44 | −2.29 0.23 0.81 | 0.34 | 0.03 |
| O61 | 2.47 | −1.92 −1.06 −1.14 | 0.34 | 0.06 |
| Pb90 | 2.49 | 1.13 1.10 −1.93 | 0.05 | 0.00 |
| O56 | 2.96 | 0.52 0.10 2.91 | 0.19 | 0.02 |
| O58 | 3.10 | 2.93 0.08 1.01 | 0.14 | 0.00 |
| O54 | 3.13 | −0.46 2.99 0.80 | 0.26 | 0.02 |
| B10 | 3.26 | 0.93 3.02 0.79 | 0.09 | 0.00 |
| O51 | 3.32 | −0.97 2.26 −2.23 | 0.08 | 0.01 |
| O55 | 3.35 | 1.60 2.91 −0.40 | 0.20 | 0.01 |
| O26 | 3.38 | 3.08 −0.70 −1.22 | 0.04 | 0.01 |
| O64 | 3.44 | 0.20 −1.05 −3.26 | 0.07 | 0.01 |
| O37 | 4.64 | −3.49 3.02 −0.42 | 0.32 | 0.00 |
| O69 | 5.01 | 2.36 0.13 4.42 | 0.44 | 0.01 |
| O52 | 5.23 | −2.71 0.14 4.47 | 0.44 | 0.01 |
| O38 | 5.33 | −4.47 0.24 2.89 | 0.37 | 0.00 |
| O36 | 5.65 | 2.22 −5.13 0.78 | 0.32 | 0.01 |
| O34 | 8.64 | 7.39 0.12 4.46 | 0.52 | 0.01 |

VASP's levels round the last filled one were these, in eV.

```
 spin component 1
 k-point     1 :       0.2300   -0.2300   -0.2080
  band No.  band energies     occupation
    373       2.5842      1.00000
    374       2.7065      1.00000
    375       2.7999      1.00000
    376       2.8391      1.00000
    377       2.8999      1.00000
    378       3.3822      1.00000
    379       5.5577      0.00000
    380       5.7444      0.00000
    381       6.0564      0.00000
    382       6.4378      0.00000
    383       6.5152      0.00000
    384       6.5692      0.00000
 spin component 2
 k-point     1 :       0.2300   -0.2300   -0.2080
  band No.  band energies     occupation
    371       2.5086      1.00000
    372       2.6159      1.00000
    373       2.7606      1.00000
    374       2.8908      1.00000
    375       2.9342      1.00000
    376       3.0083      1.00000
    377       3.5481      0.00000
    378       4.3134      0.00000
    379       5.5865      0.00000
    380       5.7825      0.00000
    381       6.0828      0.00000
    382       6.4689      0.00000
```

The mean potential at the atoms differs from the perfect cell's so that +0.017 eV is added to each, and the perfect cell's highest filled level, 3.310 eV, is taken away. The shares are from VASP's projections on the atoms.

| Spin | Band | Level (eV) | Filling | Atoms spanned | Largest shares |
|---|---|---|---|---|---|
| up | 378 | 0.09 | 1.00 | 30.3 | Sn77 7%, Sn81 7%, Sn73 7% |
| up | 379 | 2.27 | 0.00 | 45.4 | Pb86 4%, Pb91 4%, Pb96 4% |
| down | 376 | −0.28 | 1.00 | 30.7 | Sn82 8%, Sn77 8%, N19 6% |
| down | 377 | 0.26 | 0.00 | 26.2 | Sn77 8%, Sn81 8%, Sn73 7% |
| down | 378 | 1.02 | 0.00 | 2.3 | N19 64%, O61 7%, Sn82 5% |

The orbital that holds the hole, or part of it, spans 26.2 atoms and lies near the valence band's edge, so the hole has gone to the band. Another start for this charge left no carrier in a band, and that one counts as the defect's own state. Its cell's energy is 0.61 eV lower than this.

##### Charge 0

VASP printed this energy after each step of the relaxation, in eV, and then these last iterations.

```
   1 F= -.17623771E+04 E0= -.17623771E+04  d E =-.129456E-07  mag=     1.0009
   1 F= -.17610999E+04 E0= -.17610999E+04  d E =-.176110E+04  mag=     1.0003
   2 F= -.17626425E+04 E0= -.17626425E+04  d E =-.176264E+04  mag=     1.0002
   3 F= -.17616118E+04 E0= -.17616118E+04  d E =-.176161E+04  mag=     1.0000
   4 F= -.17627421E+04 E0= -.17627421E+04  d E =-.176274E+04  mag=     0.9999
   5 F= -.17622050E+04 E0= -.17622050E+04  d E =-.176220E+04  mag=     0.9995
   6 F= -.17628233E+04 E0= -.17628233E+04  d E =-.176282E+04  mag=     1.0000
   7 F= -.17625883E+04 E0= -.17625883E+04  d E =-.176259E+04  mag=     0.9999
   8 F= -.17628276E+04 E0= -.17628276E+04  d E =-.176283E+04  mag=     1.0000
   9 F= -.17627161E+04 E0= -.17627161E+04  d E =-.176272E+04  mag=     1.0000
  10 F= -.17628709E+04 E0= -.17628709E+04  d E =-.176287E+04  mag=     0.9999
  11 F= -.17627587E+04 E0= -.17627587E+04  d E =-.176276E+04  mag=     1.0001
  12 F= -.17628885E+04 E0= -.17628885E+04  d E =-.176289E+04  mag=     1.0001
  13 F= -.17627955E+04 E0= -.17627955E+04  d E =-.176280E+04  mag=     1.0001
  14 F= -.17628930E+04 E0= -.17628930E+04  d E =-.176289E+04  mag=     1.0000
  15 F= -.17628552E+04 E0= -.17628552E+04  d E =-.176286E+04  mag=     1.0000
  16 F= -.17628950E+04 E0= -.17628950E+04  d E =-.176289E+04  mag=     1.0000
  17 F= -.17628559E+04 E0= -.17628559E+04  d E =-.176286E+04  mag=     1.0001
  18 F= -.17628984E+04 E0= -.17628984E+04  d E =-.176290E+04  mag=     0.9999
  19 F= -.17628648E+04 E0= -.17628648E+04  d E =-.176286E+04  mag=     1.0000
  20 F= -.17629012E+04 E0= -.17629012E+04  d E =-.176290E+04  mag=     1.0000
  21 F= -.17628667E+04 E0= -.17628667E+04  d E =-.176287E+04  mag=     1.0000
  22 F= -.17628952E+04 E0= -.17628952E+04  d E =-.176290E+04  mag=     1.0000
  23 F= -.17628760E+04 E0= -.17628760E+04  d E =-.176288E+04  mag=     1.0000
  24 F= -.17628666E+04 E0= -.17628666E+04  d E =-.176287E+04  mag=     1.0000
  25 F= -.17628073E+04 E0= -.17628073E+04  d E =-.176281E+04  mag=     1.0000
   1 F= -.17628666E+04 E0= -.17628666E+04  d E =-.269046E-30  mag=     1.0000
   1 F= -.17629012E+04 E0= -.17629012E+04  d E =-.481063E-28  mag=     1.0000

       N       E                     dE             d eps       ncg     rms          rms(c)
...
DAV:   6    -0.176290565533E+04   -0.74094E-02   -0.11086E-01  1824   0.732E-01    0.531E-01
DAV:   7    -0.176290141632E+04    0.42390E-02   -0.21302E-02  2008   0.436E-01    0.231E-01
DAV:   8    -0.176290115295E+04    0.26337E-03   -0.23430E-02  2232   0.437E-01    0.139E-01
DAV:   9    -0.176290151689E+04   -0.36394E-03   -0.59789E-03  1632   0.202E-01    0.164E-01
DAV:  10    -0.176290119073E+04    0.32616E-03   -0.16922E-03  1400   0.119E-01    0.710E-02
DAV:  11    -0.176290122681E+04   -0.36080E-04   -0.18654E-03  1640   0.105E-01
   1 F= -.17629012E+04 E0= -.17629012E+04  d E =-.481063E-28  mag=     1.0000

  free  energy   TOTEN  =     -1762.90122681 eV
  energy  without entropy=    -1762.90122681  energy(sigma->0) =    -1762.90122681
```

It has 1 hole more than the nominal charges would give. It started from PET-MAD's structure, with the bonds round one or two ions bent to hold the extra charge, slightly shaken. In 28 steps F fell by 0.52 eV, E0 ended at −1762.9012 eV, and the largest force ended at 0.165 eV/Å. The cell's moment is 1.00 μB. The relaxation and the second sampling of k took 91 min of wall time on 16 CPU cores.

Its atoms are B 1 to 18, N 19, O 20 to 72, Sn 73 to 84 and Pb 85 to 99. These are the relaxed atoms nearest to the defect, and any others that moved far or hold much spin, with the moments that VASP found in their spheres.

| Atom | From the defect (Å) | Offset x, y, z (Å) | Moved (Å) | Moment (μB) |
|---|---|---|---|---|
| N19 (the defect's) | 0.00 | 0.00 0.00 0.00 | 0.07 | 0.55 |
| B15 | 1.45 | −1.40 −0.34 −0.16 | 0.04 | −0.02 |
| Sn82 | 2.15 | 1.22 −1.24 1.26 | 0.06 | −0.01 |
| O40 | 2.43 | −2.27 0.00 0.86 | 0.13 | 0.03 |
| O61 | 2.47 | −1.89 −0.96 −1.27 | 0.18 | 0.05 |
| Pb90 | 2.51 | 1.16 1.03 −1.97 | 0.03 | 0.02 |
| O56 | 2.96 | 0.54 −0.20 2.91 | 0.08 | 0.02 |
| O58 | 3.08 | 2.93 −0.08 0.97 | 0.08 | 0.00 |
| B10 | 3.22 | 1.02 2.97 0.72 | 0.02 | 0.00 |
| O54 | 3.26 | −0.34 3.17 0.66 | 0.01 | 0.01 |
| O55 | 3.32 | 1.78 2.77 −0.41 | 0.02 | 0.01 |
| Pb89 | 3.34 | −1.38 1.81 2.45 | 0.03 | 0.00 |
| O51 | 3.36 | −0.88 2.26 −2.32 | 0.02 | 0.00 |
| O26 | 3.47 | 3.13 −0.72 −1.31 | 0.04 | 0.00 |

VASP's levels round the last filled one were these, in eV.

```
 spin component 1
 k-point     1 :       0.2300   -0.2300   -0.2080
  band No.  band energies     occupation
    373       2.5850      1.00000
    374       2.7492      1.00000
    375       2.8429      1.00000
    376       2.8818      1.00000
    377       2.9194      1.00000
    378       3.3313      1.00000
    379       5.5716      0.00000
    380       5.7390      0.00000
    381       6.0748      0.00000
    382       6.4726      0.00000
    383       6.5199      0.00000
    384       6.5479      0.00000
 spin component 2
 k-point     1 :       0.2300   -0.2300   -0.2080
  band No.  band energies     occupation
    372       2.5984      1.00000
    373       2.7639      1.00000
    374       2.8555      1.00000
    375       2.8807      1.00000
    376       2.9792      1.00000
    377       3.3394      1.00000
    378       4.1199      0.00000
    379       5.5781      0.00000
    380       5.7502      0.00000
    381       6.0800      0.00000
    382       6.4785      0.00000
    383       6.5241      0.00000
```

The mean potential at the atoms differs from the perfect cell's so that −0.005 eV is added to each, and the perfect cell's highest filled level, 3.310 eV, is taken away. The shares are from VASP's projections on the atoms.

| Spin | Band | Level (eV) | Filling | Atoms spanned | Largest shares |
|---|---|---|---|---|---|
| up | 378 | 0.02 | 1.00 | 40 | Sn81 6%, Sn77 6%, Sn73 6% |
| up | 379 | 2.26 | 0.00 | 46 | Pb91 4%, Pb88 4%, Pb86 4% |
| down | 377 | 0.02 | 1.00 | 41.9 | Sn81 6%, Sn77 6%, Sn73 5% |
| down | 378 | 0.81 | 0.00 | 2.6 | N19 60%, O61 7%, Pb90 6% |

E_defect − E_perfect = −1762.9012 − (−1764.2597) = 1.358 eV.

With the second sampling of k the same atoms gave this.

```
   1 F= -.17628183E+04 E0= -.17628183E+04  d E =-.262656E-19  mag=     1.0000
```

There the difference is −1762.8183 − (−1764.1724) = 1.354 eV. The error bar is √(0.004² + 0.006²), which is rounded to 0.01 eV.

Against the pure elements, with E_F = 0, E_f = 1.358 + (−5.676) − (−8.919) = 4.60 ± 0.01 eV. It becomes 4.60 + (−2.91) − (−0.61) = 2.30 eV when fixed by the rival phases.

##### Charge −1

VASP printed this energy after each step of the relaxation, in eV, and then these last iterations.

```
   1 F= -.17583800E+04 E0= -.17583800E+04  d E =-.434362E-15
   1 F= -.17588776E+04 E0= -.17588776E+04  d E =-.175888E+04
   2 F= -.17576428E+04 E0= -.17576428E+04  d E =-.175764E+04
   3 F= -.17591384E+04 E0= -.17591384E+04  d E =-.175914E+04
   4 F= -.17589696E+04 E0= -.17589696E+04  d E =-.175897E+04
   5 F= -.17592054E+04 E0= -.17592054E+04  d E =-.175921E+04
   6 F= -.17589023E+04 E0= -.17589023E+04  d E =-.175890E+04
   7 F= -.17592513E+04 E0= -.17592513E+04  d E =-.175925E+04
   8 F= -.17590035E+04 E0= -.17590035E+04  d E =-.175900E+04
   9 F= -.17592710E+04 E0= -.17592710E+04  d E =-.175927E+04
  10 F= -.17591150E+04 E0= -.17591150E+04  d E =-.175912E+04
  11 F= -.17592919E+04 E0= -.17592919E+04  d E =-.175929E+04
  12 F= -.17591708E+04 E0= -.17591708E+04  d E =-.175917E+04
  13 F= -.17593001E+04 E0= -.17593001E+04  d E =-.175930E+04
  14 F= -.17592244E+04 E0= -.17592244E+04  d E =-.175922E+04
  15 F= -.17593071E+04 E0= -.17593071E+04  d E =-.175931E+04
  16 F= -.17592336E+04 E0= -.17592336E+04  d E =-.175923E+04
  17 F= -.17593129E+04 E0= -.17593129E+04  d E =-.175931E+04
  18 F= -.17592583E+04 E0= -.17592583E+04  d E =-.175926E+04
  19 F= -.17593153E+04 E0= -.17593153E+04  d E =-.175932E+04
  20 F= -.17592582E+04 E0= -.17592582E+04  d E =-.175926E+04
  21 F= -.17593270E+04 E0= -.17593270E+04  d E =-.175933E+04
  22 F= -.17592788E+04 E0= -.17592788E+04  d E =-.175928E+04
  23 F= -.17593225E+04 E0= -.17593225E+04  d E =-.175932E+04
  24 F= -.17593094E+04 E0= -.17593094E+04  d E =-.175931E+04
  25 F= -.17592867E+04 E0= -.17592867E+04  d E =-.175929E+04
  26 F= -.17593273E+04 E0= -.17593273E+04  d E =-.175933E+04
  27 F= -.17592902E+04 E0= -.17592902E+04  d E =-.175929E+04
  28 F= -.17593213E+04 E0= -.17593213E+04  d E =-.175932E+04
   1 F= -.17593213E+04 E0= -.17593213E+04  d E =-.622191E-17

       N       E                     dE             d eps       ncg     rms          rms(c)
DAV:   1    -0.175932128324E+04   -0.17593E+04   -0.53090E-04   528   0.179E-01    0.221E-02
DAV:   2    -0.175932126856E+04    0.14682E-04   -0.21113E-04   416   0.675E-02    0.188E-02
DAV:   3    -0.175932125129E+04    0.17263E-04   -0.78606E-05   424   0.411E-02    0.614E-03
DAV:   4    -0.175932125701E+04   -0.57109E-05   -0.70487E-05   416   0.254E-02
   1 F= -.17593213E+04 E0= -.17593213E+04  d E =-.622191E-17

  free  energy   TOTEN  =     -1759.32125701 eV
  energy  without entropy=    -1759.32125701  energy(sigma->0) =    -1759.32125701
```

At this charge every ion could keep its nominal one. It started from the perfect crystal's positions, slightly shaken. In 30 steps F fell by 0.94 eV, E0 ended at −1759.3213 eV, and the largest force ended at 0.235 eV/Å. Its electrons are even in number, and this run had no unpaired spins. The relaxation and the second sampling of k took 58 min of wall time on 16 CPU cores.

Its atoms are B 1 to 18, N 19, O 20 to 72, Sn 73 to 84 and Pb 85 to 99. These are the relaxed atoms nearest to the defect, and any others that moved far.

| Atom | From the defect (Å) | Offset x, y, z (Å) | Moved (Å) |
|---|---|---|---|
| N19 (the defect's) | 0.00 | 0.00 0.00 0.00 | 0.09 |
| B15 | 1.42 | −1.37 −0.33 −0.17 | 0.03 |
| Sn82 | 2.07 | 1.11 −1.21 1.25 | 0.08 |
| Pb90 | 2.31 | 1.09 0.86 −1.84 | 0.21 |
| O40 | 2.44 | −2.25 −0.21 0.93 | 0.10 |
| O61 | 2.51 | −1.98 −0.73 −1.36 | 0.12 |
| O56 | 3.07 | 0.55 −0.18 3.02 | 0.11 |
| O58 | 3.08 | 2.91 −0.16 0.98 | 0.09 |
| Pb89 | 3.14 | −1.33 1.66 2.31 | 0.17 |
| B10 | 3.23 | 1.07 2.95 0.77 | 0.05 |
| O55 | 3.27 | 1.85 2.68 −0.33 | 0.12 |
| O51 | 3.33 | −0.88 2.26 −2.28 | 0.04 |
| O54 | 3.40 | −0.25 3.32 0.68 | 0.19 |
| O26 | 3.52 | 3.17 −0.81 −1.29 | 0.05 |
| O42 | 5.39 | 2.53 2.74 −3.89 | 0.36 |

VASP's levels round the last filled one were these, in eV.

```
 k-point     1 :       0.2300   -0.2300   -0.2080
  band No.  band energies     occupation
    373       2.7529      2.00000
    374       2.8099      2.00000
    375       2.8404      2.00000
    376       3.1461      2.00000
    377       3.3183      2.00000
    378       3.3652      2.00000
    379       5.5629      0.00000
    380       5.7383      0.00000
    381       6.0717      0.00000
    382       6.4461      0.00000
    383       6.4975      0.00000
    384       6.5382      0.00000
```

The mean potential at the atoms differs from the perfect cell's so that −0.005 eV is added to each, and the perfect cell's highest filled level, 3.310 eV, is taken away. The shares are from VASP's projections on the atoms.

| Band | Level (eV) | Filling | Atoms spanned | Largest shares |
|---|---|---|---|---|
| 378 | 0.05 | 1.00 | 23 | Sn82 15%, N19 10%, Sn77 4% |
| 379 | 2.25 | 0.00 | 45.9 | Pb98 4%, Sn75 4%, Pb88 4% |

VASP's potentials at the atoms were these, in eV.

```
       1 -30.7234       2 -30.4861       3 -30.6631       4 -30.4804       5 -30.7869
       6 -30.6680       7 -30.6867       8 -30.5029       9 -30.7278      10 -30.3945
      11 -30.7787      12 -30.6275      13 -30.5647      14 -30.6165      15 -29.9794
      16 -30.4686      17 -30.7389      18 -30.5936      19 -65.8406      20 -75.1875
      21 -75.2043      22 -75.2831      23 -75.2331      24 -75.2307      25 -75.2372
      26 -75.1221      27 -74.9583      28 -75.1912      29 -75.2509      30 -74.9961
      31 -74.8710      32 -75.3143      33 -75.0149      34 -75.1992      35 -75.2578
      36 -75.0034      37 -75.0224      38 -75.1007      39 -75.1666      40 -75.1084
      41 -75.2371      42 -74.9639      43 -75.0966      44 -75.1595      45 -75.0118
      46 -75.2474      47 -75.2980      48 -75.0129      49 -74.8962      50 -75.2530
      51 -74.9967      52 -75.1268      53 -75.2726      54 -74.9147      55 -74.8019
      56 -74.8798      57 -75.2971      58 -75.1133      59 -75.2347      60 -75.2034
      61 -75.0140      62 -75.0753      63 -75.2432      64 -75.2551      65 -75.1339
      66 -75.0419      67 -75.2095      68 -75.0576      69 -75.1300      70 -75.2332
      71 -74.9028      72 -74.9594      73-108.1426      74-108.1917      75-108.2007
      76-108.1611      77-108.0157      78-108.1344      79-108.1488      80-108.1281
      81-108.1333      82-107.6281      83-108.0930      84-108.1549      85 -98.9443
      86 -99.1730      87 -98.9865      88 -99.1516      89 -98.7308      90 -98.3713
      91 -99.1677      92 -98.9583      93 -99.1076      94 -98.7692      95 -98.9234
      96 -99.1936      97 -98.9216      98 -99.1667      99 -98.8383
```

The point-charge model gives +0.125 eV for the images. Beyond 5.51 Å the 52 far atoms' potentials differ from the model's by +0.005 V, with a scatter of 0.049 V. So E_corr = 0.125 − (−1)(0.005) = +0.130 eV.

E_defect − E_perfect = −1759.3213 − (−1764.2597) = 4.938 eV.

With the second sampling of k the same atoms gave this.

```
   1 F= -.17592352E+04 E0= -.17592352E+04  d E =-.774550E-15
```

There the difference is −1759.2352 − (−1764.1724) = 4.937 eV. The error bar is √(0.001² + 0.049² + 0.012²), which is rounded to 0.05 eV.

Against the pure elements, with E_F = 0, E_f = 4.938 + (0.130) + (−5.676) − (−8.919) + (−1)(3.124) = 5.19 ± 0.05 eV. It becomes 5.19 + (−2.91) − (−0.61) = 2.89 eV when fixed by the rival phases.

##### Its transition levels

Its lowest states cross where E_F = (5.19 − (3.70))/2 = 0.74 eV, from +1 to −1.

#### The F-on-O substitute, on site O17

##### Charge +1

VASP printed this energy after each step of the relaxation, in eV, and then these last iterations.

```
   1 F= -.17652039E+04 E0= -.17652039E+04  d E =-.527214E-24
   1 F= -.17659299E+04 E0= -.17659299E+04  d E =-.176593E+04
   2 F= -.17652362E+04 E0= -.17652362E+04  d E =-.176524E+04
   3 F= -.17659976E+04 E0= -.17659976E+04  d E =-.176600E+04
   4 F= -.17656070E+04 E0= -.17656070E+04  d E =-.176561E+04
   5 F= -.17660221E+04 E0= -.17660221E+04  d E =-.176602E+04
   6 F= -.17656791E+04 E0= -.17656791E+04  d E =-.176568E+04
   7 F= -.17660226E+04 E0= -.17660226E+04  d E =-.176602E+04
   8 F= -.17658219E+04 E0= -.17658219E+04  d E =-.176582E+04
   9 F= -.17660514E+04 E0= -.17660514E+04  d E =-.176605E+04
  10 F= -.17659398E+04 E0= -.17659398E+04  d E =-.176594E+04
  11 F= -.17660650E+04 E0= -.17660650E+04  d E =-.176607E+04
  12 F= -.17660009E+04 E0= -.17660009E+04  d E =-.176600E+04
  13 F= -.17660565E+04 E0= -.17660565E+04  d E =-.176606E+04
  14 F= -.17659593E+04 E0= -.17659593E+04  d E =-.176596E+04
  15 F= -.17660864E+04 E0= -.17660864E+04  d E =-.176609E+04
  16 F= -.17659827E+04 E0= -.17659827E+04  d E =-.176598E+04
  17 F= -.17660937E+04 E0= -.17660937E+04  d E =-.176609E+04
  18 F= -.17660467E+04 E0= -.17660467E+04  d E =-.176605E+04
  19 F= -.17660850E+04 E0= -.17660850E+04  d E =-.176609E+04
  20 F= -.17660631E+04 E0= -.17660631E+04  d E =-.176606E+04
  21 F= -.17660978E+04 E0= -.17660978E+04  d E =-.176610E+04
  22 F= -.17660531E+04 E0= -.17660531E+04  d E =-.176605E+04
  23 F= -.17661018E+04 E0= -.17661018E+04  d E =-.176610E+04
  24 F= -.17660831E+04 E0= -.17660831E+04  d E =-.176608E+04
  25 F= -.17660739E+04 E0= -.17660739E+04  d E =-.176607E+04
  26 F= -.17660022E+04 E0= -.17660022E+04  d E =-.176600E+04
  27 F= -.17660990E+04 E0= -.17660990E+04  d E =-.176610E+04
  28 F= -.17660634E+04 E0= -.17660634E+04  d E =-.176606E+04
   1 F= -.17660990E+04 E0= -.17660990E+04  d E =-.730078E-11

       N       E                     dE             d eps       ncg     rms          rms(c)
...
DAV:   7    -0.176610251718E+04    0.32777E-02   -0.45805E-02  1144   0.708E-01    0.421E-01
DAV:   8    -0.176609984779E+04    0.26694E-02   -0.66103E-02  1200   0.826E-01    0.269E-01
DAV:   9    -0.176610081909E+04   -0.97130E-03   -0.18408E-02   848   0.287E-01    0.333E-01
DAV:  10    -0.176609920744E+04    0.16117E-02   -0.76980E-03   832   0.193E-01    0.139E-01
DAV:  11    -0.176609903237E+04    0.17507E-03   -0.31750E-03   872   0.123E-01    0.385E-02
DAV:  12    -0.176609903596E+04   -0.35874E-05   -0.48541E-04   528   0.683E-02
   1 F= -.17660990E+04 E0= -.17660990E+04  d E =-.730078E-11

  free  energy   TOTEN  =     -1766.09903596 eV
  energy  without entropy=    -1766.09903596  energy(sigma->0) =    -1766.09903596
```

At this charge every ion could keep its nominal one. It started from the perfect crystal's positions, slightly shaken. In 30 steps F fell by 0.90 eV, E0 ended at −1766.0990 eV, and the largest force ended at 0.279 eV/Å. Its electrons are even in number, and this run had no unpaired spins. The relaxation and the second sampling of k took 48 min of wall time on 16 CPU cores.

Its atoms are B 1 to 18, O 19 to 71, F 72, Sn 73 to 84 and Pb 85 to 99. These are the relaxed atoms nearest to the defect, and any others that moved far.

| Atom | From the defect (Å) | Offset x, y, z (Å) | Moved (Å) |
|---|---|---|---|
| F72 (the defect's) | 0.00 | 0.00 0.00 0.00 | 0.27 |
| B16 | 1.44 | 1.38 −0.38 0.17 | 0.14 |
| O62 | 2.33 | 1.78 −0.40 1.45 | 0.05 |
| O71 | 2.34 | 2.04 −0.62 −0.97 | 0.03 |
| Pb93 | 2.51 | −1.59 0.70 −1.81 | 0.39 |
| Pb94 | 2.86 | −1.22 −1.71 1.94 | 0.14 |
| O68 | 3.11 | −0.64 −1.02 −2.87 | 0.14 |
| O54 | 3.22 | −3.00 −0.74 −0.91 | 0.14 |
| Pb96 | 3.37 | 1.27 1.42 2.77 | 0.11 |
| O48 | 3.37 | −0.63 0.40 3.29 | 0.05 |
| O22 | 3.39 | 0.17 −3.34 −0.55 | 0.13 |
| O44 | 3.64 | −3.28 −0.55 1.47 | 0.14 |
| Sn78 | 3.76 | −1.31 3.45 0.71 | 0.04 |
| Pb95 | 3.79 | 1.37 −2.39 −2.60 | 0.04 |

VASP's levels round the last filled one were these, in eV.

```
 k-point     1 :       0.2300   -0.2300   -0.2080
  band No.  band energies     occupation
    373       2.5334      2.00000
    374       2.6540      2.00000
    375       2.7971      2.00000
    376       2.8639      2.00000
    377       2.8936      2.00000
    378       3.3019      2.00000
    379       5.5106      0.00000
    380       5.7017      0.00000
    381       6.0044      0.00000
    382       6.3113      0.00000
    383       6.4274      0.00000
    384       6.4848      0.00000
```

The mean potential at the atoms differs from the perfect cell's so that +0.013 eV is added to each, and the perfect cell's highest filled level, 3.310 eV, is taken away. The shares are from VASP's projections on the atoms.

| Band | Level (eV) | Filling | Atoms spanned | Largest shares |
|---|---|---|---|---|
| 378 | 0.01 | 1.00 | 37.2 | Sn81 7%, Sn73 6%, Sn77 6% |
| 379 | 2.21 | 0.00 | 30.9 | Pb93 13%, Sn79 5%, Pb88 4% |

VASP's potentials at the atoms were these, in eV.

```
       1 -30.6282       2 -30.4712       3 -30.7340       4 -30.3728       5 -30.7095
       6 -30.5884       7 -30.6176       8 -30.4369       9 -30.7654      10 -30.4970
      11 -30.6620      12 -30.5856      13 -30.7001      14 -30.5133      15 -30.7035
      16 -31.3610      17 -30.6603      18 -30.6213      19 -75.1416      20 -75.1409
      21 -75.2925      22 -75.2386      23 -75.1376      24 -75.1174      25 -75.1556
      26 -74.9630      27 -75.1431      28 -75.2547      29 -75.0405      30 -74.9230
      31 -75.1738      32 -75.0307      33 -75.1160      34 -75.1920      35 -74.9095
      36 -74.8780      37 -75.1023      38 -75.1164      39 -75.2265      40 -75.2608
      41 -75.1522      42 -75.1063      43 -75.2766      44 -75.0054      45 -75.2550
      46 -75.2285      47 -74.9443      48 -74.9211      49 -75.1404      50 -75.0261
      51 -75.0896      52 -75.1591      53 -74.9306      54 -75.1257      55 -75.1440
      56 -75.2081      57 -75.3400      58 -75.3236      59 -75.1711      60 -75.1642
      61 -75.1237      62 -75.3603      63 -75.1326      64 -75.1996      65 -75.1023
      66 -74.9150      67 -75.1492      68 -75.0899      69 -75.3481      70 -75.1762
      71 -75.2320      72 -81.9814      73-107.9721      74-108.1219      75-108.1087
      76-108.0132      77-108.0282      78-108.1638      79-108.2051      80-108.0407
      81-107.9866      82-108.0979      83-108.0433      84-108.0966      85 -98.8304
      86 -99.0231      87 -98.8014      88 -99.0888      89 -98.7076      90 -98.9098
      91 -99.0915      92 -98.8147      93 -99.6966      94 -98.9634      95 -98.9314
      96 -99.1503      97 -98.7972      98 -99.1460      99 -98.8131
```

The point-charge model gives +0.125 eV for the images. Beyond 5.51 Å the 51 far atoms' potentials differ from the model's by +0.020 V, with a scatter of 0.049 V. So E_corr = 0.125 − (+1)(0.020) = +0.105 eV.

E_defect − E_perfect = −1766.0990 − (−1764.2597) = −1.839 eV.

With the second sampling of k the same atoms gave this.

```
   1 F= -.17660149E+04 E0= -.17660149E+04  d E =-.123374E-12
```

There the difference is −1766.0149 − (−1764.1724) = −1.843 eV. The error bar is √(0.003² + 0.049² + 0.009²), which is rounded to 0.05 eV.

Against the pure elements, with E_F = 0, E_f = −1.839 + (0.105) + (−5.676) − (−2.857) + (+1)(3.124) = −1.43 ± 0.05 eV. It becomes −1.43 + (−2.91) − (−3.88) = −0.46 eV when fixed by the rival phases.

##### Charge 0

VASP printed this energy after each step of the relaxation, in eV, and then these last iterations.

```
   1 F= -.17599783E+04 E0= -.17599783E+04  d E =-.448986E-05  mag=     0.9999
   1 F= -.17584673E+04 E0= -.17584673E+04  d E =-.175847E+04  mag=     1.0000
   2 F= -.17602964E+04 E0= -.17602964E+04  d E =-.176030E+04  mag=     1.0000
   3 F= -.17590714E+04 E0= -.17590714E+04  d E =-.175907E+04  mag=     1.0000
   4 F= -.17604916E+04 E0= -.17604916E+04  d E =-.176049E+04  mag=     1.0000
   5 F= -.17603833E+04 E0= -.17603833E+04  d E =-.176038E+04  mag=     1.0000
   6 F= -.17606153E+04 E0= -.17606153E+04  d E =-.176062E+04  mag=     1.0000
   7 F= -.17602846E+04 E0= -.17602846E+04  d E =-.176028E+04  mag=     1.0000
   8 F= -.17606847E+04 E0= -.17606847E+04  d E =-.176068E+04  mag=     1.0000
   9 F= -.17606048E+04 E0= -.17606048E+04  d E =-.176060E+04  mag=     1.0000
  10 F= -.17607150E+04 E0= -.17607150E+04  d E =-.176071E+04  mag=     1.0000
  11 F= -.17605294E+04 E0= -.17605294E+04  d E =-.176053E+04  mag=     1.0000
  12 F= -.17607300E+04 E0= -.17607300E+04  d E =-.176073E+04  mag=     1.0000
  13 F= -.17606985E+04 E0= -.17606985E+04  d E =-.176070E+04  mag=     1.0000
  14 F= -.17607491E+04 E0= -.17607491E+04  d E =-.176075E+04  mag=     1.0000
  15 F= -.17606887E+04 E0= -.17606887E+04  d E =-.176069E+04  mag=     1.0000
  16 F= -.17607618E+04 E0= -.17607618E+04  d E =-.176076E+04  mag=     1.0000
  17 F= -.17607111E+04 E0= -.17607111E+04  d E =-.176071E+04  mag=     1.0000
  18 F= -.17607678E+04 E0= -.17607678E+04  d E =-.176077E+04  mag=     1.0000
  19 F= -.17607379E+04 E0= -.17607379E+04  d E =-.176074E+04  mag=     1.0000
  20 F= -.17607729E+04 E0= -.17607729E+04  d E =-.176077E+04  mag=     1.0000
  21 F= -.17607571E+04 E0= -.17607571E+04  d E =-.176076E+04  mag=     1.0000
  22 F= -.17607667E+04 E0= -.17607667E+04  d E =-.176077E+04  mag=     1.0000
  23 F= -.17606927E+04 E0= -.17606927E+04  d E =-.176069E+04  mag=     1.0000
  24 F= -.17607683E+04 E0= -.17607683E+04  d E =-.176077E+04  mag=     1.0000
  25 F= -.17607512E+04 E0= -.17607512E+04  d E =-.176075E+04  mag=     1.0000
   1 F= -.17607518E+04 E0= -.17607518E+04  d E =-.285251E-26  mag=     1.0000
   1 F= -.17607736E+04 E0= -.17607736E+04  d E =-.184548E-20  mag=     1.0000

       N       E                     dE             d eps       ncg     rms          rms(c)
DAV:   1    -0.176077362435E+04   -0.17608E+04   -0.19106E-04   880   0.421E-02    0.733E-03
DAV:   2    -0.176077363035E+04   -0.59996E-05   -0.70062E-05   832   0.305E-02    0.927E-03
DAV:   3    -0.176077363371E+04   -0.33553E-05   -0.30940E-05   832   0.176E-02
   1 F= -.17607736E+04 E0= -.17607736E+04  d E =-.184548E-20  mag=     1.0000

  free  energy   TOTEN  =     -1760.77363371 eV
  energy  without entropy=    -1760.77363371  energy(sigma->0) =    -1760.77363371
```

It has 1 electron more than the nominal charges would give. It started from PET-MAD's structure, with the bonds round one or two ions bent to hold the extra charge, slightly shaken. In 28 steps F fell by 0.80 eV, E0 ended at −1760.7736 eV, and the largest force ended at 0.233 eV/Å. The cell's moment is 1.00 μB. The relaxation and the second sampling of k took 88 min of wall time on 16 CPU cores.

Its atoms are B 1 to 18, O 19 to 71, F 72, Sn 73 to 84 and Pb 85 to 99. These are the relaxed atoms nearest to the defect, and any others that moved far or hold much spin, with the moments that VASP found in their spheres.

| Atom | From the defect (Å) | Offset x, y, z (Å) | Moved (Å) | Moment (μB) |
|---|---|---|---|---|
| F72 (the defect's) | 0.00 | 0.00 0.00 0.00 | 0.22 | 0.01 |
| B16 | 1.42 | 1.40 −0.11 0.21 | 0.16 | 0.00 |
| O62 | 2.33 | 1.78 0.01 1.49 | 0.07 | 0.00 |
| O71 | 2.33 | 2.13 −0.33 −0.88 | 0.16 | 0.00 |
| Pb93 | 2.67 | −1.49 1.26 −1.82 | 0.43 | 0.14 |
| Pb94 | 2.69 | −1.23 −1.32 2.00 | 0.16 | 0.00 |
| O68 | 2.99 | −0.65 −0.57 −2.86 | 0.20 | 0.00 |
| O22 | 3.11 | 0.21 −3.06 −0.53 | 0.03 | 0.00 |
| O54 | 3.20 | −3.04 −0.17 −0.99 | 0.08 | 0.00 |
| O48 | 3.46 | −0.60 0.77 3.32 | 0.08 | 0.00 |
| Pb95 | 3.51 | 1.36 −1.99 −2.56 | 0.04 | 0.00 |
| O44 | 3.52 | −3.22 −0.06 1.42 | 0.04 | 0.00 |
| B3 | 3.56 | −1.14 −3.30 −0.69 | 0.03 | 0.00 |
| Pb96 | 3.59 | 1.28 1.83 2.80 | 0.11 | 0.01 |

VASP's levels round the last filled one were these, in eV.

```
 spin component 1
 k-point     1 :       0.2300   -0.2300   -0.2080
  band No.  band energies     occupation
    374       2.6369      1.00000
    375       2.7802      1.00000
    376       2.8267      1.00000
    377       2.8540      1.00000
    378       3.2831      1.00000
    379       5.0921      1.00000
    380       5.5686      0.00000
    381       5.8154      0.00000
    382       6.0953      0.00000
    383       6.3247      0.00000
    384       6.4509      0.00000
    385       6.4796      0.00000
 spin component 2
 k-point     1 :       0.2300   -0.2300   -0.2080
  band No.  band energies     occupation
    373       2.5293      1.00000
    374       2.6528      1.00000
    375       2.7934      1.00000
    376       2.8459      1.00000
    377       2.8694      1.00000
    378       3.2972      1.00000
    379       5.4043      0.00000
    380       5.6518      0.00000
    381       5.9352      0.00000
    382       6.2877      0.00000
    383       6.4007      0.00000
    384       6.4987      0.00000
```

The mean potential at the atoms differs from the perfect cell's so that +0.010 eV is added to each, and the perfect cell's highest filled level, 3.310 eV, is taken away. The shares are from VASP's projections on the atoms.

| Spin | Band | Level (eV) | Filling | Atoms spanned | Largest shares |
|---|---|---|---|---|---|
| up | 379 | 1.79 | 1.00 | 8.5 | Pb93 31%, Sn79 10%, Sn78 5% |
| up | 380 | 2.27 | 0.00 | 30.9 | Pb93 11%, Sn79 7%, Sn83 4% |
| down | 378 | 0.00 | 1.00 | 39.2 | Sn77 6%, Sn73 6%, Sn81 6% |
| down | 379 | 2.10 | 0.00 | 30.7 | Pb93 12%, Sn79 5%, Pb98 4% |

E_defect − E_perfect = −1760.7736 − (−1764.2597) = 3.486 eV.

With the second sampling of k the same atoms gave this.

```
   1 F= -.17606248E+04 E0= -.17606248E+04  d E =-.371509E-17  mag=     1.0000
```

There the difference is −1760.6248 − (−1764.1724) = 3.548 eV. The error bar is √(0.061² + 0.006²), which is rounded to 0.06 eV.

Against the pure elements, with E_F = 0, E_f = 3.486 + (−5.676) − (−2.857) = 0.67 ± 0.06 eV. It becomes 0.67 + (−2.91) − (−3.88) = 1.64 eV when fixed by the rival phases.

##### Charge −1

VASP printed this energy after each step of the relaxation, in eV, and then these last iterations.

```
   1 F= -.17553997E+04 E0= -.17553997E+04  d E =-.270027E-16
   1 F= -.17516107E+04 E0= -.17516107E+04  d E =-.175161E+04
   2 F= -.17553662E+04 E0= -.17553662E+04  d E =-.175537E+04
   3 F= -.17554494E+04 E0= -.17554494E+04  d E =-.175545E+04
   4 F= -.17553213E+04 E0= -.17553213E+04  d E =-.175532E+04
   5 F= -.17554771E+04 E0= -.17554771E+04  d E =-.175548E+04
   6 F= -.17554511E+04 E0= -.17554511E+04  d E =-.175545E+04
   7 F= -.17554922E+04 E0= -.17554922E+04  d E =-.175549E+04
   8 F= -.17554950E+04 E0= -.17554950E+04  d E =-.175549E+04
   9 F= -.17554606E+04 E0= -.17554606E+04  d E =-.175546E+04
  10 F= -.17555102E+04 E0= -.17555102E+04  d E =-.175551E+04
  11 F= -.17554423E+04 E0= -.17554423E+04  d E =-.175544E+04
  12 F= -.17555241E+04 E0= -.17555241E+04  d E =-.175552E+04
  13 F= -.17555283E+04 E0= -.17555283E+04  d E =-.175553E+04
  14 F= -.17555110E+04 E0= -.17555110E+04  d E =-.175551E+04
  15 F= -.17555194E+04 E0= -.17555194E+04  d E =-.175552E+04
  16 F= -.17554331E+04 E0= -.17554331E+04  d E =-.175543E+04
  17 F= -.17555211E+04 E0= -.17555211E+04  d E =-.175552E+04
  18 F= -.17555255E+04 E0= -.17555255E+04  d E =-.175553E+04
  19 F= -.17554580E+04 E0= -.17554580E+04  d E =-.175546E+04
   1 F= -.17555255E+04 E0= -.17555255E+04  d E =-.338659E-17

       N       E                     dE             d eps       ncg     rms          rms(c)
...
DAV:   7    -0.175553094312E+04    0.11743E-01   -0.41623E-02  1120   0.673E-01    0.633E-01
DAV:   8    -0.175552622998E+04    0.47131E-02   -0.12306E-01  1016   0.993E-01    0.326E-01
DAV:   9    -0.175552781238E+04   -0.15824E-02   -0.29081E-02   872   0.396E-01    0.381E-01
DAV:  10    -0.175552561532E+04    0.21971E-02   -0.94472E-03   792   0.230E-01    0.156E-01
DAV:  11    -0.175552546340E+04    0.15193E-03   -0.55440E-03   888   0.161E-01    0.447E-02
DAV:  12    -0.175552545177E+04    0.11629E-04   -0.51298E-04   512   0.936E-02
   1 F= -.17555255E+04 E0= -.17555255E+04  d E =-.338659E-17

  free  energy   TOTEN  =     -1755.52545177 eV
  energy  without entropy=    -1755.52545177  energy(sigma->0) =    -1755.52545177
```

It has 2 electrons more than the nominal charges would give. It started from the neutral state's atoms. In 21 steps F fell by 0.13 eV, E0 ended at −1755.5255 eV, and the largest force ended at 0.376 eV/Å. Its electrons are even in number, and this run had no unpaired spins. The relaxation and the second sampling of k took 40 min of wall time on 16 CPU cores.

Its atoms are B 1 to 18, O 19 to 71, F 72, Sn 73 to 84 and Pb 85 to 99. These are the relaxed atoms nearest to the defect, and any others that moved far.

| Atom | From the defect (Å) | Offset x, y, z (Å) | Moved (Å) |
|---|---|---|---|
| F72 (the defect's) | 0.00 | 0.00 0.00 0.00 | 0.63 |
| B16 | 1.42 | 1.37 0.21 0.29 | 0.21 |
| O71 | 2.32 | 2.20 0.03 −0.75 | 0.26 |
| O62 | 2.35 | 1.68 0.49 1.57 | 0.17 |
| Pb94 | 2.65 | −1.27 −0.90 2.14 | 0.19 |
| Pb93 | 2.83 | −1.41 1.77 −1.70 | 0.46 |
| O68 | 2.85 | −0.63 −0.10 −2.78 | 0.26 |
| O22 | 2.89 | 0.25 −2.84 −0.46 | 0.19 |
| O54 | 3.17 | −3.03 0.33 −0.90 | 0.17 |
| Pb95 | 3.20 | 1.34 −1.59 −2.43 | 0.04 |
| B3 | 3.21 | −1.13 −2.94 −0.60 | 0.05 |
| O57 | 3.41 | −1.97 −2.75 0.48 | 0.07 |
| O44 | 3.53 | −3.15 0.52 1.50 | 0.18 |
| O19 | 3.63 | 0.76 −2.57 2.45 | 0.14 |
| O40 | 5.54 | −2.45 4.95 −0.45 | 0.50 |
| O37 | 6.45 | −1.85 5.71 2.38 | 0.39 |

VASP's levels round the last filled one were these, in eV.

```
 k-point     1 :       0.2300   -0.2300   -0.2080
  band No.  band energies     occupation
    374       2.6153      2.00000
    375       2.7926      2.00000
    376       2.8068      2.00000
    377       2.8439      2.00000
    378       3.2862      2.00000
    379       5.0640      2.00000
    380       5.5438      0.00000
    381       5.7842      0.00000
    382       6.0758      0.00000
    383       6.3066      0.00000
    384       6.4093      0.00000
    385       6.4870      0.00000
```

The mean potential at the atoms differs from the perfect cell's so that +0.011 eV is added to each, and the perfect cell's highest filled level, 3.310 eV, is taken away. The shares are from VASP's projections on the atoms.

| Band | Level (eV) | Filling | Atoms spanned | Largest shares |
|---|---|---|---|---|
| 379 | 1.76 | 1.00 | 12.5 | Pb93 25%, Sn79 9%, Sn78 5% |
| 380 | 2.24 | 0.00 | 34.9 | Pb93 10%, Sn79 6%, Sn83 4% |

VASP's potentials at the atoms were these, in eV.

```
       1 -30.6431       2 -30.5556       3 -30.7281       4 -30.4685       5 -30.6564
       6 -30.6525       7 -30.6589       8 -30.5037       9 -30.6186      10 -30.3634
      11 -30.6419      12 -30.6347      13 -30.7556      14 -30.5443      15 -30.6682
      16 -31.2561      17 -30.6462      18 -30.5878      19 -75.1633      20 -75.2357
      21 -75.1712      22 -75.2098      23 -75.2339      24 -75.2307      25 -75.1181
      26 -75.0678      27 -75.1476      28 -75.2156      29 -75.0200      30 -74.9844
      31 -75.1871      32 -75.0226      33 -75.1398      34 -75.1428      35 -75.0103
      36 -74.8958      37 -75.0906      38 -75.1647      39 -75.1336      40 -75.1856
      41 -75.2209      42 -75.2180      43 -75.0434      44 -74.9367      45 -75.0872
      46 -75.0105      47 -74.9772      48 -74.9619      49 -75.1828      50 -74.9587
      51 -75.1445      52 -75.1869      53 -74.8742      54 -74.8141      55 -75.2570
      56 -75.1849      57 -75.3044      58 -75.2424      59 -75.2184      60 -75.2115
      61 -75.0993      62 -75.1771      63 -75.1233      64 -75.1313      65 -75.0266
      66 -75.0096      67 -75.1705      68 -74.8254      69 -75.3780      70 -75.1777
      71 -75.2697      72 -81.5633      73-108.0859      74-108.1635      75-108.1054
      76-108.1316      77-108.0846      78-108.0684      79-108.0146      80-108.1076
      81-108.0884      82-108.1881      83-108.0867      84-108.2273      85 -98.9388
      86 -99.1452      87 -98.9241      88 -99.0467      89 -98.8526      90 -98.9035
      91 -99.1224      92 -98.9179      93 -98.9001      94 -98.9725      95 -99.0012
      96 -99.2072      97 -98.9137      98 -99.1996      99 -98.9196
```

The point-charge model gives +0.125 eV for the images. Beyond 5.51 Å the 52 far atoms' potentials differ from the model's by −0.033 V, with a scatter of 0.074 V. So E_corr = 0.125 − (−1)(−0.033) = +0.092 eV.

E_defect − E_perfect = −1755.5255 − (−1764.2597) = 8.734 eV.

With the second sampling of k the same atoms gave this.

```
   1 F= -.17552388E+04 E0= -.17552388E+04  d E =-.494018E-33
```

There the difference is −1755.2388 − (−1764.1724) = 8.934 eV. The error bar is √(0.199² + 0.074² + 0.009²), which is rounded to 0.21 eV.

Against the pure elements, with E_F = 0, E_f = 8.734 + (0.092) + (−5.676) − (−2.857) + (−1)(3.124) = 2.88 ± 0.21 eV. It becomes 2.88 + (−2.91) − (−3.88) = 3.85 eV when fixed by the rival phases.

##### Its transition levels

Its lowest states cross where E_F = (0.67 − (−1.43))/1 = 2.10 eV, from +1 to 0 and E_F = (2.88 − (0.67))/1 = 2.22 eV, from 0 to −1.

#### The Si-on-B substitute, on site B4

##### Charge +1

VASP printed this energy after each step of the relaxation, in eV, and then these last iterations.

```
   1 F= -.17648312E+04 E0= -.17648312E+04  d E =-.124873E-30
   1 F= -.17688113E+04 E0= -.17688113E+04  d E =-.176881E+04
   2 F= -.17666506E+04 E0= -.17666506E+04  d E =-.176665E+04
   3 F= -.17689452E+04 E0= -.17689452E+04  d E =-.176895E+04
   4 F= -.17683810E+04 E0= -.17683810E+04  d E =-.176838E+04
   5 F= -.17690696E+04 E0= -.17690696E+04  d E =-.176907E+04
   6 F= -.17684498E+04 E0= -.17684498E+04  d E =-.176845E+04
   7 F= -.17692427E+04 E0= -.17692427E+04  d E =-.176924E+04
   8 F= -.17689141E+04 E0= -.17689141E+04  d E =-.176891E+04
   9 F= -.17692960E+04 E0= -.17692960E+04  d E =-.176930E+04
  10 F= -.17692253E+04 E0= -.17692253E+04  d E =-.176923E+04
  11 F= -.17693574E+04 E0= -.17693574E+04  d E =-.176936E+04
  12 F= -.17694013E+04 E0= -.17694013E+04  d E =-.176940E+04
  13 F= -.17694048E+04 E0= -.17694048E+04  d E =-.176940E+04
  14 F= -.17696201E+04 E0= -.17696201E+04  d E =-.176962E+04
  15 F= -.17689874E+04 E0= -.17689874E+04  d E =-.176899E+04
  16 F= -.17699588E+04 E0= -.17699588E+04  d E =-.176996E+04
  17 F= -.17693493E+04 E0= -.17693493E+04  d E =-.176935E+04
  18 F= -.17701762E+04 E0= -.17701762E+04  d E =-.177018E+04
  19 F= -.17702530E+04 E0= -.17702530E+04  d E =-.177025E+04
  20 F= -.17694458E+04 E0= -.17694458E+04  d E =-.176945E+04
  21 F= -.17703747E+04 E0= -.17703747E+04  d E =-.177037E+04
  22 F= -.17699997E+04 E0= -.17699997E+04  d E =-.177000E+04
  23 F= -.17704147E+04 E0= -.17704147E+04  d E =-.177041E+04
  24 F= -.17702243E+04 E0= -.17702243E+04  d E =-.177022E+04
  25 F= -.17704722E+04 E0= -.17704722E+04  d E =-.177047E+04
  26 F= -.17703126E+04 E0= -.17703126E+04  d E =-.177031E+04
  27 F= -.17704932E+04 E0= -.17704932E+04  d E =-.177049E+04
  28 F= -.17703879E+04 E0= -.17703879E+04  d E =-.177039E+04
  29 F= -.17705120E+04 E0= -.17705120E+04  d E =-.177051E+04
  30 F= -.17704347E+04 E0= -.17704347E+04  d E =-.177043E+04
  31 F= -.17705185E+04 E0= -.17705185E+04  d E =-.177052E+04
  32 F= -.17704788E+04 E0= -.17704788E+04  d E =-.177048E+04
  33 F= -.17705276E+04 E0= -.17705276E+04  d E =-.177053E+04
  34 F= -.17705095E+04 E0= -.17705095E+04  d E =-.177051E+04
  35 F= -.17705101E+04 E0= -.17705101E+04  d E =-.177051E+04
  36 F= -.17704316E+04 E0= -.17704316E+04  d E =-.177043E+04
  37 F= -.17705136E+04 E0= -.17705136E+04  d E =-.177051E+04
  38 F= -.17704738E+04 E0= -.17704738E+04  d E =-.177047E+04
  39 F= -.17705251E+04 E0= -.17705251E+04  d E =-.177053E+04
  40 F= -.17704723E+04 E0= -.17704723E+04  d E =-.177047E+04
   1 F= -.17705251E+04 E0= -.17705251E+04  d E =-.237091E-34

       N       E                     dE             d eps       ncg     rms          rms(c)
...
DAV:   7    -0.177052912492E+04    0.73235E-02   -0.75906E-02  1040   0.852E-01    0.512E-01
DAV:   8    -0.177052587640E+04    0.32485E-02   -0.83579E-02  1240   0.106E+00    0.302E-01
DAV:   9    -0.177052711459E+04   -0.12382E-02   -0.25652E-02   888   0.380E-01    0.366E-01
DAV:  10    -0.177052528775E+04    0.18268E-02   -0.13206E-02   832   0.258E-01    0.138E-01
DAV:  11    -0.177052512499E+04    0.16276E-03   -0.42434E-03   928   0.148E-01    0.496E-02
DAV:  12    -0.177052513349E+04   -0.84969E-05   -0.53196E-04   536   0.927E-02
   1 F= -.17705251E+04 E0= -.17705251E+04  d E =-.237091E-34

  free  energy   TOTEN  =     -1770.52513349 eV
  energy  without entropy=    -1770.52513349  energy(sigma->0) =    -1770.52513349
```

At this charge every ion could keep its nominal one. It started from the perfect crystal's positions, slightly shaken. In 42 steps F fell by 5.69 eV, E0 ended at −1770.5251 eV, and the largest force ended at 0.332 eV/Å. Its electrons are even in number, and this run had no unpaired spins. The relaxation and the second sampling of k took 62 min of wall time on 16 CPU cores.

Its atoms are B 1 to 17, O 18 to 71, Si 72, Sn 73 to 84 and Pb 85 to 99. These are the relaxed atoms nearest to the defect, and any others that moved far.

| Atom | From the defect (Å) | Offset x, y, z (Å) | Moved (Å) |
|---|---|---|---|
| Si72 (the defect's) | 0.00 | 0.00 0.00 0.00 | 0.79 |
| O71 | 1.61 | 1.05 0.18 −1.21 | 0.40 |
| O70 | 1.61 | −1.29 0.97 0.01 | 0.20 |
| O61 | 1.62 | 0.67 0.14 1.47 | 0.65 |
| O21 | 1.72 | −0.64 −1.58 −0.23 | 0.85 |
| B3 | 2.93 | −1.94 −2.07 −0.75 | 0.53 |
| Pb94 | 3.15 | −2.41 −0.32 2.01 | 0.34 |
| Pb95 | 3.30 | 0.38 −1.30 −3.01 | 0.39 |
| O20 | 3.32 | 2.16 −2.48 0.40 | 0.21 |
| Pb96 | 3.34 | 0.45 2.28 2.39 | 0.38 |
| O67 | 3.38 | −1.62 0.21 −2.96 | 0.21 |
| Pb93 | 3.48 | −2.37 1.92 −1.68 | 0.20 |
| Sn74 | 3.53 | 0.36 −3.45 0.63 | 0.04 |
| Pb98 | 3.57 | 2.68 1.70 −1.64 | 0.13 |
| O56 | 3.58 | −2.99 −1.96 0.09 | 0.41 |
| O18 | 3.66 | −0.21 −2.72 2.43 | 0.41 |
| O24 | 3.79 | −1.91 −2.62 −1.96 | 0.87 |
| O27 | 5.51 | −0.45 −3.72 −4.04 | 0.41 |

VASP's levels round the last filled one were these, in eV.

```
 k-point     1 :       0.2300   -0.2300   -0.2080
  band No.  band energies     occupation
    373       2.6392      2.00000
    374       2.7077      2.00000
    375       2.8178      2.00000
    376       2.9100      2.00000
    377       2.9785      2.00000
    378       3.3796      2.00000
    379       5.6749      0.00000
    380       5.8649      0.00000
    381       6.1293      0.00000
    382       6.3862      0.00000
    383       6.4290      0.00000
    384       6.5082      0.00000
```

The mean potential at the atoms differs from the perfect cell's so that −0.057 eV is added to each, and the perfect cell's highest filled level, 3.310 eV, is taken away. The shares are from VASP's projections on the atoms.

| Band | Level (eV) | Filling | Atoms spanned | Largest shares |
|---|---|---|---|---|
| 378 | 0.01 | 1.00 | 35.6 | Sn81 7%, Sn77 6%, Sn80 5% |
| 379 | 2.31 | 0.00 | 40.1 | Sn74 7%, Pb91 6%, Pb93 4% |

VASP's potentials at the atoms were these, in eV.

```
       1 -30.5075       2 -30.3603       3 -31.3445       4 -30.2873       5 -30.5769
       6 -30.5327       7 -30.5564       8 -30.4499       9 -30.7297      10 -30.3880
      11 -30.5127      12 -30.5467      13 -30.6318      14 -30.3751      15 -30.6324
      16 -30.5700      17 -30.5096      18 -75.0444      19 -75.0231      20 -75.4164
      21 -76.6163      22 -75.0822      23 -75.0150      24 -75.2806      25 -74.8432
      26 -75.1054      27 -75.1011      28 -74.8861      29 -74.8172      30 -75.0676
      31 -74.9671      32 -74.9818      33 -75.0218      34 -74.7947      35 -74.7768
      36 -75.1152      37 -75.0236      38 -75.2154      39 -75.2083      40 -75.0963
      41 -75.0307      42 -75.0880      43 -75.0116      44 -75.0756      45 -75.0009
      46 -74.9944      47 -74.9259      48 -74.9911      49 -75.1155      50 -75.0387
      51 -75.0996      52 -74.8587      53 -74.9039      54 -75.1769      55 -75.0485
      56 -75.5611      57 -75.2074      58 -75.2377      59 -75.1393      60 -75.0186
      61 -74.9614      62 -75.0190      63 -75.0473      64 -74.9388      65 -74.8604
      66 -75.0382      67 -74.8148      68 -75.1496      69 -75.0750      70 -74.8465
      71 -75.0062      72 -88.5205      73-107.9236      74-108.4716      75-108.1081
      76-107.9590      77-107.9866      78-108.0067      79-108.0212      80-107.8911
      81-108.0055      82-108.2049      83-107.9172      84-107.9586      85 -98.7080
      86 -98.9490      87 -98.7636      88 -98.9884      89 -98.6480      90 -98.8778
      91 -99.0610      92 -98.6984      93 -98.9861      94 -98.9066      95 -98.9605
      96 -99.2056      97 -98.8267      98 -98.9916      99 -98.6982
```

The point-charge model gives +0.125 eV for the images. Beyond 5.51 Å the 55 far atoms' potentials differ from the model's by −0.063 V, with a scatter of 0.067 V. So E_corr = 0.125 − (+1)(−0.063) = +0.188 eV.

E_defect − E_perfect = −1770.5251 − (−1764.2597) = −6.265 eV.

With the second sampling of k the same atoms gave this.

```
   1 F= -.17704483E+04 E0= -.17704483E+04  d E =-.277832E-16
```

There the difference is −1770.4483 − (−1764.1724) = −6.276 eV. The error bar is √(0.011² + 0.067² + 0.009²), which is rounded to 0.07 eV.

Against the pure elements, with E_F = 0, E_f = −6.265 + (0.188) + (−7.321) − (−8.703) + (+1)(3.124) = −1.57 ± 0.07 eV. It becomes −1.57 + (−2.26) − (−3.49) = −0.34 eV when fixed by the rival phases.

##### Charge 0

VASP printed this energy after each step of the relaxation, in eV, and then these last iterations.

```
   1 F= -.17638954E+04 E0= -.17638954E+04  d E =-.396630E-08  mag=     0.9999
   1 F= -.17637575E+04 E0= -.17637575E+04  d E =-.176376E+04  mag=     1.0000
   2 F= -.17642796E+04 E0= -.17642796E+04  d E =-.176428E+04  mag=     1.0000
   3 F= -.17647479E+04 E0= -.17647479E+04  d E =-.176475E+04  mag=     1.0000
   4 F= -.17649986E+04 E0= -.17649986E+04  d E =-.176500E+04  mag=     1.0000
   5 F= -.17638991E+04 E0= -.17638991E+04  d E =-.176390E+04  mag=     1.0000
   6 F= -.17650860E+04 E0= -.17650860E+04  d E =-.176509E+04  mag=     1.0000
   7 F= -.17646998E+04 E0= -.17646998E+04  d E =-.176470E+04  mag=     1.0000
   8 F= -.17651307E+04 E0= -.17651307E+04  d E =-.176513E+04  mag=     1.0000
   9 F= -.17649028E+04 E0= -.17649028E+04  d E =-.176490E+04  mag=     1.0000
  10 F= -.17651663E+04 E0= -.17651663E+04  d E =-.176517E+04  mag=     1.0000
  11 F= -.17649694E+04 E0= -.17649694E+04  d E =-.176497E+04  mag=     1.0000
  12 F= -.17651779E+04 E0= -.17651779E+04  d E =-.176518E+04  mag=     1.0000
  13 F= -.17650949E+04 E0= -.17650949E+04  d E =-.176509E+04  mag=     1.0000
  14 F= -.17651924E+04 E0= -.17651924E+04  d E =-.176519E+04  mag=     1.0000
  15 F= -.17651369E+04 E0= -.17651369E+04  d E =-.176514E+04  mag=     1.0000
  16 F= -.17651967E+04 E0= -.17651967E+04  d E =-.176520E+04  mag=     1.0000
  17 F= -.17651607E+04 E0= -.17651607E+04  d E =-.176516E+04  mag=     1.0000
  18 F= -.17652072E+04 E0= -.17652072E+04  d E =-.176521E+04  mag=     1.0000
  19 F= -.17651734E+04 E0= -.17651734E+04  d E =-.176517E+04  mag=     1.0000
  20 F= -.17652131E+04 E0= -.17652131E+04  d E =-.176521E+04  mag=     1.0000
  21 F= -.17651897E+04 E0= -.17651897E+04  d E =-.176519E+04  mag=     1.0000
  22 F= -.17652175E+04 E0= -.17652175E+04  d E =-.176522E+04  mag=     1.0000
  23 F= -.17651831E+04 E0= -.17651831E+04  d E =-.176518E+04  mag=     1.0000
  24 F= -.17652260E+04 E0= -.17652260E+04  d E =-.176523E+04  mag=     1.0000
  25 F= -.17652002E+04 E0= -.17652002E+04  d E =-.176520E+04  mag=     1.0000
  26 F= -.17652285E+04 E0= -.17652285E+04  d E =-.176523E+04  mag=     1.0000
  27 F= -.17652177E+04 E0= -.17652177E+04  d E =-.176522E+04  mag=     1.0000
  28 F= -.17652164E+04 E0= -.17652164E+04  d E =-.176522E+04  mag=     1.0000
  29 F= -.17651868E+04 E0= -.17651868E+04  d E =-.176519E+04  mag=     1.0000
  30 F= -.17652239E+04 E0= -.17652239E+04  d E =-.176522E+04  mag=     1.0000
  31 F= -.17651887E+04 E0= -.17651887E+04  d E =-.176519E+04  mag=     1.0000
   1 F= -.17652239E+04 E0= -.17652239E+04  d E =-.248836E-29  mag=     1.0000

       N       E                     dE             d eps       ncg     rms          rms(c)
...
DAV:   7    -0.176522718890E+04    0.72179E-02   -0.39900E-02  2136   0.692E-01    0.477E-01
DAV:   8    -0.176522481755E+04    0.23714E-02   -0.81460E-02  2184   0.937E-01    0.300E-01
DAV:   9    -0.176522590584E+04   -0.10883E-02   -0.22301E-02  1760   0.329E-01    0.361E-01
DAV:  10    -0.176522425652E+04    0.16493E-02   -0.70947E-03  1664   0.181E-01    0.179E-01
DAV:  11    -0.176522387616E+04    0.38036E-03   -0.44261E-03  1864   0.145E-01    0.526E-02
DAV:  12    -0.176522386948E+04    0.66880E-05   -0.57672E-04  1048   0.786E-02
   1 F= -.17652239E+04 E0= -.17652239E+04  d E =-.248836E-29  mag=     1.0000

  free  energy   TOTEN  =     -1765.22386948 eV
  energy  without entropy=    -1765.22386948  energy(sigma->0) =    -1765.22386948
```

It has 1 electron more than the nominal charges would give. It started from PET-MAD's structure, with the bonds round one or two ions bent to hold the extra charge, slightly shaken. In 33 steps F fell by 1.33 eV, E0 ended at −1765.2239 eV, and the largest force ended at 0.236 eV/Å. The cell's moment is 1.00 μB. The relaxation and the second sampling of k took 146 min of wall time on 16 CPU cores.

Its atoms are B 1 to 17, O 18 to 71, Si 72, Sn 73 to 84 and Pb 85 to 99. These are the relaxed atoms nearest to the defect, and any others that moved far or hold much spin, with the moments that VASP found in their spheres.

| Atom | From the defect (Å) | Offset x, y, z (Å) | Moved (Å) | Moment (μB) |
|---|---|---|---|---|
| Si72 (the defect's) | 0.00 | 0.00 0.00 0.00 | 0.72 | 0.00 |
| O71 | 1.62 | 1.08 0.20 −1.19 | 0.29 | 0.00 |
| O70 | 1.62 | −1.22 1.06 0.04 | 0.29 | 0.00 |
| O61 | 1.63 | 0.68 0.10 1.48 | 0.61 | 0.00 |
| O21 | 1.67 | −0.68 −1.49 −0.33 | 0.97 | 0.01 |
| B3 | 2.91 | −1.89 −2.08 −0.75 | 0.60 | 0.00 |
| Pb94 | 3.16 | −2.41 −0.33 2.02 | 0.42 | 0.00 |
| Pb95 | 3.23 | 0.39 −1.38 −2.90 | 0.28 | 0.00 |
| O20 | 3.27 | 2.17 −2.43 0.32 | 0.04 | 0.02 |
| Pb96 | 3.30 | 0.49 2.20 2.41 | 0.36 | 0.00 |
| O67 | 3.36 | −1.57 0.19 −2.96 | 0.29 | 0.00 |
| Pb93 | 3.44 | −2.33 1.91 −1.68 | 0.27 | 0.00 |
| O56 | 3.59 | −2.99 −1.98 0.07 | 0.50 | 0.00 |
| Pb98 | 3.59 | 2.74 1.65 −1.64 | 0.10 | 0.00 |
| O18 | 3.73 | −0.20 −2.85 2.40 | 0.43 | 0.02 |
| O24 | 3.82 | −1.90 −2.66 −1.98 | 0.85 | 0.01 |
| Sn74 | 3.99 | 0.69 −3.85 0.82 | 0.42 | 0.22 |
| O53 | 4.40 | −4.18 0.73 −1.15 | 0.37 | 0.00 |
| O43 | 4.51 | −4.22 0.95 1.25 | 0.33 | 0.00 |
| O27 | 5.55 | −0.41 −3.77 −4.05 | 0.36 | 0.00 |
| O46 | 5.58 | −3.53 1.14 4.17 | 0.44 | 0.03 |
| O54 | 5.98 | −5.12 −2.19 2.17 | 0.32 | 0.00 |

VASP's levels round the last filled one were these, in eV.

```
 spin component 1
 k-point     1 :       0.2300   -0.2300   -0.2080
  band No.  band energies     occupation
    374       2.6934      1.00000
    375       2.8024      1.00000
    376       2.8902      1.00000
    377       2.9599      1.00000
    378       3.3898      1.00000
    379       4.7209      1.00000
    380       5.7263      0.00000
    381       5.8760      0.00000
    382       6.2433      0.00000
    383       6.3758      0.00000
    384       6.4689      0.00000
    385       6.5465      0.00000
 spin component 2
 k-point     1 :       0.2300   -0.2300   -0.2080
  band No.  band energies     occupation
    373       2.6387      1.00000
    374       2.7020      1.00000
    375       2.8085      1.00000
    376       2.8981      1.00000
    377       2.9702      1.00000
    378       3.3949      1.00000
    379       5.4706      0.00000
    380       5.8148      0.00000
    381       5.9530      0.00000
    382       6.3361      0.00000
    383       6.4094      0.00000
    384       6.4850      0.00000
```

The mean potential at the atoms differs from the perfect cell's so that −0.063 eV is added to each, and the perfect cell's highest filled level, 3.310 eV, is taken away. The shares are from VASP's projections on the atoms.

| Spin | Band | Level (eV) | Filling | Atoms spanned | Largest shares |
|---|---|---|---|---|---|
| up | 379 | 1.35 | 1.00 | 4.5 | Sn74 41%, Pb91 20%, O46 6% |
| up | 380 | 2.35 | 0.00 | 42.2 | Sn74 6%, Pb91 5%, Sn78 4% |
| down | 378 | 0.02 | 1.00 | 35.4 | Sn81 7%, Sn80 6%, Sn77 6% |
| down | 379 | 2.10 | 0.00 | 12.8 | Sn74 22%, Pb91 15%, O46 3% |

E_defect − E_perfect = −1765.2239 − (−1764.2597) = −0.964 eV.

With the second sampling of k the same atoms gave this.

```
   1 F= -.17651368E+04 E0= -.17651368E+04  d E =-.564945E-14  mag=     1.0000
```

There the difference is −1765.1368 − (−1764.1724) = −0.964 eV. The error bar is √(0.000² + 0.011²), which is rounded to 0.01 eV.

Against the pure elements, with E_F = 0, E_f = −0.964 + (−7.321) − (−8.703) = 0.42 ± 0.01 eV. It becomes 0.42 + (−2.26) − (−3.49) = 1.65 eV when fixed by the rival phases.

##### Charge −1

VASP printed this energy after each step of the relaxation, in eV, and then these last iterations.

```
   1 F= -.17597857E+04 E0= -.17597857E+04  d E =-.216222E-24
   1 F= -.17591434E+04 E0= -.17591434E+04  d E =-.175914E+04
   2 F= -.17599117E+04 E0= -.17599117E+04  d E =-.175991E+04
   3 F= -.17597545E+04 E0= -.17597545E+04  d E =-.175975E+04
   4 F= -.17600042E+04 E0= -.17600042E+04  d E =-.176000E+04
   5 F= -.17598639E+04 E0= -.17598639E+04  d E =-.175986E+04
   6 F= -.17600625E+04 E0= -.17600625E+04  d E =-.176006E+04
   7 F= -.17600395E+04 E0= -.17600395E+04  d E =-.176004E+04
   8 F= -.17600868E+04 E0= -.17600868E+04  d E =-.176009E+04
   9 F= -.17600114E+04 E0= -.17600114E+04  d E =-.176001E+04
  10 F= -.17600900E+04 E0= -.17600900E+04  d E =-.176009E+04
  11 F= -.17600505E+04 E0= -.17600505E+04  d E =-.176005E+04
  12 F= -.17601075E+04 E0= -.17601075E+04  d E =-.176011E+04
  13 F= -.17600378E+04 E0= -.17600378E+04  d E =-.176004E+04
  14 F= -.17601174E+04 E0= -.17601174E+04  d E =-.176012E+04
  15 F= -.17600684E+04 E0= -.17600684E+04  d E =-.176007E+04
  16 F= -.17601188E+04 E0= -.17601188E+04  d E =-.176012E+04
  17 F= -.17600929E+04 E0= -.17600929E+04  d E =-.176009E+04
  18 F= -.17601227E+04 E0= -.17601227E+04  d E =-.176012E+04
  19 F= -.17600944E+04 E0= -.17600944E+04  d E =-.176009E+04
  20 F= -.17601163E+04 E0= -.17601163E+04  d E =-.176012E+04
  21 F= -.17601007E+04 E0= -.17601007E+04  d E =-.176010E+04
   1 F= -.17601006E+04 E0= -.17601006E+04  d E =-.277240E-22
   1 F= -.17601226E+04 E0= -.17601226E+04  d E =-.271011E-25

       N       E                     dE             d eps       ncg     rms          rms(c)
...
DAV:   7    -0.176012845813E+04   -0.48026E-03   -0.28290E-02   984   0.504E-01    0.487E-01
DAV:   8    -0.176012237109E+04    0.60870E-02   -0.41990E-02  1232   0.689E-01    0.190E-01
DAV:   9    -0.176012414280E+04   -0.17717E-02   -0.20146E-02   912   0.293E-01    0.287E-01
DAV:  10    -0.176012328430E+04    0.85850E-03   -0.24338E-03   872   0.124E-01    0.199E-01
DAV:  11    -0.176012258634E+04    0.69796E-03   -0.47859E-03   704   0.156E-01    0.413E-02
DAV:  12    -0.176012263675E+04   -0.50405E-04   -0.78540E-04   552   0.712E-02
   1 F= -.17601226E+04 E0= -.17601226E+04  d E =-.271011E-25

  free  energy   TOTEN  =     -1760.12263675 eV
  energy  without entropy=    -1760.12263675  energy(sigma->0) =    -1760.12263675
```

It has 2 electrons more than the nominal charges would give. It started from the neutral state's atoms. In 24 steps F fell by 0.34 eV, E0 ended at −1760.1226 eV, and the largest force ended at 0.215 eV/Å. Its electrons are even in number, and this run had no unpaired spins. The relaxation and the second sampling of k took 41 min of wall time on 16 CPU cores.

Its atoms are B 1 to 17, O 18 to 71, Si 72, Sn 73 to 84 and Pb 85 to 99. These are the relaxed atoms nearest to the defect, and any others that moved far.

| Atom | From the defect (Å) | Offset x, y, z (Å) | Moved (Å) |
|---|---|---|---|
| Si72 (the defect's) | 0.00 | 0.00 0.00 0.00 | 0.73 |
| O70 | 1.62 | −1.19 1.10 0.03 | 0.32 |
| O71 | 1.62 | 1.07 0.21 −1.20 | 0.27 |
| O61 | 1.63 | 0.69 0.08 1.47 | 0.63 |
| O21 | 1.66 | −0.69 −1.47 −0.37 | 0.98 |
| B3 | 2.92 | −1.88 −2.08 −0.79 | 0.60 |
| O20 | 3.21 | 2.16 −2.36 0.25 | 0.06 |
| Pb94 | 3.22 | −2.46 −0.31 2.06 | 0.51 |
| Pb95 | 3.23 | 0.42 −1.41 −2.87 | 0.25 |
| Pb96 | 3.29 | 0.52 2.19 2.40 | 0.37 |
| O67 | 3.37 | −1.53 0.21 −2.99 | 0.31 |
| Pb93 | 3.44 | −2.30 1.92 −1.69 | 0.29 |
| Pb99 | 3.60 | 2.98 −0.71 1.90 | 0.22 |
| O56 | 3.60 | −2.99 −2.01 0.00 | 0.51 |
| O24 | 3.82 | −1.87 −2.63 −2.04 | 0.87 |
| O18 | 3.85 | −0.13 −3.01 2.40 | 0.59 |
| Sn74 | 4.15 | 0.84 −3.98 0.82 | 0.60 |
| B1 | 4.20 | 0.38 −2.34 3.47 | 0.39 |
| O53 | 4.38 | −4.16 0.75 −1.17 | 0.39 |
| O43 | 4.49 | −4.19 1.03 1.24 | 0.41 |
| O32 | 4.60 | 1.75 −2.19 3.65 | 0.43 |
| O46 | 5.38 | −3.34 0.70 4.16 | 0.89 |
| O68 | 5.50 | −3.33 −2.32 3.71 | 0.49 |
| O27 | 5.57 | −0.38 −3.77 −4.08 | 0.36 |

These pairs are much closer than any of their kind in the perfect crystal: Sn–Pb at 3.05 Å.

VASP's levels round the last filled one were these, in eV.

```
 k-point     1 :       0.2300   -0.2300   -0.2080
  band No.  band energies     occupation
    374       2.6925      2.00000
    375       2.7569      2.00000
    376       2.8813      2.00000
    377       2.9387      2.00000
    378       3.3894      2.00000
    379       4.7903      2.00000
    380       5.7008      0.00000
    381       5.8377      0.00000
    382       6.2322      0.00000
    383       6.3318      0.00000
    384       6.4277      0.00000
    385       6.5298      0.00000
```

The mean potential at the atoms differs from the perfect cell's so that −0.060 eV is added to each, and the perfect cell's highest filled level, 3.310 eV, is taken away. The shares are from VASP's projections on the atoms.

| Band | Level (eV) | Filling | Atoms spanned | Largest shares |
|---|---|---|---|---|
| 379 | 1.42 | 1.00 | 4.9 | Sn74 34%, Pb91 29%, O20 4% |
| 380 | 2.33 | 0.00 | 39.9 | Pb91 7%, Sn74 5%, Sn78 4% |

VASP's potentials at the atoms were these, in eV.

```
       1 -30.3634       2 -30.3185       3 -31.0422       4 -30.3430       5 -30.7297
       6 -30.6834       7 -30.5914       8 -30.3310       9 -30.6291      10 -30.3748
      11 -30.6681      12 -30.6022      13 -30.6427      14 -30.4139      15 -30.6494
      16 -30.7424      17 -30.5953      18 -74.6614      19 -75.0159      20 -74.9666
      21 -75.8505      22 -75.1963      23 -75.1684      24 -75.1671      25 -74.7985
      26 -75.2011      27 -75.2139      28 -74.8515      29 -74.6938      30 -75.1528
      31 -75.1065      32 -75.0075      33 -74.9573      34 -74.8795      35 -74.8771
      36 -75.1510      37 -74.9899      38 -75.1318      39 -75.1838      40 -75.1365
      41 -75.1040      42 -75.1389      43 -74.8286      44 -75.2355      45 -75.1535
      46 -74.5639      47 -74.8710      48 -75.1813      49 -75.0222      50 -75.0434
      51 -75.0789      52 -74.9146      53 -74.9336      54 -75.1714      55 -75.1406
      56 -75.2825      57 -75.2271      58 -75.3063      59 -75.2520      60 -75.1116
      61 -74.9040      62 -75.0951      63 -75.1963      64 -75.0167      65 -74.7237
      66 -75.2107      67 -74.8481      68 -75.0425      69 -75.1542      70 -74.7028
      71 -74.8559      72 -88.3235      73-108.0109      74-107.5513      75-108.2285
      76-108.0458      77-108.0594      78-108.1039      79-108.1092      80-108.0703
      81-108.1402      82-108.1758      83-108.0688      84-108.0480      85 -98.8807
      86 -98.9601      87 -98.9790      88 -99.0709      89 -98.6848      90 -99.0012
      91 -98.5048      92 -98.8873      93 -99.0659      94 -98.8333      95 -98.9933
      96 -99.1521      97 -98.8974      98 -99.1157      99 -98.7044
```

The point-charge model gives +0.125 eV for the images. Beyond 5.51 Å the 53 far atoms' potentials differ from the model's by −0.087 V, with a scatter of 0.112 V. So E_corr = 0.125 − (−1)(−0.087) = +0.038 eV.

E_defect − E_perfect = −1760.1226 − (−1764.2597) = 4.137 eV.

With the second sampling of k the same atoms gave this.

```
   1 F= -.17600252E+04 E0= -.17600252E+04  d E =-.187206E-15
```

There the difference is −1760.0252 − (−1764.1724) = 4.147 eV. The error bar is √(0.010² + 0.112² + 0.006²), which is rounded to 0.11 eV.

Against the pure elements, with E_F = 0, E_f = 4.137 + (0.038) + (−7.321) − (−8.703) + (−1)(3.124) = 2.43 ± 0.11 eV. It becomes 2.43 + (−2.26) − (−3.49) = 3.67 eV when fixed by the rival phases.

##### Its transition levels

Its lowest states cross where E_F = (0.42 − (−1.57))/1 = 1.99 eV, from +1 to 0 and E_F = (2.43 − (0.42))/1 = 2.02 eV, from 0 to −1.

#### The La-on-Sn substitute, on site Sn3

##### Charge +1

VASP printed this energy after each step of the relaxation, in eV, and then these last iterations.

```
   1 F= -.17766959E+04 E0= -.17766959E+04  d E =-.217577E-41
   1 F= -.17771746E+04 E0= -.17771746E+04  d E =-.177717E+04
   2 F= -.17760279E+04 E0= -.17760279E+04  d E =-.177603E+04
   3 F= -.17773784E+04 E0= -.17773784E+04  d E =-.177738E+04
   4 F= -.17774816E+04 E0= -.17774816E+04  d E =-.177748E+04
   5 F= -.17767856E+04 E0= -.17767856E+04  d E =-.177679E+04
   6 F= -.17775302E+04 E0= -.17775302E+04  d E =-.177753E+04
   7 F= -.17768142E+04 E0= -.17768142E+04  d E =-.177681E+04
   8 F= -.17776369E+04 E0= -.17776369E+04  d E =-.177764E+04
   9 F= -.17771764E+04 E0= -.17771764E+04  d E =-.177718E+04
  10 F= -.17777237E+04 E0= -.17777237E+04  d E =-.177772E+04
  11 F= -.17776105E+04 E0= -.17776105E+04  d E =-.177761E+04
  12 F= -.17777863E+04 E0= -.17777863E+04  d E =-.177779E+04
  13 F= -.17778254E+04 E0= -.17778254E+04  d E =-.177783E+04
  14 F= -.17776937E+04 E0= -.17776937E+04  d E =-.177769E+04
  15 F= -.17779177E+04 E0= -.17779177E+04  d E =-.177792E+04
  16 F= -.17780153E+04 E0= -.17780153E+04  d E =-.177802E+04
  17 F= -.17779136E+04 E0= -.17779136E+04  d E =-.177791E+04
  18 F= -.17780890E+04 E0= -.17780890E+04  d E =-.177809E+04
  19 F= -.17782535E+04 E0= -.17782535E+04  d E =-.177825E+04
  20 F= -.17776899E+04 E0= -.17776899E+04  d E =-.177769E+04
  21 F= -.17783190E+04 E0= -.17783190E+04  d E =-.177832E+04
  22 F= -.17781060E+04 E0= -.17781060E+04  d E =-.177811E+04
  23 F= -.17784647E+04 E0= -.17784647E+04  d E =-.177846E+04
  24 F= -.17785199E+04 E0= -.17785199E+04  d E =-.177852E+04
  25 F= -.17781811E+04 E0= -.17781811E+04  d E =-.177818E+04
  26 F= -.17785620E+04 E0= -.17785620E+04  d E =-.177856E+04
  27 F= -.17783230E+04 E0= -.17783230E+04  d E =-.177832E+04
  28 F= -.17786107E+04 E0= -.17786107E+04  d E =-.177861E+04
  29 F= -.17786133E+04 E0= -.17786133E+04  d E =-.177861E+04
  30 F= -.17785524E+04 E0= -.17785524E+04  d E =-.177855E+04
  31 F= -.17786433E+04 E0= -.17786433E+04  d E =-.177864E+04
  32 F= -.17785996E+04 E0= -.17785996E+04  d E =-.177860E+04
  33 F= -.17786594E+04 E0= -.17786594E+04  d E =-.177866E+04
  34 F= -.17786227E+04 E0= -.17786227E+04  d E =-.177862E+04
  35 F= -.17786704E+04 E0= -.17786704E+04  d E =-.177867E+04
  36 F= -.17786511E+04 E0= -.17786511E+04  d E =-.177865E+04
  37 F= -.17786343E+04 E0= -.17786343E+04  d E =-.177863E+04
  38 F= -.17785792E+04 E0= -.17785792E+04  d E =-.177858E+04
  39 F= -.17786654E+04 E0= -.17786654E+04  d E =-.177867E+04
  40 F= -.17786025E+04 E0= -.17786025E+04  d E =-.177860E+04
  41 F= -.17786815E+04 E0= -.17786815E+04  d E =-.177868E+04
  42 F= -.17786794E+04 E0= -.17786794E+04  d E =-.177868E+04
  43 F= -.17786548E+04 E0= -.17786548E+04  d E =-.177865E+04
  44 F= -.17786853E+04 E0= -.17786853E+04  d E =-.177869E+04
  45 F= -.17786569E+04 E0= -.17786569E+04  d E =-.177866E+04
  46 F= -.17786913E+04 E0= -.17786913E+04  d E =-.177869E+04
  47 F= -.17786620E+04 E0= -.17786620E+04  d E =-.177866E+04
  48 F= -.17786933E+04 E0= -.17786933E+04  d E =-.177869E+04
  49 F= -.17786739E+04 E0= -.17786739E+04  d E =-.177867E+04
  50 F= -.17786780E+04 E0= -.17786780E+04  d E =-.177868E+04
  51 F= -.17785868E+04 E0= -.17785868E+04  d E =-.177859E+04
  52 F= -.17786924E+04 E0= -.17786924E+04  d E =-.177869E+04
  53 F= -.17786439E+04 E0= -.17786439E+04  d E =-.177864E+04
   1 F= -.17786924E+04 E0= -.17786924E+04  d E =-.189185E-39

       N       E                     dE             d eps       ncg     rms          rms(c)
...
DAV:   8    -0.177869228881E+04    0.16160E-01   -0.90458E-02  1296   0.110E+00    0.496E-01
DAV:   9    -0.177869741138E+04   -0.51226E-02   -0.14236E-01  1064   0.835E-01    0.549E-01
DAV:  10    -0.177869228212E+04    0.51293E-02   -0.34028E-02  1152   0.673E-01    0.203E-01
DAV:  11    -0.177869247496E+04   -0.19284E-03   -0.17577E-02   912   0.300E-01    0.104E-01
DAV:  12    -0.177869254511E+04   -0.70155E-04   -0.22259E-03   880   0.142E-01    0.104E-01
DAV:  13    -0.177869237183E+04    0.17329E-03   -0.44276E-04   480   0.882E-02
   1 F= -.17786924E+04 E0= -.17786924E+04  d E =-.189185E-39

  free  energy   TOTEN  =     -1778.69237183 eV
  energy  without entropy=    -1778.69237183  energy(sigma->0) =    -1778.69237183
```

At this charge every ion could keep its nominal one. It started from the perfect crystal's positions, slightly shaken. In 55 steps F fell by 2.00 eV, E0 ended at −1778.6924 eV, and the largest force ended at 0.239 eV/Å. Its electrons are even in number, and this run had no unpaired spins. The relaxation and the second sampling of k took 129 min of wall time on 16 CPU cores.

Its atoms are B 1 to 18, O 19 to 72, Sn 73 to 83, La 84 and Pb 85 to 99. These are the relaxed atoms nearest to the defect, and any others that moved far.

| Atom | From the defect (Å) | Offset x, y, z (Å) | Moved (Å) |
|---|---|---|---|
| La84 (the defect's) | 0.00 | 0.00 0.00 0.00 | 0.84 |
| O64 | 2.26 | 1.96 0.73 −0.86 | 1.19 |
| O61 | 2.28 | −0.39 1.36 1.79 | 0.91 |
| O63 | 2.28 | −1.41 1.22 −1.31 | 0.73 |
| O68 | 2.53 | −1.74 −1.84 −0.06 | 1.20 |
| O72 | 2.63 | 0.68 −1.69 1.91 | 0.81 |
| O59 | 3.11 | 1.28 −2.61 −1.09 | 0.21 |
| Sn81 | 3.45 | 0.13 −2.01 −2.81 | 0.12 |
| B17 | 3.50 | 2.62 1.41 −1.84 | 0.37 |
| B15 | 3.54 | −0.05 2.38 2.62 | 0.23 |
| B11 | 3.55 | −2.62 1.60 −1.77 | 0.14 |
| Pb93 | 3.58 | −2.92 −1.04 1.78 | 0.46 |
| B16 | 3.60 | −0.05 −1.85 3.09 | 0.46 |
| Pb98 | 3.63 | 2.96 −1.18 1.74 | 0.49 |
| B18 | 3.64 | −2.36 −2.56 −1.07 | 0.41 |
| O46 | 4.28 | −3.61 2.11 −0.91 | 0.32 |
| O39 | 4.65 | −1.03 3.02 3.39 | 0.30 |
| O62 | 4.73 | 0.55 −1.84 4.32 | 0.47 |
| Sn75 | 5.17 | 5.05 1.11 −0.15 | 0.34 |
| O25 | 5.33 | 4.49 2.61 1.23 | 0.47 |
| O35 | 5.58 | 3.63 −2.42 3.47 | 0.48 |
| O54 | 5.58 | −4.41 −2.71 2.09 | 0.31 |
| O43 | 5.93 | 1.93 −5.50 1.11 | 0.49 |
| O28 | 5.94 | −0.78 −5.83 −0.82 | 0.46 |

VASP's levels round the last filled one were these, in eV.

```
 k-point     1 :       0.2300   -0.2300   -0.2080
  band No.  band energies     occupation
    371       2.6156      2.00000
    372       2.7011      2.00000
    373       2.8084      2.00000
    374       2.9194      2.00000
    375       3.0152      2.00000
    376       3.3354      2.00000
    377       5.6771      0.00000
    378       5.8820      0.00000
    379       6.1351      0.00000
    380       6.4061      0.00000
    381       6.4932      0.00000
    382       6.5989      0.00000
```

The mean potential at the atoms differs from the perfect cell's so that −0.062 eV is added to each, and the perfect cell's highest filled level, 3.310 eV, is taken away. The shares are from VASP's projections on the atoms.

| Band | Level (eV) | Filling | Atoms spanned | Largest shares |
|---|---|---|---|---|
| 376 | −0.04 | 1.00 | 26.5 | Sn76 10%, Sn77 8%, Sn73 8% |
| 377 | 2.31 | 0.00 | 40.7 | Pb91 6%, Sn74 5%, Pb88 4% |

VASP's potentials at the atoms were these, in eV.

```
       1 -30.4567       2 -30.3776       3 -30.7289       4 -30.5127       5 -30.6539
       6 -30.6692       7 -30.5546       8 -30.4949       9 -30.8089      10 -30.5443
      11 -30.3566      12 -30.6172      13 -30.5121      14 -30.4947      15 -30.4532
      16 -30.3404      17 -30.3992      18 -30.6303      19 -75.0881      20 -75.1115
      21 -75.2934      22 -75.2713      23 -75.2144      24 -75.0900      25 -75.2962
      26 -74.9685      27 -75.1375      28 -75.3157      29 -74.9361      30 -74.8224
      31 -75.0961      32 -75.1081      33 -74.9266      34 -74.9600      35 -75.1211
      36 -75.0981      37 -75.0834      38 -75.0963      39 -75.1904      40 -75.3382
      41 -75.0644      42 -75.1491      43 -75.4172      44 -74.9788      45 -75.1942
      46 -75.0914      47 -75.0912      48 -74.8857      49 -75.0186      50 -75.0080
      51 -74.9975      52 -74.9679      53 -74.9675      54 -75.2394      55 -75.0087
      56 -75.2412      57 -75.2258      58 -75.0090      59 -75.3099      60 -75.0848
      61 -74.5622      62 -74.6644      63 -74.4278      64 -74.6041      65 -74.8984
      66 -74.8863      67 -74.9418      68 -75.1958      69 -74.9831      70 -75.1102
      71 -74.8425      72 -74.9569      73-107.9598      74-108.1042      75-108.0611
      76-107.8638      77-108.0134      78-108.0767      79-108.1500      80-107.9712
      81-108.1205      82-108.0765      83-107.8709      84-104.6474      85 -99.0289
      86 -98.9900      87 -98.7139      88 -99.0871      89 -98.6087      90 -99.0299
      91 -99.0810      92 -98.7264      93 -99.3071      94 -98.7261      95 -99.2443
      96 -99.0832      97 -98.9455      98 -99.1904      99 -98.6644
```

The point-charge model gives +0.125 eV for the images. Beyond 5.51 Å the 54 far atoms' potentials differ from the model's by −0.002 V, with a scatter of 0.095 V. So E_corr = 0.125 − (+1)(−0.002) = +0.127 eV.

E_defect − E_perfect = −1778.6924 − (−1764.2597) = −14.433 eV.

With the second sampling of k the same atoms gave this.

```
   1 F= -.17786302E+04 E0= -.17786302E+04  d E =-.259919E-19
```

There the difference is −1778.6302 − (−1764.1724) = −14.458 eV. The error bar is √(0.025² + 0.095² + 0.007²), which is rounded to 0.10 eV.

Against the pure elements, with E_F = 0, E_f = −14.433 + (0.127) + (−24.338) − (−29.514) + (+1)(3.124) = −6.01 ± 0.10 eV. It becomes −6.01 + (0.08) − (−5.21) = −0.71 eV when fixed by the rival phases.

##### Charge 0

VASP printed this energy after each step of the relaxation, in eV, and then these last iterations.

```
   1 F= -.17719269E+04 E0= -.17719269E+04  d E =-.311380E-04  mag=     0.9994
   1 F= -.17701742E+04 E0= -.17701742E+04  d E =-.177017E+04  mag=     1.0000
   2 F= -.17721908E+04 E0= -.17721908E+04  d E =-.177219E+04  mag=     0.9997
   3 F= -.17717706E+04 E0= -.17717706E+04  d E =-.177177E+04  mag=     0.9997
   4 F= -.17725418E+04 E0= -.17725418E+04  d E =-.177254E+04  mag=     0.9996
   5 F= -.17723276E+04 E0= -.17723276E+04  d E =-.177233E+04  mag=     1.0000
   6 F= -.17727415E+04 E0= -.17727415E+04  d E =-.177274E+04  mag=     0.9999
   7 F= -.17722970E+04 E0= -.17722970E+04  d E =-.177230E+04  mag=     1.0000
   8 F= -.17728789E+04 E0= -.17728789E+04  d E =-.177288E+04  mag=     1.0000
   9 F= -.17726663E+04 E0= -.17726663E+04  d E =-.177267E+04  mag=     1.0000
  10 F= -.17729621E+04 E0= -.17729621E+04  d E =-.177296E+04  mag=     1.0000
  11 F= -.17726142E+04 E0= -.17726142E+04  d E =-.177261E+04  mag=     1.0000
  12 F= -.17729767E+04 E0= -.17729767E+04  d E =-.177298E+04  mag=     1.0000
  13 F= -.17727895E+04 E0= -.17727895E+04  d E =-.177279E+04  mag=     1.0000
  14 F= -.17729998E+04 E0= -.17729998E+04  d E =-.177300E+04  mag=     1.0000
  15 F= -.17727043E+04 E0= -.17727043E+04  d E =-.177270E+04  mag=     1.0000
  16 F= -.17730614E+04 E0= -.17730614E+04  d E =-.177306E+04  mag=     1.0000
  17 F= -.17729840E+04 E0= -.17729840E+04  d E =-.177298E+04  mag=     1.0000
  18 F= -.17730858E+04 E0= -.17730858E+04  d E =-.177309E+04  mag=     1.0000
  19 F= -.17730810E+04 E0= -.17730810E+04  d E =-.177308E+04  mag=     1.0000
  20 F= -.17730118E+04 E0= -.17730118E+04  d E =-.177301E+04  mag=     1.0000
  21 F= -.17730932E+04 E0= -.17730932E+04  d E =-.177309E+04  mag=     1.0000
  22 F= -.17730399E+04 E0= -.17730399E+04  d E =-.177304E+04  mag=     1.0000
  23 F= -.17731075E+04 E0= -.17731075E+04  d E =-.177311E+04  mag=     1.0000
  24 F= -.17730974E+04 E0= -.17730974E+04  d E =-.177310E+04  mag=     1.0000
  25 F= -.17730819E+04 E0= -.17730819E+04  d E =-.177308E+04  mag=     1.0000
  26 F= -.17730577E+04 E0= -.17730577E+04  d E =-.177306E+04  mag=     1.0000
  27 F= -.17731072E+04 E0= -.17731072E+04  d E =-.177311E+04  mag=     1.0000
  28 F= -.17730649E+04 E0= -.17730649E+04  d E =-.177306E+04  mag=     1.0000
  29 F= -.17731117E+04 E0= -.17731117E+04  d E =-.177311E+04  mag=     1.0000
  30 F= -.17730798E+04 E0= -.17730798E+04  d E =-.177308E+04  mag=     1.0000
   1 F= -.17731118E+04 E0= -.17731118E+04  d E =-.359509E-08  mag=     1.0000

       N       E                     dE             d eps       ncg     rms          rms(c)
...
DAV:   8    -0.177311086752E+04    0.13014E-01   -0.20705E-01  2504   0.123E+00    0.365E-01
DAV:   9    -0.177311838423E+04   -0.75167E-02   -0.68687E-02  2424   0.665E-01    0.581E-01
DAV:  10    -0.177311479494E+04    0.35893E-02   -0.81458E-03  2280   0.304E-01    0.471E-01
DAV:  11    -0.177311195969E+04    0.28352E-02   -0.13525E-02  1728   0.254E-01    0.175E-01
DAV:  12    -0.177311169856E+04    0.26114E-03   -0.47532E-03  2200   0.148E-01    0.307E-02
DAV:  13    -0.177311184785E+04   -0.14930E-03   -0.14319E-03  1464   0.109E-01
   1 F= -.17731118E+04 E0= -.17731118E+04  d E =-.359509E-08  mag=     1.0000

  free  energy   TOTEN  =     -1773.11184785 eV
  energy  without entropy=    -1773.11184785  energy(sigma->0) =    -1773.11184785
```

It started from PET-MAD's structure, with the bonds round one or two ions bent to hold the extra charge, slightly shaken. In 32 steps F fell by 1.18 eV, E0 ended at −1773.1119 eV, and the largest force ended at 0.302 eV/Å. The cell's moment is 1.00 μB. The relaxation and the second sampling of k took 101 min of wall time on 16 CPU cores.

Its atoms are B 1 to 18, O 19 to 72, Sn 73 to 83, La 84 and Pb 85 to 99. These are the relaxed atoms nearest to the defect, and any others that moved far or hold much spin, with the moments that VASP found in their spheres.

| Atom | From the defect (Å) | Offset x, y, z (Å) | Moved (Å) | Moment (μB) |
|---|---|---|---|---|
| La84 (the defect's) | 0.00 | 0.00 0.00 0.00 | 0.92 | 0.00 |
| O63 | 2.26 | −1.59 0.99 −1.26 | 1.10 | 0.00 |
| O64 | 2.27 | 1.85 0.96 −0.89 | 1.01 | 0.00 |
| O61 | 2.28 | −0.40 1.36 1.78 | 0.98 | 0.00 |
| O68 | 2.57 | −1.70 −1.93 0.00 | 1.03 | 0.01 |
| O72 | 2.62 | 0.69 −1.64 1.92 | 0.76 | 0.00 |
| O59 | 2.95 | 1.30 −2.40 −1.12 | 0.31 | 0.00 |
| Sn81 | 3.44 | 0.14 −1.89 −2.87 | 0.16 | 0.01 |
| Pb93 | 3.53 | −2.92 −0.95 1.74 | 0.46 | 0.01 |
| B15 | 3.53 | −0.04 2.38 2.60 | 0.31 | 0.00 |
| B17 | 3.54 | 2.59 1.54 −1.87 | 0.30 | 0.00 |
| B16 | 3.57 | −0.03 −1.76 3.11 | 0.45 | 0.00 |
| Pb98 | 3.58 | 2.95 −1.07 1.73 | 0.47 | 0.01 |
| B11 | 3.59 | −2.65 1.61 −1.81 | 0.22 | 0.00 |
| B18 | 3.60 | −2.34 −2.51 −1.08 | 0.37 | 0.00 |
| O46 | 4.38 | −3.63 2.24 −1.01 | 0.42 | 0.01 |
| O62 | 4.71 | 0.59 −1.74 4.33 | 0.47 | 0.00 |
| Sn75 | 5.20 | 5.06 1.18 −0.17 | 0.32 | 0.01 |
| O25 | 5.38 | 4.51 2.68 1.20 | 0.46 | 0.00 |
| O35 | 5.51 | 3.64 −2.29 3.45 | 0.44 | 0.00 |
| O28 | 5.88 | −0.78 −5.76 −0.85 | 0.45 | 0.00 |
| O43 | 5.91 | 1.99 −5.46 1.08 | 0.45 | 0.00 |
| O21 | 6.22 | 1.75 −4.92 3.37 | 0.32 | 0.01 |
| O37 | 7.12 | −3.22 3.28 5.44 | 0.47 | 0.00 |

VASP's levels round the last filled one were these, in eV.

```
 spin component 1
 k-point     1 :       0.2300   -0.2300   -0.2080
  band No.  band energies     occupation
    372       2.6750      1.00000
    373       2.7715      1.00000
    374       2.8644      1.00000
    375       2.9737      1.00000
    376       3.3019      1.00000
    377       5.4365      1.00000
    378       5.7717      0.00000
    379       6.0233      0.00000
    380       6.2527      0.00000
    381       6.3964      0.00000
    382       6.4670      0.00000
    383       6.5548      0.00000
 spin component 2
 k-point     1 :       0.2300   -0.2300   -0.2080
  band No.  band energies     occupation
    371       2.5959      1.00000
    372       2.6991      1.00000
    373       2.7927      1.00000
    374       2.8789      1.00000
    375       2.9929      1.00000
    376       3.3140      1.00000
    377       5.5912      0.00000
    378       5.8337      0.00000
    379       6.0889      0.00000
    380       6.3221      0.00000
    381       6.4725      0.00000
    382       6.5332      0.00000
```

The mean potential at the atoms differs from the perfect cell's so that −0.058 eV is added to each, and the perfect cell's highest filled level, 3.310 eV, is taken away. The shares are from VASP's projections on the atoms.

| Spin | Band | Level (eV) | Filling | Atoms spanned | Largest shares |
|---|---|---|---|---|---|
| up | 377 | 2.07 | 1.00 | 32.7 | Pb91 8%, Sn74 8%, Pb88 5% |
| up | 378 | 2.40 | 0.00 | 42.6 | Pb88 5%, Pb86 5%, Sn75 4% |
| down | 376 | −0.05 | 1.00 | 29.6 | Sn76 9%, Sn77 8%, Sn73 7% |
| down | 377 | 2.22 | 0.00 | 39.3 | Pb91 6%, Sn74 6%, Pb88 5% |

The orbital that holds the electron, or part of it, spans 32.7 atoms and lies near the conduction band's edge, so the electron has gone to the band. From this start the defect doesn't localise that carrier, so this isn't counted as a charge state of its own. The carrier is taken as free, which leaves out any weaker binding.

##### Its transition levels

Only charge +1 counts as a state of its own, so no level is found.

#### The H interstitial, from void 8

##### Charge +1, started as a proton on O

VASP printed this energy after each step of the relaxation, in eV, and then these last iterations.

```
   1 F= -.17701743E+04 E0= -.17701743E+04  d E =-.136623E-11
   1 F= -.17712625E+04 E0= -.17712625E+04  d E =-.177126E+04
   2 F= -.17707377E+04 E0= -.17707377E+04  d E =-.177074E+04
   3 F= -.17714299E+04 E0= -.17714299E+04  d E =-.177143E+04
   4 F= -.17712479E+04 E0= -.17712479E+04  d E =-.177125E+04
   5 F= -.17715299E+04 E0= -.17715299E+04  d E =-.177153E+04
   6 F= -.17710487E+04 E0= -.17710487E+04  d E =-.177105E+04
   7 F= -.17716046E+04 E0= -.17716046E+04  d E =-.177160E+04
   8 F= -.17713002E+04 E0= -.17713002E+04  d E =-.177130E+04
   9 F= -.17716730E+04 E0= -.17716730E+04  d E =-.177167E+04
  10 F= -.17715843E+04 E0= -.17715843E+04  d E =-.177158E+04
  11 F= -.17717069E+04 E0= -.17717069E+04  d E =-.177171E+04
  12 F= -.17716996E+04 E0= -.17716996E+04  d E =-.177170E+04
  13 F= -.17716347E+04 E0= -.17716347E+04  d E =-.177163E+04
  14 F= -.17717245E+04 E0= -.17717245E+04  d E =-.177172E+04
  15 F= -.17717198E+04 E0= -.17717198E+04  d E =-.177172E+04
  16 F= -.17716681E+04 E0= -.17716681E+04  d E =-.177167E+04
  17 F= -.17717423E+04 E0= -.17717423E+04  d E =-.177174E+04
  18 F= -.17717221E+04 E0= -.17717221E+04  d E =-.177172E+04
  19 F= -.17717514E+04 E0= -.17717514E+04  d E =-.177175E+04
  20 F= -.17717549E+04 E0= -.17717549E+04  d E =-.177175E+04
  21 F= -.17717304E+04 E0= -.17717304E+04  d E =-.177173E+04
  22 F= -.17717601E+04 E0= -.17717601E+04  d E =-.177176E+04
  23 F= -.17717430E+04 E0= -.17717430E+04  d E =-.177174E+04
  24 F= -.17717494E+04 E0= -.17717494E+04  d E =-.177175E+04
  25 F= -.17716707E+04 E0= -.17716707E+04  d E =-.177167E+04
  26 F= -.17717508E+04 E0= -.17717508E+04  d E =-.177175E+04
  27 F= -.17717295E+04 E0= -.17717295E+04  d E =-.177173E+04
   1 F= -.17717508E+04 E0= -.17717508E+04  d E =-.701736E-31

       N       E                     dE             d eps       ncg     rms          rms(c)
...
DAV:   7    -0.177175377225E+04    0.35971E-02   -0.54412E-02  1048   0.726E-01    0.420E-01
DAV:   8    -0.177175347843E+04    0.29382E-03   -0.79812E-02  1296   0.972E-01    0.374E-01
DAV:   9    -0.177175280600E+04    0.67244E-03   -0.19149E-02   880   0.328E-01    0.393E-01
DAV:  10    -0.177175069385E+04    0.21121E-02   -0.18285E-02   800   0.285E-01    0.102E-01
DAV:  11    -0.177175078460E+04   -0.90755E-04   -0.31817E-03   832   0.123E-01    0.484E-02
DAV:  12    -0.177175080514E+04   -0.20534E-04   -0.57564E-04   536   0.668E-02
   1 F= -.17717508E+04 E0= -.17717508E+04  d E =-.701736E-31

  free  energy   TOTEN  =     -1771.75080514 eV
  energy  without entropy=    -1771.75080514  energy(sigma->0) =    -1771.75080514
```

At this charge every ion could keep its nominal one. It started from the perfect crystal's positions. In 29 steps F fell by 1.58 eV, E0 ended at −1771.7508 eV, and the largest force ended at 0.182 eV/Å. Its electrons are even in number, and this run had no unpaired spins. The relaxation and the second sampling of k took 51 min of wall time on 16 CPU cores.

Its atoms are H 1, B 2 to 19, O 20 to 73, Sn 74 to 85 and Pb 86 to 100. These are the relaxed atoms nearest to the defect, and any others that moved far.

| Atom | From the defect (Å) | Offset x, y, z (Å) | Moved (Å) |
|---|---|---|---|
| H1 (the defect's) | 0.00 | 0.00 0.00 0.00 |  |
| O68 | 0.98 | 0.94 0.27 −0.07 | 0.46 |
| B18 | 2.01 | 1.46 0.63 1.23 | 0.31 |
| O65 | 2.44 | 0.61 0.70 2.26 | 0.34 |
| O64 | 2.64 | −2.15 0.86 1.27 | 0.22 |
| Sn85 | 2.73 | 1.69 −0.86 −1.96 | 0.37 |
| Pb98 | 2.86 | −1.11 2.53 −0.75 | 0.27 |
| Sn82 | 2.93 | −0.85 −2.80 0.18 | 0.02 |
| O71 | 2.96 | −1.85 0.55 −2.25 | 0.08 |
| O70 | 3.05 | 0.40 0.36 −3.00 | 0.11 |
| Sn84 | 3.10 | −1.22 −0.09 2.85 | 0.24 |
| O28 | 3.19 | 2.79 0.89 1.28 | 0.18 |
| B14 | 3.36 | −0.95 0.15 −3.22 | 0.08 |
| B12 | 3.76 | −3.51 0.81 1.05 | 0.11 |

VASP's levels round the last filled one were these, in eV.

```
 k-point     1 :       0.2300   -0.2300   -0.2080
  band No.  band energies     occupation
    373       2.5918      2.00000
    374       2.7391      2.00000
    375       2.7671      2.00000
    376       2.8382      2.00000
    377       2.8979      2.00000
    378       3.2735      2.00000
    379       5.5714      0.00000
    380       5.7565      0.00000
    381       6.0591      0.00000
    382       6.3849      0.00000
    383       6.4774      0.00000
    384       6.5581      0.00000
```

The mean potential at the atoms differs from the perfect cell's so that +0.011 eV is added to each, and the perfect cell's highest filled level, 3.310 eV, is taken away. The shares are from VASP's projections on the atoms.

| Band | Level (eV) | Filling | Atoms spanned | Largest shares |
|---|---|---|---|---|
| 378 | −0.03 | 1.00 | 41.3 | Sn78 8%, Sn80 6%, Sn81 5% |
| 379 | 2.27 | 0.00 | 43.6 | Sn85 6%, Sn74 4%, Sn84 4% |

VASP's potentials at the atoms were these, in eV.

```
       1 -39.2638       2 -30.7102       3 -30.5615       4 -30.6234       5 -30.3839
       6 -30.6501       7 -30.6176       8 -30.5582       9 -30.5382      10 -30.6449
      11 -30.3992      12 -30.5624      13 -30.6507      14 -30.6613      15 -30.5064
      16 -30.7069      17 -30.3497      18 -31.2931      19 -30.5816      20 -75.1744
      21 -75.4933      22 -75.2183      23 -75.1414      24 -75.2502      25 -75.1777
      26 -75.1049      27 -75.0022      28 -75.4227      29 -75.1680      30 -74.9854
      31 -74.9233      32 -75.1321      33 -75.0351      34 -75.1298      35 -75.3901
      36 -74.8465      37 -74.9326      38 -75.0108      39 -75.1696      40 -75.2521
      41 -75.1702      42 -75.1745      43 -75.2375      44 -75.0462      45 -75.0556
      46 -75.1391      47 -75.0996      48 -75.1709      49 -74.9436      50 -75.0370
      51 -75.0555      52 -75.0739      53 -75.1586      54 -74.8271      55 -74.9438
      56 -75.0915      57 -75.2108      58 -75.1683      59 -75.2093      60 -75.2042
      61 -75.2148      62 -75.1947      63 -74.9461      64 -75.0989      65 -75.4584
      66 -75.0356      67 -74.9483      68 -77.3492      69 -74.9531      70 -75.2577
      71 -75.1535      72 -74.8663      73 -74.8543      74-108.1126      75-108.1054
      76-108.1658      77-108.0096      78-108.0163      79-108.0301      80-108.0480
      81-107.9713      82-108.0713      83-108.0338      84-108.1393      85-108.5433
      86 -98.8415      87 -99.0370      88 -98.8577      89 -99.0585      90 -98.6670
      91 -98.8249      92 -99.1113      93 -98.7826      94 -99.0580      95 -98.7112
      96 -98.7725      97 -99.0422      98 -99.0800      99 -99.0111     100 -98.6874
```

The point-charge model gives +0.125 eV for the images. Beyond 5.51 Å the 55 far atoms' potentials differ from the model's by −0.025 V, with a scatter of 0.051 V. So E_corr = 0.125 − (+1)(−0.025) = +0.150 eV.

E_defect − E_perfect = −1771.7508 − (−1764.2597) = −7.491 eV.

With the second sampling of k the same atoms gave this.

```
   1 F= -.17716682E+04 E0= -.17716682E+04  d E =-.812051E-35
```

There the difference is −1771.6682 − (−1764.1724) = −7.496 eV. The error bar is √(0.005² + 0.051² + 0.015²), which is rounded to 0.06 eV.

Against the pure elements, with E_F = 0, E_f = −7.491 + (0.150) − (−3.410) + (+1)(3.124) = −0.81 ± 0.06 eV. It becomes −0.81 − (−0.17) = −0.64 eV when fixed by the rival phases.

##### Charge +1, another start

VASP printed this energy after each step of the relaxation, in eV, and then these last iterations.

```
   1 F= -.17707953E+04 E0= -.17707953E+04  d E =-.577552E-19
   1 F= -.17697598E+04 E0= -.17697598E+04  d E =-.176976E+04
   2 F= -.17703145E+04 E0= -.17703145E+04  d E =-.177031E+04
   3 F= -.17708921E+04 E0= -.17708921E+04  d E =-.177089E+04
   4 F= -.17705474E+04 E0= -.17705474E+04  d E =-.177055E+04
   5 F= -.17709323E+04 E0= -.17709323E+04  d E =-.177093E+04
   6 F= -.17707201E+04 E0= -.17707201E+04  d E =-.177072E+04
   7 F= -.17709473E+04 E0= -.17709473E+04  d E =-.177095E+04
   8 F= -.17708606E+04 E0= -.17708606E+04  d E =-.177086E+04
   9 F= -.17709516E+04 E0= -.17709516E+04  d E =-.177095E+04
  10 F= -.17709191E+04 E0= -.17709191E+04  d E =-.177092E+04
  11 F= -.17709591E+04 E0= -.17709591E+04  d E =-.177096E+04
  12 F= -.17709169E+04 E0= -.17709169E+04  d E =-.177092E+04
  13 F= -.17709614E+04 E0= -.17709614E+04  d E =-.177096E+04
  14 F= -.17709210E+04 E0= -.17709210E+04  d E =-.177092E+04
  15 F= -.17709606E+04 E0= -.17709606E+04  d E =-.177096E+04
  16 F= -.17709366E+04 E0= -.17709366E+04  d E =-.177094E+04
  17 F= -.17709615E+04 E0= -.17709615E+04  d E =-.177096E+04
  18 F= -.17709335E+04 E0= -.17709335E+04  d E =-.177093E+04
   1 F= -.17709615E+04 E0= -.17709615E+04  d E =-.364358E-26

       N       E                     dE             d eps       ncg     rms          rms(c)
...
DAV:   7    -0.177096231758E+04    0.16027E-02   -0.16430E-02  1160   0.377E-01    0.234E-01
DAV:   8    -0.177096140579E+04    0.91179E-03   -0.11622E-02   976   0.344E-01    0.864E-02
DAV:   9    -0.177096182789E+04   -0.42210E-03   -0.47063E-03   872   0.150E-01    0.131E-01
DAV:  10    -0.177096159213E+04    0.23577E-03   -0.67637E-04   568   0.741E-02    0.800E-02
DAV:  11    -0.177096161984E+04   -0.27711E-04   -0.29788E-03   776   0.133E-01    0.697E-02
DAV:  12    -0.177096151938E+04    0.10046E-03   -0.47222E-04   464   0.730E-02
   1 F= -.17709615E+04 E0= -.17709615E+04  d E =-.364358E-26

  free  energy   TOTEN  =     -1770.96151938 eV
  energy  without entropy=    -1770.96151938  energy(sigma->0) =    -1770.96151938
```

At this charge every ion could keep its nominal one. It started from PET-MAD's structure, slightly shaken. In 20 steps F fell by 0.17 eV, E0 ended at −1770.9615 eV, and the largest force ended at 0.207 eV/Å. Its electrons are even in number, and this run had no unpaired spins. The relaxation and the second sampling of k took 36 min of wall time on 16 CPU cores.

Its atoms are H 1, B 2 to 19, O 20 to 73, Sn 74 to 85 and Pb 86 to 100. These are the relaxed atoms nearest to the defect, and any others that moved far.

| Atom | From the defect (Å) | Offset x, y, z (Å) | Moved (Å) |
|---|---|---|---|
| H1 (the defect's) | 0.00 | 0.00 0.00 0.00 |  |
| Sn82 | 1.69 | 0.20 −1.63 0.38 | 0.21 |
| O68 | 2.82 | 2.00 1.99 −0.04 | 0.09 |
| O71 | 2.95 | −0.86 1.86 −2.12 | 0.04 |
| O64 | 2.99 | −1.18 2.33 1.45 | 0.10 |
| Sn81 | 3.00 | −2.48 0.68 −1.54 | 0.04 |
| O61 | 3.06 | −1.47 −2.51 0.93 | 0.20 |
| Sn85 | 3.09 | 2.58 0.68 −1.55 | 0.04 |
| O60 | 3.11 | 1.41 −2.04 1.87 | 0.19 |
| O57 | 3.11 | 0.84 −2.80 −1.07 | 0.16 |
| Sn84 | 3.13 | −0.04 1.31 2.84 | 0.04 |
| B14 | 3.46 | 0.03 1.49 −3.12 | 0.02 |
| B18 | 3.56 | 2.50 2.23 1.22 | 0.04 |
| B12 | 3.59 | −2.53 2.23 1.22 | 0.04 |

VASP's levels round the last filled one were these, in eV.

```
 k-point     1 :       0.2300   -0.2300   -0.2080
  band No.  band energies     occupation
    373       2.5809      2.00000
    374       2.6861      2.00000
    375       2.7683      2.00000
    376       2.8645      2.00000
    377       2.8791      2.00000
    378       3.2455      2.00000
    379       5.5837      0.00000
    380       5.7662      0.00000
    381       6.0428      0.00000
    382       6.2052      0.00000
    383       6.5343      0.00000
    384       6.5449      0.00000
```

The mean potential at the atoms differs from the perfect cell's so that +0.005 eV is added to each, and the perfect cell's highest filled level, 3.310 eV, is taken away. The shares are from VASP's projections on the atoms.

| Band | Level (eV) | Filling | Atoms spanned | Largest shares |
|---|---|---|---|---|
| 378 | −0.06 | 1.00 | 39.9 | Sn78 7%, Sn74 6%, Sn77 6% |
| 379 | 2.28 | 0.00 | 47.7 | Pb99 4%, Sn82 4%, Pb97 4% |

VASP's potentials at the atoms were these, in eV.

```
       1 -36.1711       2 -30.6925       3 -30.3969       4 -30.7407       5 -30.3092
       6 -30.6059       7 -30.8583       8 -30.6018       9 -30.4571      10 -30.6583
      11 -30.3311      12 -30.7134      13 -30.5784      14 -30.5780      15 -30.6899
      16 -30.6545      17 -30.3767      18 -30.6711      19 -30.8746      20 -75.1362
      21 -75.1016      22 -75.2298      23 -75.3751      24 -75.1587      25 -75.1786
      26 -75.1261      27 -74.8980      28 -75.2106      29 -75.1396      30 -74.9262
      31 -74.8407      32 -75.1087      33 -75.0966      34 -75.1223      35 -75.3764
      36 -74.8528      37 -74.8310      38 -75.0570      39 -75.1711      40 -75.1964
      41 -75.1727      42 -75.2609      43 -75.1357      44 -75.1262      45 -74.9133
      46 -75.1032      47 -75.1920      48 -74.9829      49 -74.8866      50 -75.3000
      51 -74.9834      52 -75.1026      53 -75.2287      54 -74.8245      55 -74.8784
      56 -75.0844      57 -75.9403      58 -75.2716      59 -75.1784      60 -75.9818
      61 -75.9001      62 -75.1034      63 -74.9214      64 -75.1863      65 -75.1845
      66 -75.0029      67 -74.9523      68 -75.1776      69 -75.0937      70 -75.0670
      71 -75.1524      72 -74.9116      73 -74.9096      74-108.0361      75-108.0767
      76-108.0691      77-108.0483      78-108.0077      79-108.0271      80-108.0495
      81-108.0640      82-109.5562      83-108.0397      84-108.0757      85-108.1094
      86 -98.8051      87 -99.0289      88 -98.9389      89 -99.0179      90 -98.6316
      91 -98.7985      92 -98.9829      93 -98.8817      94 -99.0434      95 -98.6833
      96 -98.9197      97 -99.0986      98 -98.8174      99 -99.0714     100 -98.6371
```

The point-charge model gives +0.125 eV for the images. Beyond 5.51 Å the 56 far atoms' potentials differ from the model's by −0.030 V, with a scatter of 0.052 V. So E_corr = 0.125 − (+1)(−0.030) = +0.155 eV.

E_defect − E_perfect = −1770.9615 − (−1764.2597) = −6.702 eV.

With the second sampling of k the same atoms gave this.

```
   1 F= -.17708793E+04 E0= -.17708793E+04  d E =-.800755E-25
```

There the difference is −1770.8792 − (−1764.1724) = −6.707 eV. The error bar is √(0.005² + 0.052² + 0.006²), which is rounded to 0.05 eV.

Against the pure elements, with E_F = 0, E_f = −6.702 + (0.155) − (−3.410) + (+1)(3.124) = −0.01 ± 0.05 eV. It becomes −0.01 − (−0.17) = 0.15 eV when fixed by the rival phases. The first start shown for this charge has a formation energy lower by 0.794 eV, and that one counts.

##### Charge 0

VASP printed this energy after each step of the relaxation, in eV, and then these last iterations.

```
   1 F= -.17649902E+04 E0= -.17649900E+04  d E =-.287715E-03  mag=     0.9935
   1 F= -.17646520E+04 E0= -.17646519E+04  d E =-.176465E+04  mag=     0.9979
   2 F= -.17650934E+04 E0= -.17650933E+04  d E =-.176509E+04  mag=     0.9972
   3 F= -.17647690E+04 E0= -.17647690E+04  d E =-.176477E+04  mag=     1.0000
   4 F= -.17652963E+04 E0= -.17652963E+04  d E =-.176530E+04  mag=     0.9999
   5 F= -.17655920E+04 E0= -.17655920E+04  d E =-.176559E+04  mag=     1.0000
   6 F= -.17658379E+04 E0= -.17658379E+04  d E =-.176584E+04  mag=     1.0000
   7 F= -.17659071E+04 E0= -.17659071E+04  d E =-.176591E+04  mag=     1.0000
   8 F= -.17659242E+04 E0= -.17659242E+04  d E =-.176592E+04  mag=     1.0000
   9 F= -.17658378E+04 E0= -.17658378E+04  d E =-.176584E+04  mag=     1.0000
  10 F= -.17660705E+04 E0= -.17660705E+04  d E =-.176607E+04  mag=     1.0000
  11 F= -.17660089E+04 E0= -.17660089E+04  d E =-.176601E+04  mag=     1.0000
  12 F= -.17661420E+04 E0= -.17661420E+04  d E =-.176614E+04  mag=     1.0000
  13 F= -.17662119E+04 E0= -.17662119E+04  d E =-.176621E+04  mag=     1.0000
  14 F= -.17661072E+04 E0= -.17661072E+04  d E =-.176611E+04  mag=     1.0000
  15 F= -.17662350E+04 E0= -.17662350E+04  d E =-.176624E+04  mag=     1.0000
  16 F= -.17662393E+04 E0= -.17662393E+04  d E =-.176624E+04  mag=     1.0000
  17 F= -.17661917E+04 E0= -.17661917E+04  d E =-.176619E+04  mag=     1.0000
  18 F= -.17662557E+04 E0= -.17662557E+04  d E =-.176626E+04  mag=     1.0000
  19 F= -.17662060E+04 E0= -.17662060E+04  d E =-.176621E+04  mag=     1.0000
  20 F= -.17662547E+04 E0= -.17662547E+04  d E =-.176625E+04  mag=     1.0000
  21 F= -.17662367E+04 E0= -.17662367E+04  d E =-.176624E+04  mag=     1.0000
  22 F= -.17662175E+04 E0= -.17662175E+04  d E =-.176622E+04  mag=     1.0000
  23 F= -.17661696E+04 E0= -.17661696E+04  d E =-.176617E+04  mag=     1.0000
  24 F= -.17662463E+04 E0= -.17662463E+04  d E =-.176625E+04  mag=     1.0000
  25 F= -.17662163E+04 E0= -.17662163E+04  d E =-.176622E+04  mag=     1.0000
   1 F= -.17662462E+04 E0= -.17662462E+04  d E =-.117043E-24  mag=     1.0000

       N       E                     dE             d eps       ncg     rms          rms(c)
...
DAV:   7    -0.176624937748E+04    0.45890E-02   -0.40750E-02  2120   0.648E-01    0.426E-01
DAV:   8    -0.176624676389E+04    0.26136E-02   -0.62089E-02  2144   0.807E-01    0.252E-01
DAV:   9    -0.176624787349E+04   -0.11096E-02   -0.18379E-02  1680   0.299E-01    0.308E-01
DAV:  10    -0.176624645847E+04    0.14150E-02   -0.58177E-03  1592   0.174E-01    0.141E-01
DAV:  11    -0.176624630447E+04    0.15400E-03   -0.45714E-03  1648   0.148E-01    0.494E-02
DAV:  12    -0.176624623856E+04    0.65914E-04   -0.50232E-04  1040   0.912E-02
   1 F= -.17662462E+04 E0= -.17662462E+04  d E =-.117043E-24  mag=     1.0000

  free  energy   TOTEN  =     -1766.24623856 eV
  energy  without entropy=    -1766.24623856  energy(sigma->0) =    -1766.24623856
```

It has 1 electron more than the nominal charges would give. It started from PET-MAD's structure, with the bonds round one or two ions bent to hold the extra charge, slightly shaken. In 27 steps F fell by 1.26 eV, E0 ended at −1766.2462 eV, and the largest force ended at 0.421 eV/Å. The cell's moment is 1.00 μB. The relaxation and the second sampling of k took 90 min of wall time on 16 CPU cores.

Its atoms are H 1, B 2 to 19, O 20 to 73, Sn 74 to 85 and Pb 86 to 100. These are the relaxed atoms nearest to the defect, and any others that moved far or hold much spin, with the moments that VASP found in their spheres.

| Atom | From the defect (Å) | Offset x, y, z (Å) | Moved (Å) | Moment (μB) |
|---|---|---|---|---|
| H1 (the defect's) | 0.00 | 0.00 0.00 0.00 |  | 0.11 |
| Sn82 | 1.97 | 1.26 −1.08 1.06 | 0.13 | 0.15 |
| Sn81 | 2.07 | −1.54 1.02 −0.93 | 0.10 | 0.10 |
| O71 | 2.72 | 0.04 2.25 −1.53 | 0.10 | 0.00 |
| O61 | 2.73 | −0.42 −2.16 1.62 | 0.20 | 0.00 |
| O57 | 3.06 | 1.75 −2.48 −0.37 | 0.12 | 0.00 |
| O66 | 3.15 | −0.31 −2.71 −1.57 | 0.04 | 0.00 |
| O50 | 3.16 | −2.06 2.32 0.60 | 0.08 | 0.00 |
| B14 | 3.21 | 0.98 1.82 −2.46 | 0.03 | 0.00 |
| B15 | 3.26 | 1.07 −2.65 −1.57 | 0.07 | 0.00 |
| O64 | 3.35 | −0.21 2.60 2.09 | 0.14 | 0.00 |
| B12 | 3.50 | −1.57 2.50 1.87 | 0.08 | 0.00 |
| B19 | 3.61 | −1.30 −2.05 2.67 | 0.08 | 0.00 |
| O70 | 3.81 | 2.31 2.06 −2.21 | 0.10 | 0.00 |

VASP's levels round the last filled one were these, in eV.

```
 spin component 1
 k-point     1 :       0.2300   -0.2300   -0.2080
  band No.  band energies     occupation
    374       2.6488      1.00000
    375       2.7119      1.00000
    376       2.7972      1.00000
    377       2.8234      1.00000
    378       3.2384      1.00000
    379       4.0474      1.00000
    380       5.6292      0.00000
    381       5.7880      0.00000
    382       6.1989      0.00000
    383       6.4542      0.00000
    384       6.4884      0.00000
    385       6.5466      0.00000
 spin component 2
 k-point     1 :       0.2300   -0.2300   -0.2080
  band No.  band energies     occupation
    373       2.5251      1.00000
    374       2.6750      1.00000
    375       2.7394      1.00000
    376       2.8194      1.00000
    377       2.8449      1.00000
    378       3.2641      1.00000
    379       4.7778      0.00000
    380       5.6748      0.00000
    381       5.8186      0.00000
    382       6.2418      0.00000
    383       6.4844      0.00000
    384       6.5085      0.00000
```

The mean potential at the atoms differs from the perfect cell's so that −0.004 eV is added to each, and the perfect cell's highest filled level, 3.310 eV, is taken away. The shares are from VASP's projections on the atoms.

| Spin | Band | Level (eV) | Filling | Atoms spanned | Largest shares |
|---|---|---|---|---|---|
| up | 379 | 0.73 | 1.00 | 8.8 | Sn82 24%, Sn81 17%, H1 11% |
| up | 380 | 2.32 | 0.00 | 45 | Sn84 4%, Sn82 4%, Pb99 4% |
| down | 378 | −0.05 | 1.00 | 43.2 | Sn78 6%, Sn74 6%, Sn80 5% |
| down | 379 | 1.46 | 0.00 | 8.5 | Sn82 25%, Sn81 17%, H1 12% |

E_defect − E_perfect = −1766.2462 − (−1764.2597) = −1.987 eV.

With the second sampling of k the same atoms gave this.

```
   1 F= -.17661544E+04 E0= -.17661544E+04  d E =-.103868E-11  mag=     1.0000
```

There the difference is −1766.1544 − (−1764.1724) = −1.982 eV. The error bar is √(0.004² + 0.015²), which is rounded to 0.02 eV.

Against the pure elements, with E_F = 0, E_f = −1.987 − (−3.410) = 1.42 ± 0.02 eV. It becomes 1.42 − (−0.17) = 1.59 eV when fixed by the rival phases.

##### Charge −1

VASP printed this energy after each step of the relaxation, in eV, and then these last iterations.

```
   1 F= -.17595958E+04 E0= -.17595958E+04  d E =-.541581E-08
   1 F= -.17562701E+04 E0= -.17562701E+04  d E =-.175627E+04
   2 F= -.17597384E+04 E0= -.17597384E+04  d E =-.175974E+04
   3 F= -.17599095E+04 E0= -.17599095E+04  d E =-.175991E+04
   4 F= -.17601641E+04 E0= -.17601641E+04  d E =-.176016E+04
   5 F= -.17605408E+04 E0= -.17605408E+04  d E =-.176054E+04
   6 F= -.17608358E+04 E0= -.17608358E+04  d E =-.176084E+04
   7 F= -.17607496E+04 E0= -.17607496E+04  d E =-.176075E+04
   8 F= -.17612796E+04 E0= -.17612796E+04  d E =-.176128E+04
   9 F= -.17603111E+04 E0= -.17603111E+04  d E =-.176031E+04
  10 F= -.17615355E+04 E0= -.17615355E+04  d E =-.176154E+04
  11 F= -.17613910E+04 E0= -.17613910E+04  d E =-.176139E+04
  12 F= -.17616836E+04 E0= -.17616836E+04  d E =-.176168E+04
  13 F= -.17614523E+04 E0= -.17614523E+04  d E =-.176145E+04
  14 F= -.17617338E+04 E0= -.17617338E+04  d E =-.176173E+04
  15 F= -.17615313E+04 E0= -.17615313E+04  d E =-.176153E+04
  16 F= -.17617982E+04 E0= -.17617982E+04  d E =-.176180E+04
  17 F= -.17615015E+04 E0= -.17615015E+04  d E =-.176150E+04
  18 F= -.17618012E+04 E0= -.17618012E+04  d E =-.176180E+04
  19 F= -.17616947E+04 E0= -.17616947E+04  d E =-.176169E+04
  20 F= -.17618378E+04 E0= -.17618378E+04  d E =-.176184E+04
  21 F= -.17616704E+04 E0= -.17616704E+04  d E =-.176167E+04
  22 F= -.17618178E+04 E0= -.17618178E+04  d E =-.176182E+04
  23 F= -.17617947E+04 E0= -.17617947E+04  d E =-.176179E+04
  24 F= -.17618579E+04 E0= -.17618579E+04  d E =-.176186E+04
  25 F= -.17617781E+04 E0= -.17617781E+04  d E =-.176178E+04
  26 F= -.17618782E+04 E0= -.17618782E+04  d E =-.176188E+04
  27 F= -.17617992E+04 E0= -.17617992E+04  d E =-.176180E+04
  28 F= -.17618820E+04 E0= -.17618820E+04  d E =-.176188E+04
  29 F= -.17618439E+04 E0= -.17618439E+04  d E =-.176184E+04
  30 F= -.17618847E+04 E0= -.17618847E+04  d E =-.176188E+04
  31 F= -.17618664E+04 E0= -.17618664E+04  d E =-.176187E+04
  32 F= -.17618528E+04 E0= -.17618528E+04  d E =-.176185E+04
  33 F= -.17617846E+04 E0= -.17617846E+04  d E =-.176178E+04
  34 F= -.17618810E+04 E0= -.17618810E+04  d E =-.176188E+04
  35 F= -.17618789E+04 E0= -.17618789E+04  d E =-.176188E+04
   1 F= -.17618789E+04 E0= -.17618789E+04  d E =-.831535E-11

       N       E                     dE             d eps       ncg     rms          rms(c)
DAV:   1    -0.176187888062E+04   -0.17619E+04   -0.30448E-04   440   0.846E-02    0.199E-02
DAV:   2    -0.176187888271E+04   -0.20937E-05   -0.15289E-04   416   0.478E-02    0.170E-02
DAV:   3    -0.176187887365E+04    0.90640E-05   -0.49802E-05   416   0.276E-02    0.708E-03
DAV:   4    -0.176187887392E+04   -0.27248E-06   -0.33084E-05   416   0.238E-02
   1 F= -.17618789E+04 E0= -.17618789E+04  d E =-.831535E-11

  free  energy   TOTEN  =     -1761.87887392 eV
  energy  without entropy=    -1761.87887392  energy(sigma->0) =    -1761.87887392
```

It has 2 electrons more than the nominal charges would give. It started from PET-MAD's structure, slightly shaken. In 37 steps F fell by 2.28 eV, E0 ended at −1761.8789 eV, and the largest force ended at 0.458 eV/Å. Its electrons are even in number, and this run had no unpaired spins. The relaxation and the second sampling of k took 61 min of wall time on 16 CPU cores.

Its atoms are H 1, B 2 to 19, O 20 to 73, Sn 74 to 85 and Pb 86 to 100. These are the relaxed atoms nearest to the defect, and any others that moved far.

| Atom | From the defect (Å) | Offset x, y, z (Å) | Moved (Å) |
|---|---|---|---|
| H1 (the defect's) | 0.00 | 0.00 0.00 0.00 |  |
| Sn81 | 2.01 | −1.57 0.83 −0.93 | 0.17 |
| Sn82 | 2.10 | 1.34 −1.14 1.15 | 0.23 |
| O71 | 2.68 | −0.05 2.18 −1.56 | 0.22 |
| O61 | 2.79 | −0.42 −2.24 1.61 | 0.24 |
| O50 | 3.03 | −2.07 2.11 0.66 | 0.20 |
| O57 | 3.09 | 1.75 −2.52 −0.37 | 0.19 |
| B14 | 3.12 | 0.94 1.73 −2.42 | 0.07 |
| O66 | 3.21 | −0.31 −2.78 −1.58 | 0.07 |
| O64 | 3.27 | −0.19 2.48 2.12 | 0.17 |
| B15 | 3.30 | 1.07 −2.70 −1.56 | 0.12 |
| B12 | 3.37 | −1.55 2.30 1.92 | 0.19 |
| B19 | 3.65 | −1.28 −2.12 2.68 | 0.12 |
| O56 | 3.72 | 0.54 1.03 −3.53 | 0.22 |
| O52 | 4.27 | −2.81 2.37 −2.18 | 0.51 |
| O60 | 4.34 | 2.43 −2.67 2.41 | 0.68 |
| B7 | 5.28 | 3.74 −2.48 2.78 | 0.32 |

VASP's levels round the last filled one were these, in eV.

```
 k-point     1 :       0.2300   -0.2300   -0.2080
  band No.  band energies     occupation
    374       2.6542      2.00000
    375       2.7071      2.00000
    376       2.7601      2.00000
    377       2.8130      2.00000
    378       3.2147      2.00000
    379       3.9726      2.00000
    380       5.6352      0.00000
    381       5.7793      0.00000
    382       6.1611      0.00000
    383       6.4082      0.00000
    384       6.4485      0.00000
    385       6.5100      0.00000
```

The mean potential at the atoms differs from the perfect cell's so that −0.013 eV is added to each, and the perfect cell's highest filled level, 3.310 eV, is taken away. The shares are from VASP's projections on the atoms.

| Band | Level (eV) | Filling | Atoms spanned | Largest shares |
|---|---|---|---|---|
| 379 | 0.65 | 1.00 | 8.3 | Sn82 22%, Sn81 21%, H1 12% |
| 380 | 2.31 | 0.00 | 44.1 | Pb89 5%, Sn84 4%, Pb99 4% |

VASP's potentials at the atoms were these, in eV.

```
       1 -33.0555       2 -30.6345       3 -30.5374       4 -30.7359       5 -30.5020
       6 -30.7178       7 -30.4980       8 -30.4685       9 -30.5360      10 -30.8122
      11 -30.4748      12 -30.6210      13 -30.5989      14 -30.6607      15 -30.4821
      16 -30.7464      17 -30.4271      18 -30.6944      19 -30.5395      20 -75.1189
      21 -75.1832      22 -75.2919      23 -75.1996      24 -75.1374      25 -75.1506
      26 -75.2298      27 -75.0473      28 -75.1480      29 -75.2735      30 -75.0067
      31 -75.0426      32 -75.1858      33 -75.0115      34 -75.1151      35 -75.1888
      36 -75.0092      37 -74.9833      38 -75.0690      39 -75.2080      40 -75.2871
      41 -75.3374      42 -75.1206      43 -75.1102      44 -75.2207      45 -75.0978
      46 -75.1578      47 -75.2022      48 -75.0499      49 -74.9672      50 -74.9761
      51 -75.0544      52 -74.6118      53 -75.1808      54 -74.8840      55 -74.9469
      56 -75.1112      57 -75.0423      58 -75.2566      59 -75.2330      60 -74.7996
      61 -74.9999      62 -75.1594      63 -74.9620      64 -75.1374      65 -75.1974
      66 -75.0285      67 -74.9918      68 -75.1662      69 -74.9951      70 -75.1359
      71 -75.0620      72 -74.9793      73 -74.9183      74-108.1864      75-108.1732
      76-108.2105      77-108.1136      78-108.0796      79-108.1805      80-108.1259
      81-107.8173      82-107.8199      83-108.1620      84-108.1186      85-108.1155
      86 -99.0071      87 -99.1736      88 -98.9269      89 -99.1329      90 -98.7447
      91 -98.9017      92 -99.2223      93 -98.9490      94 -99.1492      95 -98.8195
      96 -98.8491      97 -99.1502      98 -98.8943      99 -99.1784     100 -98.8516
```

The point-charge model gives +0.125 eV for the images. Beyond 5.51 Å the 61 far atoms' potentials differ from the model's by −0.027 V, with a scatter of 0.055 V. So E_corr = 0.125 − (−1)(−0.027) = +0.098 eV.

E_defect − E_perfect = −1761.8789 − (−1764.2597) = 2.381 eV.

With the second sampling of k the same atoms gave this.

```
   1 F= -.17617671E+04 E0= -.17617671E+04  d E =-.253507E-15
```

There the difference is −1761.7670 − (−1764.1724) = 2.405 eV. The error bar is √(0.024² + 0.055² + 0.012²), which is rounded to 0.06 eV.

Against the pure elements, with E_F = 0, E_f = 2.381 + (0.098) − (−3.410) + (−1)(3.124) = 2.76 ± 0.06 eV. It becomes 2.76 − (−0.17) = 2.93 eV when fixed by the rival phases.

##### Its transition levels

Its lowest states cross where E_F = (2.76 − (−0.81))/2 = 1.79 eV, from +1 to −1.

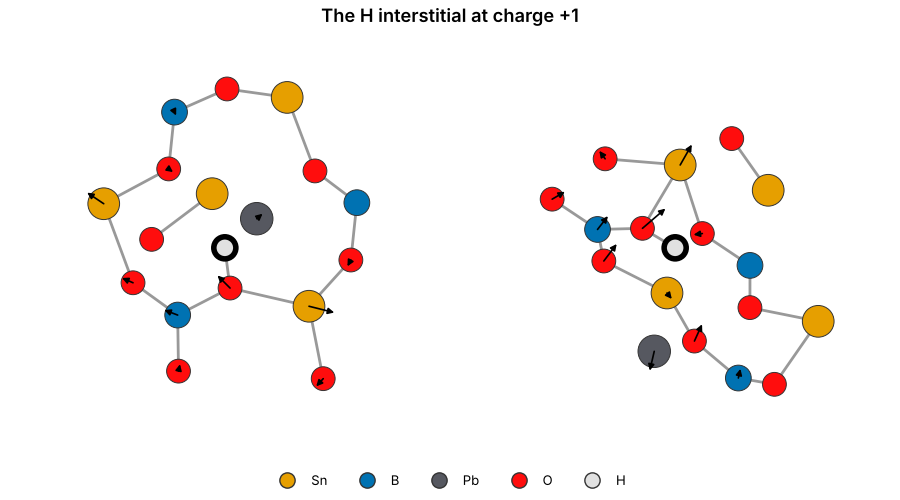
The relaxed atoms within 4.1 Å of the H interstitial at charge +1, in two views. The defect's own atom has a thick black ring. An arrow starts at an atom's new place and shows the move that brought it there, 2 times enlarged, where that is over 0.1 Å.

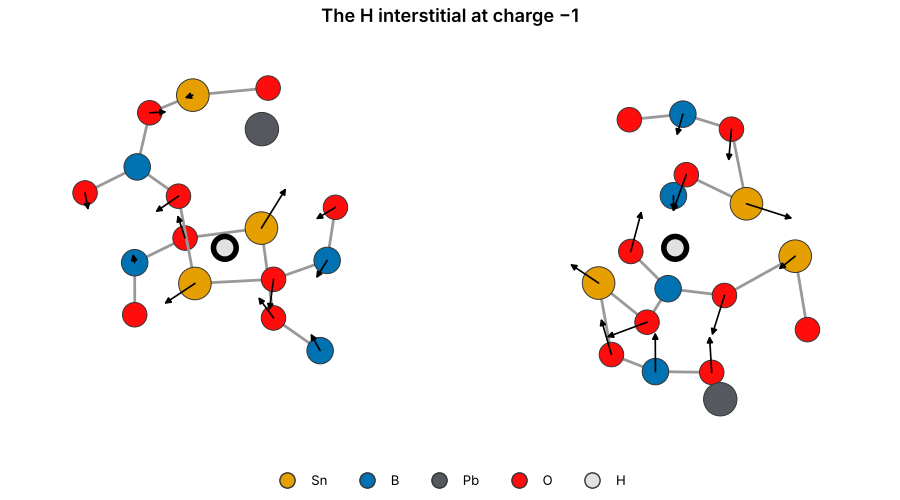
The relaxed atoms within 4.0 Å of the H interstitial at charge −1, in two views. The defect's own atom has a thick black ring. An arrow starts at an atom's new place and shows the move that brought it there, 5 times enlarged, where that is over 0.1 Å.

### All the dopants' energies

| Dopant | Charge | fixed by the rival phases (eV) | Error bar (eV) |
|---|---|---|---|
| Ag-on-Sn substitute | −1 | 3.58 | 0.08 |
| Ag-on-Pb substitute | −1 | 3.58 | 0.04 |
| N-on-O substitute | +1 | 1.41 | 0.15 |
| N-on-O substitute | 0 | 2.30 | 0.01 |
| N-on-O substitute | −1 | 2.89 | 0.05 |
| F-on-O substitute | +1 | −0.46 | 0.05 |
| F-on-O substitute | 0 | 1.64 | 0.06 |
| F-on-O substitute | −1 | 3.85 | 0.21 |
| Si-on-B substitute | +1 | −0.34 | 0.07 |
| Si-on-B substitute | 0 | 1.65 | 0.01 |
| Si-on-B substitute | −1 | 3.67 | 0.11 |
| La-on-Sn substitute | +1 | −0.71 | 0.10 |
| H interstitial | +1 | −0.64 | 0.06 |
| H interstitial | 0 | 1.59 | 0.02 |
| H interstitial | −1 | 2.93 | 0.06 |

These are for a Fermi level at the valence band's top. A value that stays negative at the crystal's own Fermi level means that the dopant would alloy with it, or form a compound that wasn't counted.

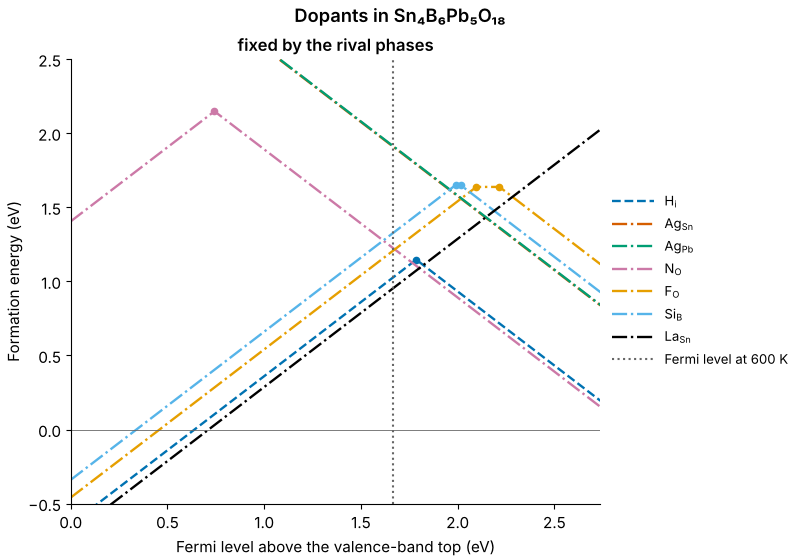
Each dopant's formation energy against the Fermi level, in the lowest of the charge states that gave an energy, at the chemical potentials that the rival phases calculated here fix. A line's slope is the charge, and a dot is a transition level. Each dopant is as rich as its element and the binaries that were calculated allow, and its subscript is the site that it takes, or i between the sites. The dotted line is the Fermi level at which the undoped crystal is neutral at 600 K. Lines above 2.5 eV or below −0.5 eV are cut off.

| Dopant | Transition levels (eV above the valence band's top) |
|---|---|
| Ag-on-Sn substitute | −1 throughout, of the charges tried |
| Ag-on-Pb substitute | −1 throughout, of the charges tried |
| N-on-O substitute | (+1/−1) at 0.74 ± 0.08 |
| F-on-O substitute | (+1/0) at 2.10 ± 0.08; (0/−1) at 2.22 ± 0.16 |
| Si-on-B substitute | (+1/0) at 1.99 ± 0.07; (0/−1) at 2.02 ± 0.11; at 0 the electron is mainly on a host Sn |
| La-on-Sn substitute | +1 throughout, of the charges tried |
| H interstitial | (+1/−1) at 1.79 ± 0.04 |

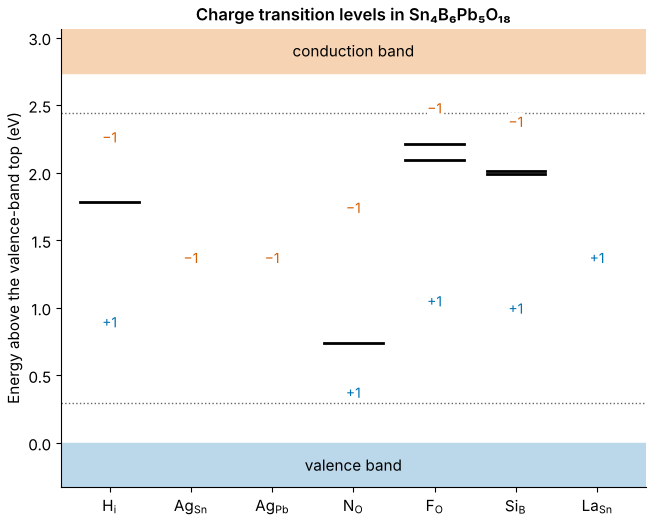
Each dopant's transition levels in the gap, as black bars, with the charge that it takes for a Fermi level between them. Only some charges were tried, so a level can be missing, most of all for a dear defect. One without a bar keeps one of those charges across the gap, and a range too narrow for a label has none. The band edges are HSE06's, and the dotted lines are those of r²SCAN+rVV10.

### What doping would give

For each dopant the neutrality of the crystal was solved again, with 1.0×10¹⁸ of its atoms per cm³ put in whether or not they would dissolve. The native defects reach equilibrium with them at 600 K, and all are then frozen and cooled to 300 K. Where native defects are cheap they take up a dopant's charge, and the carriers stay near the undoped crystal's, which has under 1 holes and 5.0×10¹⁰ electrons per cm³ when fixed by the rival phases.

| Dopant | Condition | Fermi level at 600 K (eV) | Commonest native defect (cm⁻³) | Fermi level at 300 K (eV) | Free holes (cm⁻³) | Free electrons (cm⁻³) | Self-trapped carriers (cm⁻³) | The sought free carrier, middle 68% of 150 draws from the error bars |
|---|---|---|---|---|---|---|---|---|
| Ag-on-Sn substitute | fixed by the rival phases | 1.29 | Sn-on-Pb antisite, 1.9×10²¹ | 1.31 | under 1 | under 1 | under 1 | holes, under 1 |
| Ag-on-Pb substitute | fixed by the rival phases | 1.29 | Sn-on-Pb antisite, 1.9×10²¹ | 1.31 | under 1 | under 1 | under 1 | holes, under 1 |
| N-on-O substitute | fixed by the rival phases | 1.29 | Sn-on-Pb antisite, 1.9×10²¹ | 1.00 | 5.4×10² | under 1 | under 1 | holes, under 1 to 7.6×10³ |
| F-on-O substitute | fixed by the rival phases | 2.01 | Sn-on-Pb antisite, 1.9×10²¹ | 2.06 | under 1 | 9.6×10⁷ | under 1 | electrons, 7.1×10⁶ to 1.9×10⁸ |
| Si-on-B substitute | fixed by the rival phases | 1.97 | Sn-on-Pb antisite, 1.9×10²¹ | 1.99 | under 1 | 6.4×10⁶ | under 1 | electrons, 4.7×10⁵ to 1.3×10⁷ |
| La-on-Sn substitute | fixed by the rival phases | 2.02 | Sn-on-Pb antisite, 1.9×10²¹ | 2.41 | under 1 | 7.4×10¹³ | under 1 | electrons, 1.3×10¹³ to 1.3×10¹⁴ |
| H interstitial | fixed by the rival phases | 1.79 | Sn-on-Pb antisite, 1.9×10²¹ | 1.79 | under 1 | 2.7×10³ | under 1 | electrons, 6.6×10² to 1.1×10⁴ |

### Limits

Each dopant was tried on one site, from one start for each charge, or from two spin states for a second carrier on an anion or in a d shell, and all of hydrogen's charges started from its neutral structure, with +1 also started as a proton on the one anion nearest to that. One that would rather sit elsewhere, or pair with a native defect, could compensate itself, and that wasn't tested. The error bars leave out the cell's size and the functional.

